# Simulated properties of Ga2Ir3Pb3O12, polymorph S4

The nominal charges in Ga2Ir3Pb3O12 are Ga +3, Ir +4, Pb +2 and O -2. A structure search gave the polymorphs and their orderings their names. “The learned potential” is the interatomic potential of that search. PET-MAD and PET-OMat are open learned potentials, and are named wherever they're used. Our DFT code, like VASP, is a plane-wave DFT code. These logs supplement a report on the compound, whose other calculations supply the inputs that aren't derived here.

S4, an ordered state, as relaxed in r²SCAN+rVV10 with no U, in fractional coordinates:
C2/m; a 21.133, b 6.613, c 7.062, α 90.0, β 92.5, γ 90.0
Ga 8j 0.129 0.736 0.241
Ir 4i 0.250 0.000 0.499
Ir 4i 0.250 0.500 0.000
Ir 2d 0.000 0.500 0.500
Ir 2b 0.000 0.500 0.000
Pb 8j 0.129 0.248 0.738
Pb 4i 0.006 0.000 0.267
O 4i 0.206 0.500 0.746
O 8j 0.192 0.253 0.448
O 8j 0.304 0.753 0.948
O 4i 0.041 0.500 0.753
O 4i 0.105 0.000 0.179
O 8j 0.437 0.216 0.567
O 4i 0.405 0.000 0.895
O 4g 0.000 0.214 0.000
O 4i 0.289 0.500 0.254
Ga has 5 O at 1.87–1.99 Å; Ir has 6 O at 1.89–2.10 Å; Pb has 5 or 6 O at 2.22–2.58 Å.
By those neighbours, the Ga polyhedra share corners with one another and form chains; the Ir polyhedra share corners and edges with one another and form chains and sheets; the Pb polyhedra share corners and edges with one another and form chains. All the bonds between cations and anions together form a three-dimensional network.

A calculation below may use another cell or other axes, or relax the structure again.

## Magnetism of Ga2Ir3Pb3O12, polymorph S4

These runs look for the magnetic ground state. They fix a Hubbard U, try several fillings of the open shells, and go on to compare spin orders where there are any to compare.

Starting structure, polymorph S4, as r²SCAN+rVV10 relaxed it
atoms  volume (Å³ an atom)
40     12.325

Our DFT code, linear response in r²SCAN+U, polymorph S4, in a first state, with U in = Ir 4.0 eV, cell repeated 1×1×1
Crystal: 40 atoms, lattice volume = 493.015 Å³
Ir (atom 28 and its equivalents): n₀ = 7.2245, χ₀ = -0.3421 eV⁻¹, χ = -0.1353 eV⁻¹, U = 4.457 eV
Ir (atom 29 and its equivalents): n₀ = 7.1258, χ₀ = -0.4489 eV⁻¹, χ = -0.1533 eV⁻¹, U = 4.289 eV
Ir (atom 32 and its equivalents): n₀ = 6.9610, χ₀ = -0.4349 eV⁻¹, χ = -0.1580 eV⁻¹, U = 4.016 eV
Ir (atom 33 and its equivalents): n₀ = 6.8930, χ₀ = -0.4826 eV⁻¹, χ = -0.1610 eV⁻¹, U = 4.127 eV

Our DFT code, linear response in r²SCAN+U, polymorph S4, in the lowest state of the search below, with U in = Ir 4.27 eV, cell repeated 1×1×1
Crystal: 40 atoms, lattice volume = 493.015 Å³
Ir (atom 28 and its equivalents): n₀ = 7.2203, χ₀ = -0.3146 eV⁻¹, χ = -0.1347 eV⁻¹, U = 4.235 eV
Ir (atom 29 and its equivalents): n₀ = 7.1273, χ₀ = -0.4445 eV⁻¹, χ = -0.1543 eV⁻¹, U = 4.226 eV
Ir (atom 32 and its equivalents): n₀ = 6.9858, χ₀ = -0.4420 eV⁻¹, χ = -0.1575 eV⁻¹, U = 4.077 eV
Ir (atom 33 and its equivalents): n₀ = 6.8870, χ₀ = -0.4221 eV⁻¹, χ = -0.1601 eV⁻¹, U = 3.873 eV



Occupation-matrix control in r²SCAN+U, polymorph S4, Ir with 6 electrons on two of the cell's six Ir ions, over which the whole cell's energy is shared, while the others start as they last ended: 9 of 9 starts converged (the shell has 5 high-spin fillings), and the lowest 9 are listed
start                         above lowest (eV an ion)  gap (eV)  moments (μB)
↑ z2 xz yz x2-y2 xy, ↓ xy     0.0000                    0.00      O |m| 0.00 to 0.21 Ir |m| 0.01 to 0.47
↑ xz yz x2-y2 xy, ↓ xz xy     0.0001                    0.00      O |m| 0.00 to 0.21 Ir |m| 0.01 to 0.47
↑ z2 xz yz x2-y2 xy, ↓ x2-y2  0.0003                    0.00      O |m| 0.00 to 0.22 Ir |m| 0.02 to 0.47
↑ xz yz x2-y2, ↓ xz yz x2-y2  0.0270                    0.00      O |m| 0.00 to 0.22 Ir |m| 0.05 to 0.48
↑ z2 xz yz x2-y2 xy, ↓ xz     0.0271                    0.00      O |m| 0.00 to 0.23 Ir |m| 0.05 to 0.50
↑ z2 xz yz x2-y2 xy, ↓ yz     0.0271                    0.00      O |m| 0.00 to 0.23 Ir |m| 0.05 to 0.50
↑ z2 xz yz x2-y2 xy, ↓ z2     0.0271                    0.00      O |m| 0.00 to 0.23 Ir |m| 0.05 to 0.49
↑ xz yz x2-y2 xy, ↓ xz yz     0.0271                    0.00      O |m| 0.00 to 0.23 Ir |m| 0.05 to 0.49
↑ xz yz xy, ↓ xz yz xy        0.0271                    0.00      O |m| 0.00 to 0.23 Ir |m| 0.05 to 0.48

Occupation-matrix control in r²SCAN+U, polymorph S4, Ir with 5 electrons on four of the cell's six Ir ions, over which the whole cell's energy is shared, while the others start as they last ended: 5 of 5 starts converged (the shell has 1 high-spin filling), and the lowest 5 are listed
start                        above lowest (eV an ion)  gap (eV)  moments (μB)
↑ xz yz x2-y2 xy, ↓ xz       0.0000                    0.00      O |m| 0.01 to 0.28 Ir |m| 0.06 to 0.59
↑ z2 xz yz x2-y2 xy, ↓ none  0.0002                    0.00      O |m| 0.01 to 0.28 Ir |m| 0.06 to 0.59
↑ xz yz xy, ↓ xz yz          0.0245                    0.00      O |m| 0.00 to 0.27 Ir |m| 0.06 to 0.60
↑ xz yz xy, ↓ xz xy          0.0335                    0.00      O |m| 0.00 to 0.19 Ir |m| 0.04 to 0.41
↑ xz yz x2-y2 xy, ↓ yz       0.0384                    0.00      O |m| 0.00 to 0.28 Ir |m| 0.07 to 0.61

The routes to the ground state at that U, polymorph S4. Each is named for its start, which the run is free to leave. The fillings tried have the nominal charge's count of electrons, or one within an electron of it. Where none of them beat the state that the search began with, an element's lowest filling is that state's
route                          E (eV)         gap (eV)  moments (μB)
lowest of all                  -171993.35621  0.0       O |m| 0.00 to 0.28 Ir -0.06,-0.22,-0.22,-0.06,-0.44,+0.61
each element's lowest filling  -171993.21583  0.0       O |m| 0.00 to 0.23 Ir +0.05,+0.18,+0.18,+0.05,+0.44,+0.49
Our code's search              -171993.35621  0.0       O |m| 0.00 to 0.28 Ir -0.06,-0.22,-0.22,-0.06,-0.44,+0.61
U-ramping                      not converged            none

Unlike fillings after relaxation of the cell and atoms in r²SCAN+U+D4, polymorph S4. The spin orders are calculated on filling 1
state      atoms  volume (Å³ an atom)  space group  E (eV)         gap (eV)  moments (μB)
filling 1  40     12.305               C2/m         -171998.48324  0.0       O |m| 0.00 to 0.24 Ir +0.00,-0.01,-0.01,+0.00,-0.04,+0.49
filling 2  40     12.305               C2/m         -171998.4832   0.0       O |m| 0.00 to 0.24 Ir +0.00,-0.01,-0.01,+0.00,-0.04,+0.49

The primitive cell to which the supercells and wavevectors below refer, and its spins, polymorph S4
a =   0.0043   6.6237   0.0041  (Å; length 6.624)
b =  -0.4059   0.0042   7.0845  (Å; length 7.096)
c =  10.4915  -3.3051  -0.0904  (Å; length 11.000)
element  fractional position   moment (μB)
Ir       0.5005 0.9999 0.0002  +0.49
The search's lowest state had opposed moments. At least one of them, on Ir, is too small in this relaxed state to count among these spins, so every order below may lie above a state that keeps it.

Collinear spin orders in r²SCAN+U, polymorph S4: the lowest 5 of 5, each against parallel spins in its own supercell (rows of the matrix on the primitive cell)
supercell    spins  above parallel (meV a primitive cell)  gap (eV)
100/010/002  ud     -0.183                                 0.00
100/020/001  ud     3.055                                  0.00
100/011/002  ud     7.065                                  0.00
101/010/002  ud     18.765                                 0.00
101/011/002  ud     19.272                                 0.00

The order that is called the lowest from here on, polymorph S4
ud in 100/010/002

Heisenberg fit, E = −Σ J s·s′ over pairs of unit spins within 11.6 Å, polymorph S4: 5 orders, rms energy 12.512 meV, rms miss of an order that is left out 3.309 meV
pair   distance (Å)  pairs a cell  J (meV)  error (meV)
Ir–Ir  6.62–6.62     1             8.088    0.790
Ir–Ir  7.10–7.10     1             1.466    0.744
Ir–Ir  9.70–9.71     2             0.350    0.319
Ir–Ir  11.00–11.01   2             0.240    0.320

Classical Monte Carlo on the fitted couplings, without anisotropy, polymorph S4. The order parameter m is the root of the spins' share in their strongest wavevector, and the other columns are the largest cell's. χ is from the net moment's mean square with nothing subtracted, so in a cell with a net moment it grows with the cell
T (K)  m, 480 spins  m, 1344 spins  m, 4320 spins  C (k_B a spin)  χ (μB/T a spin)  net moment / saturation  wavevector
13.9   0.883         0.879          0.878          1.22            12.8             0.878                    0 0 0
18.4   0.843         0.837          0.832          1.21            8.65             0.832                    0 0 0
22.8   0.798         0.792          0.785          1.11            6.24             0.785                    0 0 0
30.2   0.708         0.692          0.693          1.16            3.66             0.693                    0 0 0
40.1   0.531         0.513          0.501          1.68            1.44             0.501                    0 0 0
50     0.282         0.203          0.135          1.12            0.0493           0.096                    0 0 0.083
65.8   0.191         0.126          0.078          0.65            0.0062           0.039                    0 0 0.083
81.3   0.163         0.106          0.064          0.42            0.00233          0.026                    0 0 0.167
108    0.143         0.093          0.056          0.19            0.00119          0.022                    0 0.056 0.083

Peaks in that Monte Carlo, polymorph S4
spins  peak of m's variance (K)  maximum of smoothed C (K)  its height (k_B a spin)
480    42.77                     43                         1.88
1344   44.76                     43                         1.89
4320   43.42                     40.1                       1.73
peak of m's variance for 8 sets of couplings drawn from the fit's errors, each cooled through half as many temperatures, 480 spins (K): 32.37, 39.51, 31.41, 17.19, 16.66, 37.24, 47.8, 16.55
their standard deviation (K): 11.89
m at the lowest temperature (1.66 K), from the smallest cell to the largest: 0.987, 0.987, 0.986
the largest cell's strongest wavevector at the 51 temperatures below the peak: 0 0 0 at 51
its highest m there: 0.986

The lowest order after its own relaxation in r²SCAN+U+D4, polymorph S4. A supercell has its own k-mesh, so this energy doesn't compare with the primitive cell's
state         atoms  volume (Å³ an atom)  space group  E (eV)         gap (eV)  moments (μB)
lowest order  80     12.329               C2/m         -343996.90472  0.0       O |m| 0.00 to 0.21 Ir |m| 0.02 to 0.45



Our DFT code, the lowest of the runs with spin–orbit coupling, polymorph S4. Fully relativistic potentials give this energy a zero of its own.
r²SCAN+U gives a shell that isn't half full too little orbital moment, in an f shell by several times, so its orbital and total moments here are unreliable
Magnetization: |M| = 0.0000 μB,  M = (-0.0000, -0.0000, +0.0000) μB
E sigma→0 (E₀):  -343266.418022 eV
--- Hubbard shell moments (per corrected site; Tr N in electrons; μ in μ_B) ---
  shell 0 (Ir): Tr N=7.2083  μ_S=(-0.0036, -0.0001, +0.0297)  μ_L=(+0.0110, +0.0000, +0.0208)  μ=(+0.0074, -0.0001, +0.0505)
  shell 1 (Ir): Tr N=7.1533  μ_S=(-0.0036, +0.0004, -0.0969)  μ_L=(+0.0122, -0.0001, -0.0610)  μ=(+0.0086, +0.0004, -0.1579)
  shell 2 (Ir): Tr N=7.1533  μ_S=(+0.0036, -0.0004, +0.0969)  μ_L=(-0.0122, +0.0001, +0.0610)  μ=(-0.0086, -0.0004, +0.1579)
  shell 3 (Ir): Tr N=7.2083  μ_S=(+0.0036, +0.0001, -0.0297)  μ_L=(-0.0110, -0.0000, -0.0208)  μ=(-0.0074, +0.0001, -0.0505)
  shell 4 (Ir): Tr N=6.9708  μ_S=(+0.0454, +0.0020, -0.4049)  μ_L=(+0.0524, -0.0002, -0.2510)  μ=(+0.0978, +0.0018, -0.6559)
  (the other shells' lines are left out)

### Limits

An order is the lowest only among the collinear ones that were tried, and on the one state of the open shells that they started from. Any temperature is for classical spins with fitted couplings. For an open f shell that isn't half filled, those leave out the shell's large anisotropy, and the temperature is no prediction.

## Charges and bonding of Ga2Ir3Pb3O12 in polymorph S4

It is one ordered structure, in space group C2/m.

Bader's analysis divides space at the surfaces across which the electron density has no gradient, so that each nucleus has a basin. The basins were found in the density of all electrons, rebuilt from the projector-augmented waves, with the weights of Yu and Trinkle in critic2. The smooth valence density was then added up in them, since a grid can't resolve the cusps at the nuclei.

The cell has 40 atoms, and these vectors in Å, which fix the axes x, y and z and all fractional coordinates: a₁ = (0.0000, 6.6134, 0.0000); a₂ = (-0.3278, 0.0000, 7.0543); a₃ = (10.5663, -3.3067, 0.0319). The density is that of r²SCAN+rVV10 in VASP at 600 eV, on a 5×5×3 mesh of k-points, and is tabulated on a grid of 120×120×192 points. No Hubbard U is added. The spins are collinear, with opposed sublattices, as in the relaxation, which need not be the lowest order.

```
       N       E                     dE             d eps       ncg     rms          rms(c)
DAV:   1     0.107603456582E+05    0.10760E+05   -0.18761E+05 43920   0.303E+03
DAV:   2     0.227299737280E+04   -0.84873E+04   -0.79746E+04 43288   0.125E+03
DAV:   3    -0.440862947936E+03   -0.27139E+04   -0.25619E+04 45056   0.685E+02
DAV:   4    -0.102597039950E+04   -0.58511E+03   -0.55293E+03 63248   0.364E+02
DAV:   5    -0.108592223928E+04   -0.59952E+02   -0.55543E+02 65544   0.118E+02
DAV:   6    -0.109198760288E+04   -0.60654E+01   -0.56212E+01 67280   0.308E+01    0.144E+02
DAV:   7    -0.883348653547E+03    0.20864E+03   -0.13155E+02 59752   0.458E+01    0.106E+02
DAV:   8    -0.881663504603E+03    0.16851E+01   -0.64670E+01 67064   0.309E+01    0.770E+01
DAV:   9    -0.882705191828E+03   -0.10417E+01   -0.83034E+00 62656   0.120E+01    0.524E+01
DAV:  10    -0.882410145787E+03    0.29505E+00   -0.76472E+00 61144   0.982E+00    0.224E+01
DAV:  11    -0.882208206879E+03    0.20194E+00   -0.64947E+00 64208   0.726E+00    0.106E+01
DAV:  12    -0.882127639172E+03    0.80568E-01   -0.24922E+00 61960   0.404E+00    0.546E+00
DAV:  13    -0.882118279988E+03    0.93592E-02   -0.27927E-01 62072   0.181E+00    0.327E+00
DAV:  14    -0.882133293197E+03   -0.15013E-01   -0.57872E-02 65672   0.697E-01    0.282E+00
DAV:  15    -0.882139092229E+03   -0.57990E-02   -0.16281E-02 64864   0.441E-01    0.223E+00
DAV:  16    -0.882145579434E+03   -0.64872E-02   -0.53817E-02 56424   0.603E-01    0.968E-01
DAV:  17    -0.882148597633E+03   -0.30182E-02   -0.18935E-02 61616   0.350E-01    0.605E-01
DAV:  18    -0.882149713207E+03   -0.11156E-02   -0.53475E-03 63344   0.208E-01    0.585E-01
DAV:  19    -0.882150087667E+03   -0.37446E-03   -0.12795E-03 58680   0.980E-02    0.523E-01
DAV:  20    -0.882150595851E+03   -0.50818E-03   -0.53692E-03 55608   0.150E-01    0.298E-01
DAV:  21    -0.882150974600E+03   -0.37875E-03   -0.14032E-03 59168   0.130E-01    0.239E-01
DAV:  22    -0.882151197887E+03   -0.22329E-03   -0.15333E-03 55264   0.913E-02    0.178E-01
DAV:  23    -0.882151323897E+03   -0.12601E-03   -0.17058E-03 54992   0.895E-02    0.141E-01
DAV:  24    -0.882151480827E+03   -0.15693E-03   -0.28457E-04 54920   0.533E-02    0.913E-02
DAV:  25    -0.882151512747E+03   -0.31919E-04   -0.42403E-05 30600   0.321E-02    0.641E-02
DAV:  26    -0.882151489702E+03    0.23044E-04   -0.46128E-04 53200   0.567E-02    0.535E-02
DAV:  27    -0.882151517252E+03   -0.27550E-04   -0.37174E-05 35296   0.266E-02    0.477E-02
DAV:  28    -0.882151546197E+03   -0.28944E-04   -0.44129E-05 26832   0.229E-02    0.401E-02
DAV:  29    -0.882151580081E+03   -0.33884E-04   -0.17971E-04 47160   0.341E-02    0.561E-02
DAV:  30    -0.882151582588E+03   -0.25067E-05   -0.57497E-05 30720   0.254E-02
   1 F= -.88215158E+03 E0= -.88211739E+03  d E =-.683822E-01  mag=     0.3808
```

This is critic2's table, with the atoms in order of atomic number. Volumes are in bohr³, each of 0.14818 Å³. The last column has the valence electrons in each basin, and the columns cp, ncp and mult, which label the sites, aren't used. Nor are Pop and Lap, the sums of the whole density and its Laplacian, which the cusps spoil.

```
* Integrated atomic properties
# Integrable properties 1 to 4
# Id   cp   ncp   Name  Z   mult     Volume            Pop             Lap          electrons
  1    1    1      O    8   --   6.80842679E+01  9.02571133E+00  9.78386427E-01  7.04121479E+00
  2    2    1      O    8   --   6.80844572E+01  9.02572294E+00  9.78352883E-01  7.04119739E+00
  3    3    2      O    8   --   7.30017804E+01  9.08388026E+00  1.32362449E+02  7.09059222E+00
  4    4    3      O    8   --   7.05059856E+01  9.07719604E+00 -9.41310461E+01  7.05638821E+00
  5    5    3      O    8   --   7.05059600E+01  9.07719443E+00 -9.41346509E+01  7.05638816E+00
  6    6    2      O    8   --   7.30018249E+01  9.08387900E+00  1.32362896E+02  7.09059204E+00
  7    7    4      O    8   --   6.87001704E+01  8.99875896E+00 -4.37418420E+00  6.99641324E+00
  8    8    4      O    8   --   6.87002424E+01  8.99877001E+00 -4.37346624E+00  6.99641625E+00
  9    9    2      O    8   --   7.30249064E+01  9.10585284E+00  3.58650646E+01  7.09116390E+00
  10   10   3      O    8   --   7.05205095E+01  9.06766735E+00  5.74555543E+02  7.05619410E+00
  11   11   3      O    8   --   7.05205320E+01  9.06766879E+00  5.74572286E+02  7.05619400E+00
  12   12   2      O    8   --   7.30248592E+01  9.10585395E+00  3.58649228E+01  7.09116404E+00
  13   13   5      O    8   --   8.92828031E+01  9.23674749E+00  3.70159379E+00  7.26266418E+00
  14   14   6      O    8   --   8.15000623E+01  9.15094079E+00 -7.42542543E+01  7.14916672E+00
  15   15   6      O    8   --   8.15000527E+01  9.15094011E+00 -7.42548510E+01  7.14916718E+00
  16   16   5      O    8   --   8.92828459E+01  9.23674351E+00  3.70055066E+00  7.26266274E+00
  17   17   7      O    8   --   8.10891236E+01  9.14672232E+00 -4.83490494E+02  7.16798743E+00
  18   18   7      O    8   --   8.10891168E+01  9.14672052E+00 -4.83462528E+02  7.16798774E+00
  19   19   8      O    8   --   8.19075659E+01  9.07802903E+00  2.62958960E+03  7.03767609E+00
  20   20   6      O    8   --   8.13179992E+01  9.14445424E+00 -1.05910264E+01  7.14551377E+00
  21   21   6      O    8   --   8.13179932E+01  9.14445385E+00 -1.05914482E+01  7.14551450E+00
  22   22   8      O    8   --   8.19075678E+01  9.07802947E+00  2.62958766E+03  7.03767619E+00
  23   23   9      O    8   --   6.71804270E+01  8.99522247E+00 -3.56041475E+00  7.00945904E+00
  24   24   9      O    8   --   6.71803832E+01  8.99520831E+00 -3.56049886E+00  7.00942926E+00
  25   25   10     Ga   31  --   5.46502999E+01  3.05243322E+01  6.53289079E-01  1.10691184E+01
  26   26   10     Ga   31  --   5.46880817E+01  2.87916819E+01  1.48716500E+01  1.10692543E+01
  27   27   10     Ga   31  --   5.46880670E+01  2.87916816E+01  1.48708123E+01  1.10692544E+01
  28   28   10     Ga   31  --   5.46503240E+01  3.05243325E+01  6.53472730E-01  1.10691185E+01
  29   29   11     Ir   77  --   9.30469988E+01  8.77245121E+01 -1.55466979E+02  1.54327049E+01
  30   30   12     Ir   77  --   8.81512600E+01  3.26257453E+02 -6.67382656E+01  1.53339706E+01
  31   31   12     Ir   77  --   8.81515375E+01  3.26257528E+02 -6.67538540E+01  1.53339254E+01
  32   32   11     Ir   77  --   9.30467706E+01  8.77244660E+01 -1.55466470E+02  1.54327207E+01
  33   33   13     Ir   77  --   8.08840658E+01  2.16985450E+03  2.57157512E+02  1.51859967E+01
  34   34   14     Ir   77  --   7.96742713E+01  2.16973413E+03 -5.17428554E+03  1.50635754E+01
  35   35   15     Pb   82  --   1.29461712E+02  7.53794682E+01  9.14997696E-01  1.46023736E+01
  36   36   15     Pb   82  --   1.29416071E+02  7.49326618E+01 -6.24232659E+00  1.46022124E+01
  37   37   15     Pb   82  --   1.29416480E+02  7.49326802E+01 -6.24236991E+00  1.46022155E+01
  38   38   15     Pb   82  --   1.29461288E+02  7.53794500E+01  9.16548516E-01  1.46023707E+01
  39   39   16     Pb   82  --   1.27703788E+02  7.89320812E+01 -3.60891580E+01  1.46611876E+01
  40   40   16     Pb   82  --   1.27703708E+02  7.89320826E+01 -3.60937602E+01  1.46611821E+01
------------------------------------------------------------------------------------------------
  Sum                            3.32702616E+03  5.96289541E+03 -2.55785082E-08  3.94000004E+02
```

critic2 took 9.4 s, reading the grids included, with 16 threads (AMD EPYC).

The basins hold 394.000 of the cell's 394 valence electrons, and fill 493.01 of its 493.01 Å³. An atom's charge is the valence count that the calculation gives it, less the electrons N in its basin. Its radius is that of a sphere of the basin's volume.

The moments are sums of VASP's spin density in soft-edged spheres round the atoms, as large as can be without overlapping (radii O 0.85 Å, Ir 0.86 Å). They miss the spin between the spheres, so they can lie below VASP's projected moments.

| Site | Atoms | Fractional position | Valence | N | Charge (e) | Volume (Å³) | Radius (Å) | Moment in a sphere (μB) |
| --- | --- | --- | --- | --- | --- | --- | --- | --- |
| Ga | 4 | 0.865 0.241 0.259 | 13 | 11.069 | +1.931 | 8.10 | 1.25 | 0.00, 0.00, 0.00, 0.00 |
| Ir1 | 2 | 0.250 0.499 0.501 | 17 | 15.433 | +1.567 | 13.79 | 1.49 | -0.05, -0.05 |
| Ir2 | 2 | 0.750 0.000 0.500 | 17 | 15.334 | +1.666 | 13.06 | 1.46 | -0.06, -0.06 |
| Ir3 | 1 | 0.500 0.500 0.000 | 17 | 15.186 | +1.814 | 11.99 | 1.42 | -0.15 |
| Ir4 | 1 | 0.500 0.000 0.000 | 17 | 15.064 | +1.936 | 11.81 | 1.41 | +0.49 |
| Pb1 | 4 | 0.377 0.738 0.258 | 16 | 14.602 | +1.398 | 19.18 | 1.66 | 0.00, 0.00, 0.00, 0.00 |
| Pb2 | 2 | 0.006 0.267 0.012 | 16 | 14.661 | +1.339 | 18.92 | 1.65 | 0.00, 0.00 |
| O1 | 2 | 0.706 0.746 0.412 | 6 | 7.041 | -1.041 | 10.09 | 1.34 | -0.01, -0.01 |
| O2 | 4 | 0.445 0.448 0.385 | 6 | 7.091 | -1.091 | 10.82 | 1.37 | 0.00, 0.00, 0.00, 0.00 |
| O3 | 4 | 0.057 0.948 0.608 | 6 | 7.056 | -1.056 | 10.45 | 1.36 | -0.01, -0.01, -0.01, -0.01 |
| O4 | 2 | 0.541 0.753 0.082 | 6 | 6.996 | -0.996 | 10.18 | 1.34 | -0.04, -0.04 |
| O5 | 2 | 0.105 0.179 0.211 | 6 | 7.263 | -1.263 | 13.23 | 1.47 | 0.00, 0.00 |
| O6 | 4 | 0.652 0.567 0.873 | 6 | 7.147 | -1.147 | 12.06 | 1.42 | -0.01, -0.01, -0.01, -0.01 |
| O7 | 2 | 0.405 0.895 0.811 | 6 | 7.168 | -1.168 | 12.02 | 1.42 | 0.00, 0.00 |
| O8 | 2 | 0.214 0.000 0.000 | 6 | 7.038 | -1.038 | 12.14 | 1.43 | +0.23, +0.23 |
| O9 | 2 | 0.789 0.254 0.578 | 6 | 7.009 | -1.009 | 9.96 | 1.33 | -0.05, -0.05 |

For an error bar the charges were found again in r²SCAN with lighter settings: 500 eV, a 4×4×2 mesh, a grid of 96×100×160 points and no rVV10.

```
* Integrated atomic properties
# Integrable properties 1 to 4
# Id   cp   ncp   Name  Z   mult     Volume            Pop             Lap          electrons
  1    1    1      O    8   --   6.82332702E+01  9.03200313E+00  7.41394515E+00  7.04405602E+00
  2    2    1      O    8   --   6.82332702E+01  9.03200313E+00  7.41394515E+00  7.04405602E+00
  3    3    2      O    8   --   7.30552411E+01  9.07676544E+00 -5.26763887E+01  7.09167864E+00
  4    4    3      O    8   --   7.05430877E+01  9.02803055E+00 -5.07810846E+02  7.05787476E+00
  5    5    3      O    8   --   7.05430877E+01  9.02803055E+00 -5.07810846E+02  7.05787476E+00
  6    6    2      O    8   --   7.30552411E+01  9.07676544E+00 -5.26763893E+01  7.09167864E+00
  7    7    4      O    8   --   6.88276754E+01  9.05550901E+00  6.16098392E+01  6.99899437E+00
  8    8    4      O    8   --   6.88276754E+01  9.05550901E+00  6.16098392E+01  6.99899437E+00
  9    9    2      O    8   --   7.30803210E+01  9.06844063E+00 -1.29713314E+02  7.09227264E+00
  10   10   3      O    8   --   7.05567901E+01  9.05863464E+00  1.32612880E+02  7.05767825E+00
  11   11   3      O    8   --   7.05567901E+01  9.05863464E+00  1.32612900E+02  7.05767825E+00
  12   12   2      O    8   --   7.30803210E+01  9.06844063E+00 -1.29713314E+02  7.09227264E+00
  13   13   5      O    8   --   8.91995151E+01  9.30550919E+00  6.07018168E+00  7.26088672E+00
  14   14   6      O    8   --   8.15220762E+01  9.12447597E+00 -4.08980197E+02  7.14990403E+00
  15   15   6      O    8   --   8.15220762E+01  9.12447597E+00 -4.08980196E+02  7.14990403E+00
  16   16   5      O    8   --   8.91995151E+01  9.30550919E+00  6.07017940E+00  7.26088672E+00
  17   17   7      O    8   --   8.10340991E+01  9.14042033E+00 -5.43234136E+02  7.16776988E+00
  18   18   7      O    8   --   8.10340991E+01  9.14042033E+00 -5.43234117E+02  7.16776988E+00
  19   19   8      O    8   --   8.17898211E+01  9.05569425E+00  1.93204315E+03  7.03616048E+00
  20   20   6      O    8   --   8.13086587E+01  9.12492434E+00 -2.32761364E+01  7.14559759E+00
  21   21   6      O    8   --   8.13086587E+01  9.12492434E+00 -2.32761368E+01  7.14559759E+00
  22   22   8      O    8   --   8.17898211E+01  9.05569425E+00  1.93204315E+03  7.03616048E+00
  23   23   9      O    8   --   6.73207166E+01  8.95982883E+00  4.25735545E+00  7.01170582E+00
  24   24   9      O    8   --   6.73207166E+01  8.95982883E+00  4.25735545E+00  7.01170582E+00
  25   25   10     Ga   31  --   5.47856535E+01  2.86791782E+01 -4.67366108E+00  1.10728857E+01
  26   26   10     Ga   31  --   5.48263374E+01  2.80416795E+01  1.15865582E+01  1.10729478E+01
  27   27   10     Ga   31  --   5.48263374E+01  2.80416795E+01  1.15865577E+01  1.10729478E+01
  28   28   10     Ga   31  --   5.47856535E+01  2.86791782E+01 -4.67366107E+00  1.10728857E+01
  29   29   11     Ir   77  --   9.27725537E+01  1.02912926E+02  2.11016507E+02  1.54272446E+01
  30   30   12     Ir   77  --   8.79200089E+01  5.32623551E+02  9.08256685E+02  1.53299981E+01
  31   31   12     Ir   77  --   8.79200089E+01  5.32623551E+02  9.08256685E+02  1.53299981E+01
  32   32   11     Ir   77  --   9.27725537E+01  1.02912926E+02  2.11016507E+02  1.54272446E+01
  33   33   13     Ir   77  --   8.09150401E+01  3.85123769E+03  8.39479103E+02  1.51866826E+01
  34   34   14     Ir   77  --   7.97045232E+01  3.85111896E+03 -3.84204261E+03  1.50637152E+01
  35   35   15     Pb   82  --   1.29361001E+02  8.57851203E+01 -2.77525421E+01  1.45986533E+01
  36   36   15     Pb   82  --   1.29312174E+02  7.58569128E+01  8.16902881E+00  1.45984579E+01
  37   37   15     Pb   82  --   1.29312174E+02  7.58569128E+01  8.16902882E+00  1.45984579E+01
  38   38   15     Pb   82  --   1.29361001E+02  8.57851203E+01 -2.77525427E+01  1.45986533E+01
  39   39   16     Pb   82  --   1.27754298E+02  7.71327865E+01 -8.36371745E+01  1.46600321E+01
  40   40   16     Pb   82  --   1.27754298E+02  7.71327865E+01 -8.36371745E+01  1.46600321E+01
------------------------------------------------------------------------------------------------
  Sum                            3.32702616E+03  9.78248143E+03 -3.63078101E-08  3.93999995E+02
```

critic2 took 5.2 s, reading the grids included, with 16 threads (AMD EPYC).

The error bar is the size of the change in each element's mean. It covers the settings, but neither the functional nor the choice of how to divide space.

| Element | First run (e) | Lighter settings (e) | ± |
| --- | --- | --- | --- |
| Ga | +1.931 | +1.927 | 0.004 |
| Ir | +1.703 | +1.706 | 0.003 |
| Pb | +1.378 | +1.381 | 0.003 |
| O | -1.092 | -1.093 | 0.001 |

Hirshfeld's rule divides space otherwise. It shares the density at each point among the atoms in proportion to their free, neutral densities, and usually gives smaller charges. Here it was applied to the smooth valence density of the first run.

```
* Integrated atomic properties
# Integrable properties 1 to 4
# Id   cp   ncp   Name  Z   mult     Volume            Pop             Lap          electrons
  1    1    1      O    8   --   4.66406803E+01  8.21944449E+00 -2.12353560E+00  6.22645073E+00
  2    2    1      O    8   --   4.66406803E+01  8.21944876E+00 -2.12354013E+00  6.22643964E+00
  3    3    2      O    8   --   4.86036711E+01  8.24462438E+00 -2.24174621E+00  6.24457553E+00
  4    4    3      O    8   --   4.84850935E+01  8.26816941E+00 -2.01702204E+00  6.24078430E+00
  5    5    3      O    8   --   4.84850935E+01  8.26816767E+00 -2.01701881E+00  6.24078635E+00
  6    6    2      O    8   --   4.86036711E+01  8.24462339E+00 -2.24174826E+00  6.24457441E+00
  7    7    4      O    8   --   4.81811314E+01  8.23540542E+00 -1.13076667E-01  6.22546327E+00
  8    8    4      O    8   --   4.81811314E+01  8.23541510E+00 -1.13089118E-01  6.22546053E+00
  9    9    2      O    8   --   4.86036662E+01  8.26602004E+00 -2.23760190E+00  6.24456986E+00
  10   10   3      O    8   --   4.84852129E+01  8.25884364E+00 -2.01742630E+00  6.24079413E+00
  11   11   3      O    8   --   4.84852129E+01  8.25884542E+00 -2.01742946E+00  6.24079198E+00
  12   12   2      O    8   --   4.86036662E+01  8.26602106E+00 -2.23759987E+00  6.24457091E+00
  13   13   5      O    8   --   5.48776442E+01  8.32425587E+00 -2.19946530E+00  6.34175893E+00
  14   14   6      O    8   --   5.28100986E+01  8.31878052E+00 -1.43531269E+00  6.31142343E+00
  15   15   6      O    8   --   5.28100986E+01  8.31877904E+00 -1.43531012E+00  6.31142538E+00
  16   16   5      O    8   --   5.48776442E+01  8.32425521E+00 -2.19946570E+00  6.34175927E+00
  17   17   7      O    8   --   5.24761825E+01  8.27767232E+00 -1.62571288E+00  6.29301288E+00
  18   18   7      O    8   --   5.24761825E+01  8.27767170E+00 -1.62571257E+00  6.29301312E+00
  19   19   8      O    8   --   5.47232698E+01  8.32910310E+00 -1.25785282E+00  6.28180153E+00
  20   20   6      O    8   --   5.28100961E+01  8.31593905E+00 -1.44081821E+00  6.31141508E+00
  21   21   6      O    8   --   5.28100961E+01  8.31593774E+00 -1.44081589E+00  6.31141709E+00
  22   22   8      O    8   --   5.47232698E+01  8.32910349E+00 -1.25785307E+00  6.28180153E+00
  23   23   9      O    8   --   4.67482989E+01  8.21811792E+00 -2.04006987E+00  6.22347720E+00
  24   24   9      O    8   --   4.67482989E+01  8.21810206E+00 -2.04004201E+00  6.22347318E+00
  25   25   10     Ga   31  --   1.04880650E+02  3.20182899E+01  3.98053433E+00  1.25715690E+01
  26   26   10     Ga   31  --   1.04880752E+02  3.02855300E+01  4.00311605E+00  1.25715988E+01
  27   27   10     Ga   31  --   1.04880752E+02  3.02855315E+01  4.00311634E+00  1.25715988E+01
  28   28   10     Ga   31  --   1.04880650E+02  3.20182882E+01  3.98053356E+00  1.25715689E+01
  29   29   11     Ir   77  --   1.22864454E+02  8.89904076E+01  3.27003240E+00  1.67132140E+01
  30   30   12     Ir   77  --   1.19985661E+02  3.27590383E+02  2.62194546E+00  1.66825567E+01
  31   31   12     Ir   77  --   1.19985661E+02  3.27590456E+02  2.62190675E+00  1.66824931E+01
  32   32   11     Ir   77  --   1.22864454E+02  8.89903628E+01  3.27005645E+00  1.67132450E+01
  33   33   13     Ir   77  --   1.18346576E+02  2.17131517E+03 -3.95206898E+00  1.66640157E+01
  34   34   14     Ir   77  --   1.19884247E+02  2.17124170E+03 -3.34579243E+00  1.65902548E+01
  35   35   15     Pb   82  --   1.62659077E+02  7.62969565E+01  3.41666348E+00  1.55254329E+01
  36   36   15     Pb   82  --   1.62659089E+02  7.58503249E+01  3.42307802E+00  1.55254505E+01
  37   37   15     Pb   82  --   1.62659089E+02  7.58503368E+01  3.42305451E+00  1.55254428E+01
  38   38   15     Pb   82  --   1.62659077E+02  7.62969447E+01  3.41668649E+00  1.55254408E+01
  39   39   16     Pb   82  --   1.63022939E+02  7.98609874E+01  3.68320059E+00  1.55975433E+01
  40   40   16     Pb   82  --   1.63022939E+02  7.98609900E+01  3.68320269E+00  1.55975392E+01
------------------------------------------------------------------------------------------------
  Sum                            3.32702616E+03  5.96289541E+03  2.14922082E-07  3.94000004E+02
```

critic2 took 23.3 s, reading the grids included, with 16 threads (AMD EPYC).

| Element | Valence | Mean N | Hirshfeld charge (e) | Bader charge (e) |
| --- | --- | --- | --- | --- |
| Ga | 13 | 12.572 | +0.428 | +1.931 |
| Ir | 17 | 16.674 | +0.326 | +1.703 |
| Pb | 16 | 15.549 | +0.451 | +1.378 |
| O | 6 | 6.265 | -0.265 | -1.092 |

The nominal charges are oxidation states that were assumed with the composition, and not calculated, so they need not be this structure's. Against them the mean Bader charges are Ga +1.93 for +3 (64%), Ir +1.70 for +4 (43%), Pb +1.38 for +2 (69%) and O -1.09 for -2 (55%).

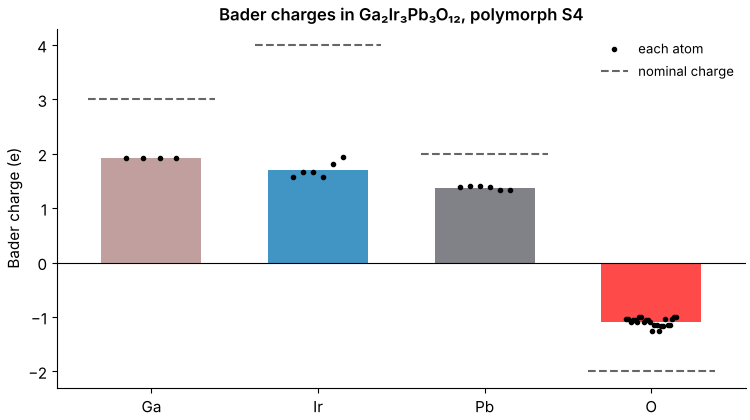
The Bader charge of each atom (dots) and each element's mean (bars), with the assumed nominal charges (dashed).

Neighbours are pairs with no third atom in the sphere that they span, and within 1.2 times either atom's nearest distance, with each distance scaled by the two covalent radii. A contact with under a fifth of the density of the densest one between the same elements is left out, as is one whose line dips twice. Along each pair's straight line the density of all electrons was interpolated, and its least value found. That lies close to the bond critical point of an unbent bond. It is low where closed shells touch, and higher where electrons are shared. Its place divides the distance into two radii.

| Pair | Distance (Å) | In the cell | Least density (e/Å³) | First radius (Å) | Second radius (Å) |
| --- | --- | --- | --- | --- | --- |
| Ir4–O8 | 1.889 | 2 | 1.141 | 1.00 | 0.89 |
| Ir2–O9 | 1.946 | 2 | 0.956 | 1.01 | 0.93 |
| Ir3–O4 | 1.948 | 2 | 0.961 | 1.01 | 0.94 |
| Ir1–O9 | 1.962 | 2 | 0.910 | 1.02 | 0.94 |
| Ir2–O1 | 1.983 | 2 | 0.873 | 1.03 | 0.95 |
| Ir4–O4 | 1.984 | 2 | 0.890 | 1.03 | 0.95 |
| Ir1–O1 | 1.994 | 2 | 0.846 | 1.04 | 0.96 |
| Ir3–O6 | 2.025 | 4 | 0.805 | 1.05 | 0.97 |
| Ir2–O3 | 2.036 | 4 | 0.796 | 1.06 | 0.98 |
| Ir1–O2 | 2.058 | 4 | 0.744 | 1.07 | 0.99 |
| Ir2–O3 | 2.071 | 4 | 0.725 | 1.08 | 0.99 |
| Ir1–O2 | 2.093 | 4 | 0.675 | 1.07 | 1.03 |
| Ir4–O7 | 2.104 | 2 | 0.675 | 1.09 | 1.01 |
| Ga–O5 | 1.866 | 4 | 0.777 | 0.90 | 0.97 |
| Ga–O2 | 1.934 | 4 | 0.675 | 0.93 | 1.01 |
| Ga–O7 | 1.958 | 4 | 0.645 | 0.94 | 1.02 |
| Ga–O3 | 1.979 | 4 | 0.606 | 0.95 | 1.03 |
| Ga–O6 | 1.993 | 4 | 0.590 | 0.96 | 1.04 |
| Pb2–O5 | 2.216 | 2 | 0.565 | 1.17 | 1.04 |
| Pb1–O1 | 2.331 | 4 | 0.443 | 1.24 | 1.10 |
| Pb2–O8 | 2.361 | 4 | 0.397 | 1.25 | 1.11 |
| Pb1–O9 | 2.389 | 4 | 0.390 | 1.27 | 1.12 |
| Pb1–O4 | 2.499 | 4 | 0.312 | 1.32 | 1.17 |
| Pb2–O6 | 2.500 | 4 | 0.307 | 1.33 | 1.17 |
| Pb1–O2 | 2.502 | 4 | 0.306 | 1.33 | 1.18 |
| Pb1–O6 | 2.522 | 4 | 0.297 | 1.34 | 1.19 |
| Pb1–O3 | 2.578 | 4 | 0.266 | 1.37 | 1.21 |
| Pb1–Pb1 | 3.281 | 2 | 0.141 | 1.64 | 1.64 |
| Pb1–Pb2 | 3.286 | 4 | 0.150 | 1.64 | 1.64 |
| Pb2–Pb2 | 3.305 | 1 | 0.129 | 1.65 | 1.65 |

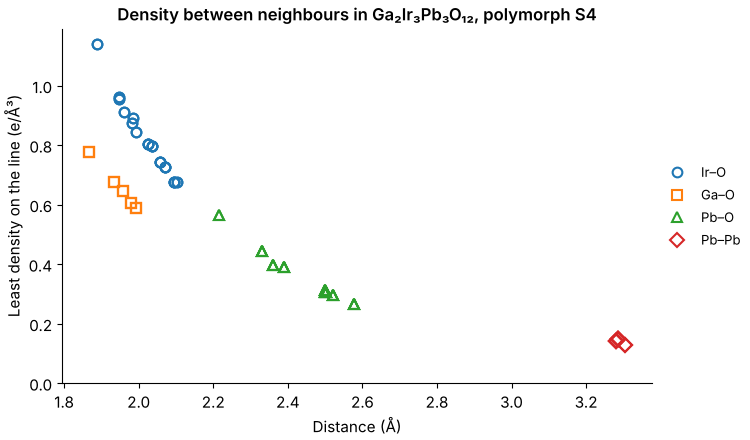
The least electron density on the straight line between each pair of neighbours, against their distance.

This is the density in e/Å³ along the densest contact of each pair of elements, against the share of the way from the first atom to the second.

| Share | Ir–O, 1.89 Å | Ga–O, 1.87 Å | Pb–O, 2.22 Å | Pb–Pb, 3.29 Å |
| --- | --- | --- | --- | --- |
| 0.15 | 110 | 51.9 | 48.6 | 14.5 |
| 0.20 | 30.9 | 24.4 | 19.7 | 5.12 |
| 0.25 | 13.4 | 10.1 | 10 | 1.89 |
| 0.30 | 7.12 | 4.21 | 4.86 | 0.818 |
| 0.35 | 3.9 | 1.95 | 2.38 | 0.418 |
| 0.40 | 2.24 | 1.1 | 1.26 | 0.244 |
| 0.45 | 1.47 | 0.815 | 0.769 | 0.17 |
| 0.50 | 1.17 | 0.788 | 0.588 | 0.15 |
| 0.55 | 1.17 | 0.918 | 0.577 | 0.175 |
| 0.60 | 1.37 | 1.21 | 0.702 | 0.254 |
| 0.65 | 1.8 | 1.69 | 0.997 | 0.43 |
| 0.70 | 2.49 | 2.42 | 1.54 | 0.828 |
| 0.75 | 3.52 | 3.5 | 2.46 | 1.89 |
| 0.80 | 4.91 | 4.94 | 3.91 | 5.1 |
| 0.85 | 6.68 | 6.76 | 5.9 | 14.5 |

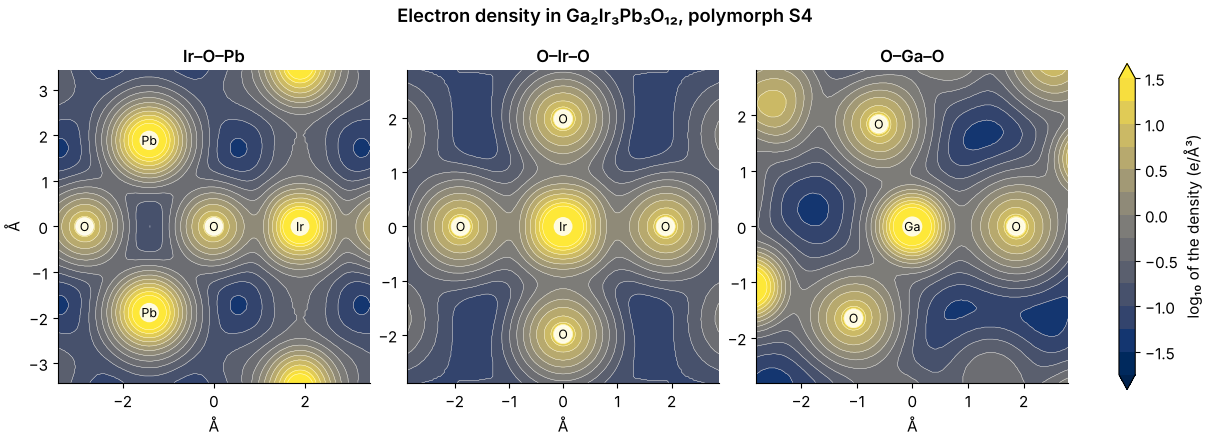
The density of all electrons in planes through Ir–O–Pb, O–Ir–O and O–Ga–O, with contours a quarter of a decade apart. Atoms within 0.35 Å of a plane are labelled.

The electron localisation function, ELF, is near 1 where electrons pair, 0.5 in a uniform gas, and near 0 between closed shells. It was found from the smooth valence orbitals, as the mean of the two spins', on a grid of 40×42×70 points, so it is only qualitative near a nucleus, and means nothing inside the cores. These are its values along the same lines.

| Share | Ir–O | Ga–O | Pb–O | Pb–Pb |
| --- | --- | --- | --- | --- |
| 0.25 | 0.74 | 0.04 | 0.15 | 0.37 |
| 0.30 | 0.63 | 0.10 | 0.16 | 0.49 |
| 0.35 | 0.47 | 0.16 | 0.24 | 0.46 |
| 0.40 | 0.30 | 0.16 | 0.31 | 0.35 |
| 0.45 | 0.20 | 0.18 | 0.30 | 0.23 |
| 0.50 | 0.22 | 0.31 | 0.24 | 0.18 |
| 0.55 | 0.38 | 0.54 | 0.29 | 0.26 |
| 0.60 | 0.61 | 0.73 | 0.49 | 0.38 |
| 0.65 | 0.77 | 0.82 | 0.72 | 0.48 |
| 0.70 | 0.82 | 0.83 | 0.83 | 0.50 |
| 0.75 | 0.80 | 0.80 | 0.84 | 0.38 |

| Pair | Mean ELF where the density is least |
| --- | --- |
| Ir–O | 0.24 |
| Ga–O | 0.22 |
| Pb–O | 0.17 |
| Pb–Pb | 0.16 |

Its maxima above 0.6 that lie over 0.45 Å from every nucleus mark bonding pairs, lone pairs, or the closed outer shell of an anion or a cation. One this close to a heavy atom can lie inside its core. In a void with almost no density the function is unreliable. Those over 0.5 Å beyond the nearest atom's covalent radius aren't listed. This is the highest beside each site.

| Nearest site | ELF | Fractional position | Distance (Å) | Next nearest | Its distance (Å) |
| --- | --- | --- | --- | --- | --- |
| O7 | 0.89 | 0.400 0.976 0.786 | 0.64 | Ga | 2.19 |
| O2 | 0.88 | 0.925 0.524 0.357 | 0.62 | Pb1 | 1.88 |
| O5 | 0.88 | 0.900 0.905 0.786 | 0.60 | Ga | 2.03 |
| O3 | 0.87 | 0.925 0.976 0.357 | 0.63 | Pb1 | 1.94 |
| O6 | 0.87 | 0.850 0.476 0.114 | 0.61 | Pb2 | 2.25 |
| O4 | 0.86 | 0.475 0.238 0.871 | 0.56 | Pb1 | 1.97 |
| O9 | 0.86 | 0.125 0.738 0.386 | 0.59 | Pb1 | 1.80 |
| O1 | 0.86 | 0.775 0.738 0.386 | 0.61 | Pb1 | 1.76 |
| O8 | 0.85 | 0.175 0.952 0.029 | 0.58 | Pb2 | 1.91 |

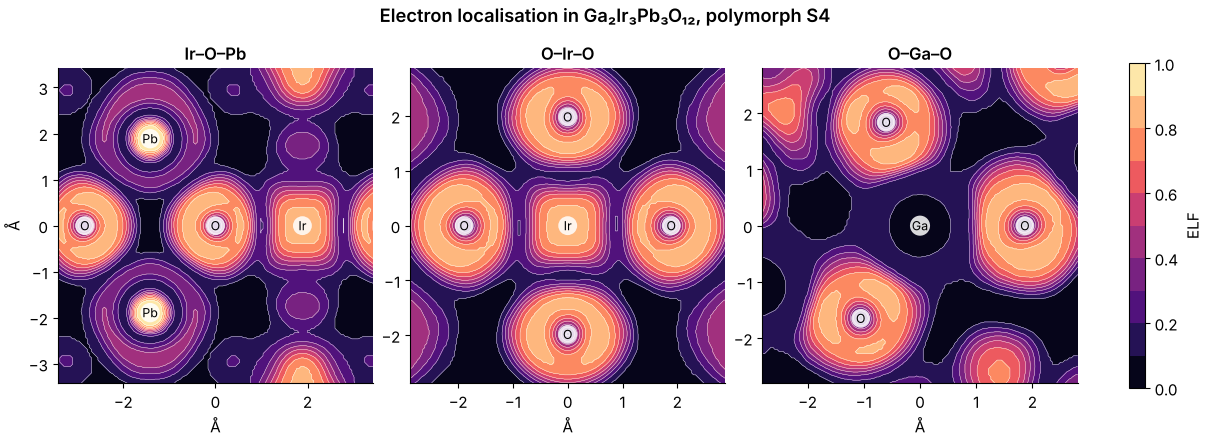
The electron localisation function of the valence electrons in planes through Ir–O–Pb, O–Ir–O and O–Ga–O. Atoms within 0.35 Å of a plane are labelled, and values inside their cores mean nothing. Any specks or ragged edges where the density is low are numerical noise.

VASP averages an electron's electrostatic energy in the smooth density over a small sphere round each nucleus. Between atoms of one element, a lower energy tends to bind the core electrons more tightly. It isn't a core level, which also feels exchange and correlation, and the true shape of the atom's own shells inside its sphere. So calculated core levels can split by more or less. These are VASP's values in eV, with the atoms in order of atomic number.

```
 average (electrostatic) potential at core
       1-119.0056       2-119.0055       3-118.6813       4-118.4959       5-118.4958
       6-118.6813       7-118.8225       8-118.8227       9-118.6814      10-118.4958
      11-118.4959      12-118.6814      13-117.7998      14-117.7679      15-117.7678
      16-117.7998      17-118.2685      18-118.2685      19-117.9683      20-117.7682
      21-117.7681      22-117.9683      23-118.8986      24-118.8981      25-114.4842
      26-114.4841      27-114.4841      28-114.4843      29 -96.4820      30 -96.7324
      31 -96.7322      32 -96.4822      33 -96.9352      34 -97.6668      35 -55.0064
      36 -55.0067      37 -55.0065      38 -55.0066      39 -54.5049      40 -54.5049
```

| Site | Energy at the core (eV) | Below the element's mean (eV) | Madelung potential of the Bader charges (V) | Of the nominal charges (V) |
| --- | --- | --- | --- | --- |
| Ga | -114.484 | 0.00 | -22.18 | -35.91 |
| Ir1 | -96.482 | -0.36 | -20.18 | -40.30 |
| Ir2 | -96.732 | -0.11 | -21.13 | -41.78 |
| Ir3 | -96.935 | +0.10 | -20.99 | -45.92 |
| Ir4 | -97.667 | +0.83 | -22.32 | -47.79 |
| Pb1 | -55.007 | +0.17 | -12.61 | -19.99 |
| Pb2 | -54.505 | -0.33 | -11.56 | -22.21 |
| O1 | -119.006 | +0.62 | +10.53 | +25.70 |
| O2 | -118.681 | +0.29 | +11.74 | +26.67 |
| O3 | -118.496 | +0.11 | +11.18 | +25.46 |
| O4 | -118.823 | +0.43 | +12.34 | +22.25 |
| O5 | -117.800 | -0.59 | +14.98 | +21.19 |
| O6 | -117.768 | -0.62 | +13.68 | +21.48 |
| O7 | -118.269 | -0.12 | +14.18 | +22.22 |
| O8 | -117.968 | -0.42 | +11.49 | +17.82 |
| O9 | -118.898 | +0.51 | +10.79 | +26.92 |

The Madelung potentials are Ewald sums over point charges at the other nuclei. A higher one binds electrons more tightly, but it leaves out the atom's own charge and the shapes of its neighbours, so it need not follow small shifts. Their energy, E = ½ Σ qV, is -10.15 eV per atom with the Bader charges and -35.55 with the nominal ones.

## Elastic constants of Ga2Ir3Pb3O12, polymorph S4

The elastic tensor says how hard the crystal is to deform in each way, and so whether it is mechanically stable, how stiff a polycrystal or a film of it would be, and how fast sound travels in it. It is found here by straining the cell a little, relaxing the atoms and reading the stress.

### The set-up

The calculations are in VASP, with the projector augmented-wave method, plane waves up to 600 eV and r²SCAN+rVV10. The cell has 40 atoms, and its k-mesh is 7×6×4, centred on Γ. Since it is treated as a metal, as this cell has no gap at rest in this functional, the levels are filled by linear tetrahedra, without Blöchl's correction and ignoring SIGMA, and the strains are twice the usual ones. Both lessen the swing of the shear constants with the mesh. There is no spin–orbit coupling. Every distorted cell keeps that mesh and the same Fourier grids, of which the finer is 144×144×240, so that the errors of the grids cancel between cells. VASP calculates one fixed geometry at a time, which is called a point, and a quasi-Newton optimiser outside it moves the atoms between points, with a first guess at the curvatures that it corrects as it goes. The spins are parallel, since no other order had been established for this structure in a cell of this size. The cell's moment is 0.14 μB, and the moments within the atoms' spheres are -0.06, -0.09, -0.09, -0.06, -0.17, 0.50 μB on Ir.

These settings move the minimum a little, so the cell was relaxed again, from where an earlier relaxation had ended, and then the atoms alone. The points' volumes were 493.01, 493.01, 493.02, 493.02, 493.02, 493.02, 493.02, 493.02, 493.02, 493.02, 493.02 and 493.02 Å³. A soft crystal's stress depends strongly on where its atoms sit, so the limit on forces is 3 meV/Å, or 6 after eight points. VASP's input for the last of these points was:

```
ENCUT = 600
PREC = Normal
LASPH = True
GGA_COMPAT = False
LMAXMIX = 6
LREAL = False
ISIF = 2
ALGO = Normal
EDIFF = 2e-06
NELM = 55
NELMIN = 14
NBANDS = 234
ISMEAR = -4
SIGMA = 0.03
NGXF = 144
NGYF = 144
NGZF = 240
NGX = 48
NGY = 48
NGZ = 72
AMIX = 0.2
AMIX_MAG = 0.6
BMIX_MAG = 0.3
AMIN = 0.03
ISPIN = 2
MAGMOM = 0.0 0.0 0.0 0.0 0.0 0.0 0.0 0.0 0.0 0.0 0.0 0.0 0.0 0.0 0.0 0.0 0.0 0.0 0.0 0.0 0.0 0.0 0.0 0.0 0.0 0.0 0.0 0.0 0.0 0.121 0.121 0.0 0.255 0.786 0.0 0.0 0.0 0.0 0.0 0.0
METAGGA = R2SCAN
LUSE_VDW = True
IVDW_NL = 2
BPARAM = 11.95
CPARAM = 0.0093
```

The run was last resumed at point 11, which starts the electrons afresh. There they settled in these cycles, whose columns are the step, the energy in eV, its change, the change of the band energy, the number of evaluations, and the residuals of the orbitals and of the density:

```
DAV:   1     0.948373867873E+04    0.94837E+04   -0.20421E+05109215   0.298E+03
DAV:   2     0.179150062593E+04   -0.76922E+04   -0.71594E+04103605   0.126E+03
DAV:   3    -0.591370600578E+03   -0.23829E+04   -0.22278E+04107355   0.627E+02
DAV:   4    -0.105709944183E+04   -0.46573E+03   -0.44673E+03143865   0.343E+02
DAV:   5    -0.109275585948E+04   -0.35656E+02   -0.33651E+02149055   0.919E+01
DAV:   6    -0.109554794470E+04   -0.27921E+01   -0.26482E+01161370   0.211E+01    0.139E+02
DAV:   7    -0.885792209380E+03    0.20976E+03   -0.10163E+02137910   0.439E+01    0.104E+02
DAV:   8    -0.883133154692E+03    0.26591E+01   -0.76094E+01155295   0.311E+01    0.772E+01
DAV:   9    -0.883223950666E+03   -0.90796E-01   -0.12129E+01131610   0.126E+01    0.556E+01
DAV:  10    -0.882834533762E+03    0.38942E+00   -0.68537E+00139425   0.120E+01    0.209E+01
DAV:  11    -0.882772714863E+03    0.61819E-01   -0.13222E+01139245   0.726E+00    0.133E+01
DAV:  12    -0.882246207053E+03    0.52651E+00   -0.90626E-01132360   0.396E+00    0.805E+00
DAV:  13    -0.882092682837E+03    0.15352E+00   -0.67220E-01148560   0.330E+00    0.456E+00
DAV:  14    -0.882120043957E+03   -0.27361E-01   -0.21097E-01126345   0.169E+00    0.286E+00
DAV:  15    -0.882109348446E+03    0.10696E-01   -0.52978E-02136545   0.818E-01    0.154E+00
DAV:  16    -0.882113485963E+03   -0.41375E-02   -0.14102E-02143070   0.390E-01    0.120E+00
DAV:  17    -0.882115565434E+03   -0.20795E-02   -0.15705E-02146595   0.534E-01    0.693E-01
DAV:  18    -0.882116208260E+03   -0.64283E-03   -0.42795E-03144420   0.271E-01    0.421E-01
DAV:  19    -0.882116153437E+03    0.54823E-04   -0.22987E-03151440   0.183E-01    0.283E-01
DAV:  20    -0.882115944504E+03    0.20893E-03   -0.10304E-03147330   0.106E-01    0.173E-01
DAV:  21    -0.882115892058E+03    0.52446E-04   -0.42911E-04148905   0.753E-02    0.142E-01
DAV:  22    -0.882115782885E+03    0.10917E-03   -0.16965E-04144900   0.448E-02    0.825E-02
DAV:  23    -0.882115784964E+03   -0.20787E-05   -0.66356E-05128625   0.325E-02    0.646E-02
DAV:  24    -0.882115671223E+03    0.11374E-03   -0.45261E-05132315   0.242E-02    0.283E-02
DAV:  25    -0.882115722167E+03   -0.50944E-04   -0.29483E-05106575   0.183E-02    0.339E-02
DAV:  26    -0.882115692153E+03    0.30014E-04   -0.37991E-06 71085   0.975E-03    0.158E-02
DAV:  27    -0.882115701244E+03   -0.90914E-05   -0.26360E-06 70140   0.867E-03    0.187E-02
DAV:  28    -0.882115680305E+03    0.20940E-04   -0.15236E-06 64500   0.649E-03    0.675E-03
DAV:  29    -0.882115680802E+03   -0.49730E-06   -0.11848E-06 67440   0.590E-03
```

For each point the next listing has VASP's last cycle, its energy in eV and its stress, and then the largest force. The stress is in kbar, in the order xx, yy, zz, xy, yz, zx, and is positive in compression. Below, stresses are multiplied by −0.1, to be in GPa and positive in tension, and are put in the order xx, yy, zz, yz, xz, xy.

```
point 1
DAV:  30    -0.882115488326E+03   -0.47370E-06   -0.91329E-07 59168   0.673E-03
   1 F= -.88211549E+03 E0= -.88211549E+03  d E =0.000000E+00  mag=     0.1353
  in kB      -4.17026    -4.45071    -4.91281    -0.00000    -0.00000    -0.09824
  largest force 18.8 meV/Å
point 2
DAV:  30    -0.882115488332E+03   -0.47955E-06   -0.91328E-07 59168   0.673E-03
   1 F= -.88211549E+03 E0= -.88211549E+03  d E =0.000000E+00  mag=     0.1353
  in kB      -4.17026    -4.45072    -4.91281    -0.00000    -0.00000    -0.09824
  largest force 18.8 meV/Å
point 3
DAV:   9    -0.882115656205E+03    0.17689E-05   -0.11535E-06 54272   0.808E-03
   1 F= -.88211566E+03 E0= -.88211566E+03  d E =0.000000E+00  mag=     0.1419
  in kB      -4.50960    -4.54232    -4.52746     0.00000    -0.00000    -0.00489
  largest force 2.8 meV/Å
point 4
DAV:   5    -0.882115653462E+03    0.80863E-06   -0.91582E-07 51816   0.508E-03
   1 F= -.88211565E+03 E0= -.88211565E+03  d E =0.000000E+00  mag=     0.1419
  in kB      -4.51533    -4.55816    -4.54622     0.00000    -0.00000    -0.00876
  largest force 5.0 meV/Å
point 5
DAV:   6    -0.882115644571E+03    0.12315E-06   -0.14033E-06 50968   0.861E-03
   1 F= -.88211564E+03 E0= -.88211564E+03  d E =0.000000E+00  mag=     0.1414
  in kB      -4.44726    -4.53859    -4.53476     0.00000    -0.00000    -0.01472
  largest force 3.5 meV/Å
point 6
DAV:   5    -0.882115644226E+03    0.13010E-05   -0.18729E-06 47384   0.763E-03
   1 F= -.88211564E+03 E0= -.88211564E+03  d E =0.000000E+00  mag=     0.1416
  in kB      -4.43728    -4.51697    -4.52631     0.00000    -0.00000    -0.00769
  largest force 6.2 meV/Å
point 7
DAV:  33    -0.882115667047E+03    0.18502E-05   -0.25388E-07 61725   0.265E-03
   1 F= -.88211567E+03 E0= -.88211567E+03  d E =0.000000E+00  mag=     0.1411
  in kB      -4.43105    -4.52172    -4.52657     0.00000    -0.00000    -0.01566
  largest force 6.0 meV/Å
point 8
DAV:   6    -0.882115659818E+03    0.15178E-05   -0.17539E-06 56820   0.918E-03
   1 F= -.88211566E+03 E0= -.88211566E+03  d E =0.000000E+00  mag=     0.1417
  in kB      -4.45847    -4.52480    -4.52650     0.00000    -0.00000    -0.01697
  largest force 3.2 meV/Å
point 9
DAV:  14    -0.882115468205E+03    0.20862E-06   -0.12642E-07 49155   0.226E-03
   1 F= -.88211547E+03 E0= -.88211547E+03  d E =0.000000E+00  mag=     0.1463
  in kB      -4.64041    -4.58763    -4.51419    -0.00000    -0.00000    -0.06252
  largest force 23.7 meV/Å
point 10
DAV:  14    -0.882115643146E+03    0.10098E-06   -0.11762E-07 49020   0.228E-03
   1 F= -.88211564E+03 E0= -.88211564E+03  d E =0.000000E+00  mag=     0.1426
  in kB      -4.48453    -4.53492    -4.52321     0.00000    -0.00000    -0.02684
  largest force 2.4 meV/Å
point 11
DAV:  29    -0.882115680802E+03   -0.49730E-06   -0.11848E-06 67440   0.590E-03
   1 F= -.88211568E+03 E0= -.88211568E+03  d E =0.000000E+00  mag=     0.1427
  in kB      -4.50220    -4.55703    -4.54505     0.00000    -0.00000    -0.02795
  largest force 2.4 meV/Å
point 12
DAV:  14    -0.882115664688E+03    0.17813E-06   -0.10762E-07 56760   0.211E-03
   1 F= -.88211566E+03 E0= -.88211566E+03  d E =0.000000E+00  mag=     0.1427
  in kB      -4.47593    -4.52498    -4.51249     0.00000    -0.00000    -0.02592
  largest force 2.8 meV/Å
```

The last point's cell, and its atoms' positions in Å and forces in eV/Å, follow. The atoms are in the order 24 O, 4 Ga, 6 Ir and 6 Pb.

```
  volume of cell :      493.02
      direct lattice vectors                 reciprocal lattice vectors
    -0.000000016  6.613954500 -0.000000001     0.047310105  0.151195476  0.002060258
    -0.307155000 -0.000000000  7.053259800     0.000012347  0.000000000  0.141778953
    10.568606808 -3.306977225 -0.000920400     0.094620210  0.000000000  0.004120516

 POSITION                                       TOTAL-FORCE (eV/Angst)
 -----------------------------------------------------------------------------------
      4.12446      3.30698      5.25949        -0.000222     -0.000000     -0.000017
      6.13699      0.00000      1.79285         0.000222      0.000000      0.000017
      3.93118      1.67107      3.15818        -0.000130     -0.000446     -0.000026
      6.13760     -1.63314      6.68452         0.000185     -0.000438      0.000195
      4.12385      4.94011      0.36782        -0.000185      0.000438     -0.000195
      6.33028      1.63590      3.89416         0.000130      0.000446      0.000026
      0.63744      3.30698      5.30727         0.000316      0.000000      0.000369
      9.62401      0.00000      1.74507        -0.000316     -0.000000     -0.000369
      6.33028     -1.63590      3.89416         0.000130     -0.000446      0.000026
      4.12385      1.67384      0.36782        -0.000185     -0.000438     -0.000195
      6.13760      1.63314      6.68452         0.000185      0.000438      0.000195
      3.93118      4.94288      3.15818        -0.000130      0.000446     -0.000026
      2.17307      0.00000      1.26496         0.001434      0.000000      0.000985
      9.05570      1.42583      3.99849        -0.000841     -0.000033     -0.000266
      1.20575      1.88115      3.05385         0.000841      0.000033      0.000266
      8.08839      3.30698      5.78737        -0.001434     -0.000000     -0.000985
      8.29187      0.00000      6.31055        -0.000235     -0.000000      0.000607
      1.96958      3.30698      0.74179         0.000235      0.000000     -0.000607
     -0.00000      1.41894     -0.00000         0.000000     -0.000007      0.000000
      9.05570     -1.42583      3.99849        -0.000841      0.000033     -0.000266
      1.20575      4.73281      3.05385         0.000841     -0.000033      0.000266
     -0.00000      5.19501     -0.00000        -0.000000      0.000007     -0.000000
      6.03027      3.30698      1.79427        -0.000528     -0.000000     -0.000219
      4.23118      0.00000      5.25807         0.000528      0.000000      0.000219
      2.66300      4.86671      1.70034        -0.000374      0.000212     -0.000157
      7.59845      1.55973      5.35200         0.000374      0.000212      0.000157
      2.66300      1.74725      1.70034        -0.000374     -0.000212     -0.000157
      7.59845     -1.55973      5.35200         0.000374     -0.000212      0.000157
      5.13990      0.00000      3.51949         0.001378      0.000000     -0.001611
      4.97483      3.30698      7.05098        -0.000178     -0.000000     -0.001521
      5.28662      0.00000      0.00136         0.000178      0.000000      0.001521
      5.12155      3.30698      3.53285        -0.001378     -0.000000      0.001611
     -0.15358      3.30698      3.52663        -0.000000     -0.000000      0.000000
     -0.00000      3.30698     -0.00000        -0.000000     -0.000000      0.000000
      2.49605      1.63974      5.20640         0.001144     -0.000746      0.000341
      7.76541     -1.66724      1.84594        -0.001144     -0.000746     -0.000341
      2.49605      4.97421      5.20640         0.001144      0.000746      0.000341
      7.76541      1.66724      1.84594        -0.001144      0.000746     -0.000341
      0.04654      0.00000      1.88789         0.002717      0.000000      0.000481
     10.21491      3.30698      5.16445        -0.002717     -0.000000     -0.000481
 -----------------------------------------------------------------------------------
    total drift:                                0.000740      0.000031      0.000067
```

This is the unstrained structure of polymorph S4. Reduced by its symmetry, with the conventional cell in Å and degrees and one atom of each site, it is:

```
C2/m; a 21.137, b 6.614, c 7.060, α 90.0, β 92.5, γ 90.0
Ga 8j 0.129 0.736 0.241
Ir 4i 0.250 0.000 0.499
Ir 4i 0.250 0.500 0.000
Ir 2d 0.000 0.500 0.500
Ir 2b 0.000 0.500 0.000
Pb 8j 0.129 0.248 0.738
Pb 4i 0.006 0.000 0.268
O 4i 0.206 0.500 0.746
O 8j 0.192 0.253 0.448
O 8j 0.304 0.753 0.948
O 4i 0.041 0.500 0.752
O 4i 0.105 0.000 0.179
O 8j 0.437 0.216 0.567
O 4i 0.405 0.000 0.895
O 4g 0.000 0.215 0.000
O 4i 0.289 0.500 0.254
Ga has 5 O at 1.87–1.99 Å; Ir has 6 O at 1.89–2.10 Å; Pb has 5 or 6 O at 2.22–2.58 Å.
```

Tensors and directions refer to the frame that has x along a and y along b. In it the conventional cell's vectors, in Å, are:

```
a = 21.1372 0.0000 -0.0018
b = 0.0000 6.6140 0.0000
c = -0.3072 0.0000 7.0533
```

### The strained cells

Hooke's law in Voigt's notation is σ = C ε, where the indices 1 to 6 stand for xx, yy, zz, yz, xz and xy, and a shear is the engineering strain, twice the tensor's entry. The symmetry of this cell leaves 13 independent constants. Each strain gives six stresses, and 4 strains fix them all. Each is taken with both signs, and half the difference of the two stresses is used, which cancels the stress at rest and the term of second order. In each run the first point has the atoms carried along by the strain, and the later ones relax them at a fixed cell. The last geometry is calculated again, from its own orbitals, since the stress settles later than the energy. The forces' change between such repeats is their noise, and can take them a little over the limit.

Strain 1 is ε₃ = 2%, ε₄ = 3%.

```
point 1
DAV:  35    -0.881806188675E+03   -0.93579E-06   -0.67972E-07 57975   0.484E-03
   1 F= -.88180619E+03 E0= -.88180619E+03  d E =0.000000E+00  mag=     0.2192
  in kB     -27.49434   -20.19007   -72.31757     0.47395   -20.99481    -0.01740
  largest force 354.0 meV/Å
point 2
DAV:  21    -0.881886881397E+03   -0.39920E-06   -0.96009E-06 73050   0.101E-02
   1 F= -.88188688E+03 E0= -.88188688E+03  d E =0.000000E+00  mag=    -0.0645
  in kB     -22.43169   -19.92400   -57.15106     2.87778   -14.52844    -1.57158
  largest force 104.7 meV/Å
point 3
DAV:  11    -0.881896587840E+03   -0.22388E-06   -0.15725E-06 62490   0.788E-03
   1 F= -.88189659E+03 E0= -.88189659E+03  d E =0.000000E+00  mag=    -0.1434
  in kB     -21.45003   -21.09186   -55.83788     2.72778   -13.96473    -0.94817
  largest force 79.9 meV/Å
point 4
DAV:  11    -0.881898650879E+03    0.31103E-06   -0.37350E-06 73875   0.993E-03
   1 F= -.88189865E+03 E0= -.88189865E+03  d E =0.000000E+00  mag=    -0.1272
  in kB     -20.77685   -22.50723   -55.75819     2.27654   -13.29564    -0.16103
  largest force 66.2 meV/Å
point 5
DAV:  14    -0.881901019353E+03   -0.39581E-07   -0.24715E-07 48825   0.368E-03
   1 F= -.88190102E+03 E0= -.88190102E+03  d E =0.000000E+00  mag=    -0.1418
  in kB     -21.45021   -21.74556   -56.53768     2.09877   -13.82493    -0.46938
  largest force 11.5 meV/Å
point 6
DAV:  33    -0.881901057346E+03   -0.84838E-06   -0.52692E-07 61920   0.462E-03
   1 F= -.88190106E+03 E0= -.88190106E+03  d E =0.000000E+00  mag=    -0.1417
  in kB     -21.44459   -21.73627   -56.53124     2.10397   -13.82470    -0.46927
  largest force 11.1 meV/Å
point 7
DAV:  14    -0.881901123983E+03    0.11018E-06   -0.16100E-07 56295   0.258E-03
   1 F= -.88190112E+03 E0= -.88190112E+03  d E =0.000000E+00  mag=    -0.1400
  in kB     -21.43442   -21.63517   -56.54248     2.17527   -13.68772    -0.52154
  largest force 6.2 meV/Å
point 8
DAV:  14    -0.881901132743E+03    0.51870E-07   -0.42411E-08 49020   0.135E-03
   1 F= -.88190113E+03 E0= -.88190113E+03  d E =0.000000E+00  mag=    -0.1407
  in kB     -21.48887   -21.75209   -56.66390     2.16888   -13.71673    -0.45839
  largest force 3.2 meV/Å
point 9
DAV:  14    -0.881901133476E+03    0.33579E-07   -0.26605E-08 49020   0.120E-03
   1 F= -.88190113E+03 E0= -.88190113E+03  d E =0.000000E+00  mag=    -0.1405
  in kB     -21.47691   -21.72838   -56.62125     2.17341   -13.70574    -0.45616
  largest force 0.8 meV/Å
point 10
DAV:  14    -0.881901133148E+03    0.82437E-08   -0.13622E-08 49020   0.746E-04
   1 F= -.88190113E+03 E0= -.88190113E+03  d E =0.000000E+00  mag=    -0.1405
  in kB     -21.47630   -21.72832   -56.62124     2.17390   -13.70616    -0.45562
  largest force 1.2 meV/Å
```

The last point's cell, positions and forces are:

```
  volume of cell :      502.77
      direct lattice vectors                 reciprocal lattice vectors
    -0.000000000  6.613954500  0.099209300     0.047310104  0.151198531 -0.000203647
    -0.307155000  0.105798900  7.194325000     0.000012348 -0.002085444  0.139029642
    10.568606800 -3.306991000 -0.050543500     0.094620210 -0.000060609  0.004040613

 POSITION                                       TOTAL-FORCE (eV/Angst)
 -----------------------------------------------------------------------------------
      4.16767      3.39851      5.41517        -0.000123     -0.000106      0.000156
      6.09378      0.01425      1.82783         0.000123      0.000106     -0.000156
      3.92479      1.73863      3.25254        -0.000086      0.000054      0.000050
      6.14174     -1.53533      6.79838         0.000016     -0.000180      0.000057
      4.11971      4.94809      0.44461        -0.000016      0.000180     -0.000057
      6.33666      1.67413      3.99045         0.000086     -0.000054     -0.000050
      0.61168      3.46017      5.45800         0.000205      0.000291      0.000019
      9.64977     -0.04741      1.78499        -0.000205     -0.000291     -0.000019
      6.32474     -1.58873      3.96735         0.000196     -0.000264      0.000238
      4.11328      1.68200      0.39688        -0.000262     -0.000043     -0.000136
      6.14817      1.73076      6.84611         0.000262      0.000043      0.000136
      3.93672      5.00149      3.27564        -0.000196      0.000264     -0.000238
      2.17586      0.04850      1.31470        -0.000050      0.000190     -0.000236
      9.07207      1.49776      4.07204         0.000121      0.000047      0.000210
      1.18938      1.91500      3.17095        -0.000121     -0.000047     -0.000210
      8.08559      3.36426      5.92830         0.000050     -0.000190      0.000236
      8.29837      0.08205      6.41335        -0.000002      0.000098     -0.000123
      1.96309      3.33071      0.82965         0.000002     -0.000098      0.000123
     -0.28578      1.52813      7.17181         0.000030      0.000064     -0.000094
      9.04170     -1.36325      4.08183         0.000119      0.000072     -0.000010
      1.21975      4.77601      3.16116        -0.000119     -0.000072      0.000010
     10.54723      1.88464      0.07118        -0.000030     -0.000064      0.000094
      5.99511      3.27744      1.87555         0.000309     -0.000721      0.000018
      4.26634      0.13532      5.36744        -0.000309      0.000721     -0.000018
      2.66440      4.89975      1.78791        -0.000112      0.000091      0.000008
      7.59378      1.62703      5.45336         0.000062      0.000183     -0.000173
      2.66767      1.78573      1.78963        -0.000062     -0.000183      0.000173
      7.59705     -1.48699      5.45508         0.000112     -0.000091     -0.000008
      5.13568      0.05616      3.59262        -0.000720      0.000990     -0.000196
      5.28328      3.31158      0.05032         0.001047     -0.000170      0.000001
      4.97817      0.10118      7.19267        -0.001047      0.000170     -0.000001
      5.12577      3.35661      3.65037         0.000720     -0.000990      0.000196
     -0.15358      3.35988      3.64677        -0.000000     -0.000000     -0.000000
      0.00000      3.30698      0.04960        -0.000000     -0.000000     -0.000000
      2.50531      1.73030      5.39227         0.000275     -0.000221     -0.000035
      7.73688     -1.64019      1.94854        -0.000081     -0.000193     -0.000200
      2.52457      5.05295      5.29446         0.000081      0.000193      0.000200
      7.75615      1.68246      1.85073        -0.000275      0.000221      0.000035
      0.04863      0.04092      1.92004        -0.000198      0.000325      0.000221
     10.21282      3.37184      5.32295         0.000198     -0.000325     -0.000221
 -----------------------------------------------------------------------------------
    total drift:                                0.000000      0.000000      0.000000
```

Strain 1 reversed is ε₃ = −2%, ε₄ = −3%.

```
point 1
DAV:  29    -0.881763951739E+03    0.15683E-05   -0.10603E-06 64500   0.611E-03
   1 F= -.88176395E+03 E0= -.88176395E+03  d E =0.000000E+00  mag=     0.0922
  in kB      23.06563    13.67233    76.85253    -0.30847    22.53677     0.32396
  largest force 446.5 meV/Å
point 2
DAV:  16    -0.881870380598E+03    0.45198E-06   -0.64031E-07 61755   0.579E-03
   1 F= -.88187038E+03 E0= -.88187038E+03  d E =0.000000E+00  mag=    -0.0004
  in kB      16.49505    13.05060    53.44696    -3.37212    14.59470     0.61226
  largest force 97.7 meV/Å
point 3
DAV:  11    -0.881873728385E+03   -0.39233E-06   -0.20630E-06 69000   0.934E-03
   1 F= -.88187373E+03 E0= -.88187373E+03  d E =0.000000E+00  mag=    -0.1171
  in kB      16.23688    13.22647    53.01018    -3.70770    14.46693     0.82960
  largest force 63.2 meV/Å
point 4
DAV:  32    -0.881873759264E+03   -0.71316E-06   -0.37608E-07 64440   0.391E-03
   1 F= -.88187376E+03 E0= -.88187376E+03  d E =0.000000E+00  mag=    -0.1179
  in kB      16.17175    13.16443    52.93752    -3.69828    14.46646     0.82280
  largest force 64.0 meV/Å
point 5
DAV:  11    -0.881874421683E+03    0.12808E-06   -0.20922E-06 71340   0.773E-03
   1 F= -.88187442E+03 E0= -.88187442E+03  d E =0.000000E+00  mag=    -0.1116
  in kB      16.54833    13.05049    53.97512    -2.45227    14.21914     0.89485
  largest force 41.4 meV/Å
point 6
DAV:  14    -0.881875694310E+03    0.12431E-06   -0.16167E-07 53400   0.256E-03
   1 F= -.88187569E+03 E0= -.88187569E+03  d E =0.000000E+00  mag=    -0.1387
  in kB      16.58175    13.14740    54.11789    -2.96414    14.35304     0.97983
  largest force 6.3 meV/Å
point 7
DAV:  14    -0.881875721037E+03   -0.32487E-07   -0.59813E-08 49020   0.171E-03
   1 F= -.88187572E+03 E0= -.88187572E+03  d E =0.000000E+00  mag=    -0.1411
  in kB      16.58922    13.04377    54.02440    -2.96561    14.27968     0.99043
  largest force 1.3 meV/Å
point 8
DAV:  14    -0.881875721018E+03   -0.63228E-08   -0.11166E-08 49020   0.665E-04
   1 F= -.88187572E+03 E0= -.88187572E+03  d E =0.000000E+00  mag=    -0.1411
  in kB      16.58972    13.04429    54.02407    -2.96537    14.27998     0.98963
  largest force 1.5 meV/Å
```

The last point's cell, positions and forces are:

```
  volume of cell :      483.05
      direct lattice vectors                 reciprocal lattice vectors
    -0.000000000  6.613954500 -0.099209300     0.047310104  0.151261739  0.004417535
    -0.307155000 -0.105798900  6.912194600     0.000012347  0.002170584  0.144705625
    10.568606800 -3.306963400  0.048702700     0.094620210  0.000063084  0.004205574

 POSITION                                       TOTAL-FORCE (eV/Angst)
 -----------------------------------------------------------------------------------
      4.07361      3.21664      5.10112        -0.000472      0.000049     -0.000130
      6.18784     -0.01545      1.76057         0.000472     -0.000049      0.000130
      3.93973      1.60018      3.06050         0.000429     -0.000081      0.000081
      6.12896     -1.73476      6.56685         0.000488      0.000168      0.000126
      4.13250      4.93595      0.29484        -0.000488     -0.000168     -0.000126
      6.32173      1.60101      3.80119        -0.000429      0.000081     -0.000081
      0.66346      3.15968      5.15491         0.000058     -0.001215     -0.000070
      9.59799      0.04151      1.70677        -0.000058      0.001215      0.000070
      6.33064     -1.68170      3.82863         0.000129      0.000014      0.000018
      4.13321      1.66825      0.33615         0.000129     -0.000472     -0.000024
      6.12824      1.53294      6.52554        -0.000129      0.000472      0.000024
      3.93081      4.88289      3.03306        -0.000129     -0.000014     -0.000018
      2.17391     -0.04879      1.21288        -0.000177      0.000185      0.000224
      9.04072      1.35416      3.92667         0.000057      0.000280      0.000335
      1.22073      1.84704      2.93502        -0.000057     -0.000280     -0.000335
      8.08755      3.24998      5.64881         0.000177     -0.000185     -0.000224
      8.28412     -0.08146      6.21004         0.000171      0.000676     -0.000004
      1.97733      3.28265      0.65165        -0.000171     -0.000676      0.000004
     10.54803     -1.88855      0.07524         0.000353     -0.000601      0.000165
      9.06296     -1.48629      3.91896         0.000356      0.000122      0.000152
      1.19850      4.68749      2.94273        -0.000356     -0.000122     -0.000152
     -0.28658      5.08974      6.78645        -0.000353      0.000601     -0.000165
      6.04976      3.33392      1.71014        -0.000443      0.001324      0.000172
      4.21169     -0.13273      5.15155         0.000443     -0.001324     -0.000172
      2.66167      4.83252      1.60730         0.000279     -0.000008     -0.000169
      7.60388      1.49203      5.25059         0.000143     -0.000377      0.000278
      2.65757      1.70916      1.61110        -0.000143      0.000377     -0.000278
      7.59978     -1.63132      5.25439        -0.000279      0.000008      0.000169
      5.14489     -0.05535      3.44688         0.000407     -0.000260      0.000949
      4.97279      3.19890      6.85518         0.000639     -0.001354      0.000293
      5.28867      0.00229      0.00651        -0.000639      0.001354     -0.000293
      5.11656      3.25654      3.41480        -0.000407      0.000260     -0.000949
     -0.15358      3.25408      3.40649        -0.000000     -0.000000     -0.000000
      0.00000      3.30698     -0.04960        -0.000000     -0.000000     -0.000000
      2.48621      1.54111      5.04123        -0.000228      0.000448      0.000628
      7.80790     -1.69550      1.75868         0.000072     -0.000405     -0.000090
      2.45355      4.89669      5.10300        -0.000072      0.000405      0.000090
      7.77524      1.66008      1.82046         0.000228     -0.000448     -0.000628
      0.04971     -0.04172      1.85773        -0.000001     -0.000363     -0.000897
     10.21174      3.24291      5.00396         0.000001      0.000363      0.000897
 -----------------------------------------------------------------------------------
    total drift:                                0.000000      0.000000      0.000000
```

Strain 2 is ε₅ = 3%, ε₆ = 3%.

```
point 1
DAV:  26    -0.881792621923E+03   -0.14220E-05   -0.39689E-06 73515   0.114E-02
   1 F= -.88179262E+03 E0= -.88179262E+03  d E =0.000000E+00  mag=    -0.0299
  in kB       1.27027     1.65458    -1.18169   -40.04085     1.12910   -30.32208
  largest force 799.0 meV/Å
point 2
DAV:  16    -0.881943409295E+03   -0.13584E-07   -0.44442E-07 59355   0.467E-03
   1 F= -.88194341E+03 E0= -.88194341E+03  d E =0.000000E+00  mag=    -0.0388
  in kB      -1.27137    -4.83729    -3.84027   -22.04694     3.59281   -15.79096
  largest force 62.5 meV/Å
point 3
DAV:  10    -0.881946870403E+03   -0.10814E-05   -0.19082E-05118140   0.155E-02
   1 F= -.88194687E+03 E0= -.88194687E+03  d E =0.000000E+00  mag=    -0.0653
  in kB      -1.52764    -4.67900    -4.25451   -22.68840     3.67357   -15.29898
  largest force 28.6 meV/Å
point 4
DAV:   8    -0.881947448697E+03    0.11416E-05   -0.30617E-06 66975   0.101E-02
   1 F= -.88194745E+03 E0= -.88194745E+03  d E =0.000000E+00  mag=    -0.0676
  in kB      -1.65892    -5.02965    -4.51824   -22.79801     3.25680   -15.30443
  largest force 13.4 meV/Å
point 5
DAV:  14    -0.881947494977E+03   -0.22243E-07   -0.99002E-08 48990   0.195E-03
   1 F= -.88194749E+03 E0= -.88194749E+03  d E =0.000000E+00  mag=    -0.0688
  in kB      -1.54248    -4.96897    -4.33651   -22.73691     3.21624   -15.29549
  largest force 8.3 meV/Å
point 6
DAV:  14    -0.881947537417E+03   -0.29344E-07   -0.55384E-08 49020   0.154E-03
   1 F= -.88194754E+03 E0= -.88194754E+03  d E =0.000000E+00  mag=    -0.0699
  in kB      -1.49372    -4.94415    -4.27376   -22.77445     3.23180   -15.30479
  largest force 4.4 meV/Å
point 7
DAV:  34    -0.881947565510E+03   -0.49452E-06   -0.22422E-07 60150   0.307E-03
   1 F= -.88194757E+03 E0= -.88194757E+03  d E =0.000000E+00  mag=    -0.0698
  in kB      -1.49228    -4.94510    -4.27458   -22.77608     3.23373   -15.30529
  largest force 4.5 meV/Å
point 8
DAV:  14    -0.881947548566E+03    0.97774E-07   -0.53534E-08 53340   0.145E-03
   1 F= -.88194755E+03 E0= -.88194755E+03  d E =0.000000E+00  mag=    -0.0702
  in kB      -1.49479    -4.94696    -4.29251   -22.84161     3.22574   -15.32127
  largest force 2.6 meV/Å
point 9
DAV:  14    -0.881947544428E+03    0.68489E-07   -0.15819E-08 49020   0.839E-04
   1 F= -.88194754E+03 E0= -.88194754E+03  d E =0.000000E+00  mag=    -0.0702
  in kB      -1.49576    -4.94767    -4.29311   -22.84204     3.22610   -15.32155
  largest force 2.0 meV/Å
```

The last point's cell, positions and forces are:

```
  volume of cell :      492.80
      direct lattice vectors                 reciprocal lattice vectors
     0.099209300  6.613954500  0.000000000     0.045031533  0.150520003  0.001384784
    -0.201356100 -0.004607300  7.048652500    -0.002115289  0.000031729  0.141810682
    10.518988300 -3.148448100  0.157608700     0.094600973 -0.001419014  0.002701501

 POSITION                                       TOTAL-FORCE (eV/Angst)
 -----------------------------------------------------------------------------------
      4.25389      3.35022      5.34290         0.000054     -0.000051     -0.000023
      6.16296      0.11068      1.86337        -0.000054      0.000051      0.000023
      4.00925      1.75793      3.22029        -0.000115      0.000099      0.000399
      6.22285     -1.54893      6.77746         0.000444     -0.000071      0.000194
      4.19399      5.00983      0.42880        -0.000444      0.000071     -0.000194
      6.40759      1.70297      3.98597         0.000115     -0.000099     -0.000399
      0.76016      3.32296      5.29532        -0.000148     -0.000206     -0.000236
      9.65668      0.13794      1.91094         0.000148      0.000206      0.000236
      6.36804     -1.56617      3.97565        -0.000118     -0.000051      0.000140
      4.15755      1.75186      0.44162         0.000121     -0.000268      0.000136
      6.25929      1.70904      6.76464        -0.000121      0.000268     -0.000136
      4.04881      5.02707      3.23061         0.000118      0.000051     -0.000140
      2.20440      0.03800      1.29190        -0.000122     -0.000323     -0.000004
      9.13353      1.59694      4.11424        -0.000034      0.000144     -0.000194
      1.28331      1.86396      3.09202         0.000034     -0.000144      0.000194
      8.21244      3.42290      5.91436         0.000122      0.000323      0.000004
      8.39472      0.12197      6.45434         0.000103      0.000235      0.000047
      2.02213      3.33893      0.75192        -0.000103     -0.000235     -0.000047
     -0.13479      1.41388      7.03293         0.001409      0.000436      0.000079
      9.10250     -1.27252      4.13994         0.000212     -0.000061     -0.000120
      1.31434      4.73342      3.06632        -0.000212      0.000061      0.000120
     10.55164      2.04701      0.17333        -0.001409     -0.000436     -0.000079
      6.10279      3.44901      1.85860        -0.000213      0.000298     -0.000159
      4.31405      0.01189      5.34766         0.000213     -0.000298      0.000159
      2.76678      4.89946      1.75825         0.000311     -0.000682      0.000780
      7.71204      1.67768      5.44995         0.000207     -0.000009     -0.001968
      2.70480      1.78322      1.75631        -0.000207      0.000009      0.001968
      7.65006     -1.43856      5.44801        -0.000311      0.000682     -0.000780
      5.19079      0.07853      3.59865        -0.000466     -0.000312      0.000427
      5.13214      3.37599      7.12326        -0.000163     -0.000069      0.000514
      5.28470      0.08491      0.08300         0.000163      0.000069     -0.000514
      5.22605      3.38237      3.60761         0.000466      0.000312     -0.000427
     -0.05107      3.30467      3.52433        -0.000000      0.000000      0.000000
      0.04960      3.30698      0.00000        -0.000000      0.000000      0.000000
      2.59323      1.70105      5.28015         0.000011      0.000280     -0.000269
      7.77011     -1.57028      1.90772         0.000270     -0.000016     -0.000179
      2.64674      5.03118      5.29854        -0.000270      0.000016      0.000179
      7.82361      1.75985      1.92611        -0.000011     -0.000280      0.000269
      0.07727      0.01387      1.89609         0.000106     -0.000171     -0.000030
     10.33957      3.44702      5.31017        -0.000106      0.000171      0.000030
 -----------------------------------------------------------------------------------
    total drift:                               -0.000000     -0.000000      0.000000
```

Strain 2 reversed is ε₅ = −3%, ε₆ = −3%.

```
point 1
DAV:  33    -0.881790716366E+03    0.18597E-06   -0.28349E-07 61200   0.346E-03
   1 F= -.88179072E+03 E0= -.88179072E+03  d E =0.000000E+00  mag=     0.0876
  in kB      -0.62802    -3.57636    -0.50115    40.50447     0.18871    30.53550
  largest force 771.4 meV/Å
point 2
DAV:  11    -0.881935605068E+03    0.10270E-05   -0.17174E-05113190   0.210E-02
   1 F= -.88193561E+03 E0= -.88193561E+03  d E =0.000000E+00  mag=     0.0546
  in kB      -0.97084    -2.43585    -0.87168    23.05112    -3.31288    16.96398
  largest force 75.0 meV/Å
point 3
DAV:  11    -0.881935701430E+03   -0.98983E-06   -0.98466E-06101670   0.132E-02
   1 F= -.88193570E+03 E0= -.88193570E+03  d E =0.000000E+00  mag=    -0.0032
  in kB      -1.19072    -2.35783    -1.65898    24.30247    -3.26278    15.71979
  largest force 71.7 meV/Å
point 4
DAV:  27    -0.881935765727E+03   -0.14180E-05   -0.27791E-06 67440   0.918E-03
   1 F= -.88193577E+03 E0= -.88193577E+03  d E =0.000000E+00  mag=    -0.0022
  in kB      -1.30654    -2.43530    -1.77932    24.27474    -3.26454    15.70943
  largest force 72.3 meV/Å
point 5
DAV:  11    -0.881935734105E+03    0.56661E-06   -0.84329E-06 97800   0.127E-02
   1 F= -.88193573E+03 E0= -.88193573E+03  d E =0.000000E+00  mag=     0.0267
  in kB      -0.97888    -3.21485    -1.69412    23.16414    -2.50829    16.76775
  largest force 82.8 meV/Å
point 6
DAV:  14    -0.881939795986E+03    0.30913E-06   -0.25613E-07 56655   0.336E-03
   1 F= -.88193980E+03 E0= -.88193980E+03  d E =0.000000E+00  mag=     0.0105
  in kB      -1.23922    -2.71005    -1.66817    23.98736    -2.90634    16.46891
  largest force 8.9 meV/Å
point 7
DAV:  14    -0.881939809705E+03    0.17993E-07   -0.36317E-08 49050   0.140E-03
   1 F= -.88193981E+03 E0= -.88193981E+03  d E =0.000000E+00  mag=     0.0101
  in kB      -1.21018    -2.83758    -1.71121    23.97697    -2.88575    16.47060
  largest force 2.1 meV/Å
point 8
DAV:  29    -0.881939845661E+03   -0.17377E-05   -0.70672E-07 64500   0.560E-03
   1 F= -.88193985E+03 E0= -.88193985E+03  d E =0.000000E+00  mag=     0.0101
  in kB      -1.19436    -2.83710    -1.70702    23.97589    -2.89036    16.47028
  largest force 2.1 meV/Å
point 9
DAV:  14    -0.881939835491E+03   -0.66895E-06   -0.96131E-08 56745   0.197E-03
   1 F= -.88193984E+03 E0= -.88193984E+03  d E =0.000000E+00  mag=     0.0100
  in kB      -1.20449    -2.82999    -1.70598    23.97625    -2.88668    16.46988
  largest force 1.8 meV/Å
```

The last point's cell, positions and forces are:

```
  volume of cell :      492.80
      direct lattice vectors                 reciprocal lattice vectors
    -0.099209300  6.613954500 -0.000000000     0.049631274  0.151939945  0.002804728
    -0.412953900  0.004607300  7.057867100     0.002139995  0.000032100  0.141811054
    10.618225300 -3.465506300 -0.159449500     0.094724643  0.001420869  0.005541386

 POSITION                                       TOTAL-FORCE (eV/Angst)
 -----------------------------------------------------------------------------------
      3.99643      3.25965      5.17428        -0.000194     -0.000156     -0.000107
      6.10964     -0.10660      1.72414         0.000194      0.000156      0.000107
      3.85533      1.58274      3.08992        -0.000146     -0.000109     -0.000054
      6.05554     -1.71760      6.59982         0.000185     -0.000374     -0.000159
      4.05052      4.87066      0.29860        -0.000185      0.000374      0.000159
      6.25073      1.57031      3.80850         0.000146      0.000109      0.000054
      0.51454      3.29610      5.31797        -0.000074      0.000267     -0.000258
      9.59152     -0.14304      1.58045         0.000074     -0.000267      0.000258
      6.29167     -1.70531      3.81480        -0.000397     -0.000186      0.000110
      4.08843      1.59577      0.28614        -0.000270      0.000065     -0.000059
      6.01763      1.55728      6.61228         0.000270     -0.000065      0.000059
      3.81439      4.85837      3.08361         0.000397      0.000186     -0.000110
      2.14263     -0.03578      1.22767        -0.000392     -0.000265     -0.000058
      8.97176      1.25184      3.88440         0.000160     -0.000156      0.000150
      1.13430      1.90122      3.01402        -0.000160      0.000156     -0.000150
      7.96343      3.18883      5.67075         0.000392      0.000265      0.000058
      8.18872     -0.12261      6.17854        -0.000074     -0.000343      0.000207
      1.91734      3.27567      0.71987         0.000074      0.000343     -0.000207
     10.56934     -2.04506     -0.14847        -0.001333     -0.001208     -0.000399
      9.01169     -1.58135      3.86875        -0.000217     -0.000251     -0.000140
      1.09437      4.73440      3.02967         0.000217      0.000251      0.000140
     -0.46328      5.19812      7.04689         0.001333      0.001208      0.000399
      5.94428      3.17266      1.72848        -0.000246     -0.000710     -0.000229
      4.16179     -0.01961      5.16994         0.000246      0.000710      0.000229
      2.55837      4.83932      1.63902        -0.000226     -0.000500      0.000287
      7.48225      1.43973      5.26997        -0.000090     -0.000093      0.000294
      2.62381      1.71333      1.62845         0.000090      0.000093     -0.000294
      7.54770     -1.68626      5.25940         0.000226      0.000500     -0.000287
      5.08880     -0.07796      3.44147        -0.000865      0.000194     -0.000258
      5.22981      3.23205     -0.07893         0.000337      0.000435     -0.000083
      4.87625     -0.07900      6.97735        -0.000337     -0.000435      0.000083
      5.01726      3.23102      3.45695         0.000865     -0.000194      0.000258
     -0.25608      3.30928      3.52893         0.000000     -0.000000     -0.000000
     -0.04960      3.30698     -0.00000         0.000000     -0.000000     -0.000000
      2.39465      1.57664      5.11990         0.000024     -0.000035      0.000082
      7.75487     -1.76531      1.77138         0.000529      0.000480     -0.000333
      2.35119      4.91836      5.12704        -0.000529     -0.000480      0.000333
      7.71141      1.57641      1.77851        -0.000024      0.000035     -0.000082
      0.01926     -0.00658      1.88225        -0.000143     -0.000311     -0.000444
     10.08680      3.15964      5.01617         0.000143      0.000311      0.000444
 -----------------------------------------------------------------------------------
    total drift:                                0.000000      0.000000      0.000000
```

Strain 3 is ε₁ = 2%.

```
point 1
DAV:  31    -0.881936432819E+03    0.12133E-05   -0.33601E-07 64440   0.361E-03
   1 F= -.88193643E+03 E0= -.88193643E+03  d E =0.000000E+00  mag=    -0.1653
  in kB     -62.28470   -32.74804   -27.91915    -0.00000     0.00000     0.47051
  largest force 296.0 meV/Å
point 2
DAV:  10    -0.881964321441E+03    0.19908E-05   -0.14069E-05114960   0.167E-02
   1 F= -.88196432E+03 E0= -.88196432E+03  d E =0.000000E+00  mag=    -0.1309
  in kB     -53.75456   -30.52355   -22.26327    -0.00000     0.00000    -0.09789
  largest force 17.5 meV/Å
point 3
DAV:   6    -0.881964524520E+03   -0.37471E-07   -0.11686E-05 98610   0.169E-02
   1 F= -.88196452E+03 E0= -.88196452E+03  d E =0.000000E+00  mag=    -0.1251
  in kB     -53.72166   -30.86043   -22.01896    -0.00000     0.00000    -0.15660
  largest force 4.8 meV/Å
point 4
DAV:   6    -0.881964469692E+03   -0.58841E-06   -0.10613E-05 96585   0.148E-02
   1 F= -.88196447E+03 E0= -.88196447E+03  d E =0.000000E+00  mag=    -0.1225
  in kB     -53.40638   -30.79536   -21.80535    -0.00000     0.00000    -0.25018
  largest force 4.8 meV/Å
point 5
DAV:  14    -0.881964498560E+03    0.23640E-07   -0.29148E-08 49020   0.128E-03
   1 F= -.88196450E+03 E0= -.88196450E+03  d E =0.000000E+00  mag=    -0.1237
  in kB     -53.43094   -30.70335   -21.83760    -0.00000     0.00000    -0.24394
  largest force 4.3 meV/Å
point 6
DAV:  14    -0.881961278320E+03   -0.33986E-07   -0.28813E-07 49590   0.368E-03
   1 F= -.88196128E+03 E0= -.88196128E+03  d E =0.000000E+00  mag=    -0.1455
  in kB     -55.08156   -30.34611   -23.37873    -0.00000     0.00000     0.09506
  largest force 59.8 meV/Å
point 7
DAV:  30    -0.881964535721E+03   -0.14875E-05   -0.39174E-07 64500   0.390E-03
   1 F= -.88196454E+03 E0= -.88196454E+03  d E =0.000000E+00  mag=    -0.1231
  in kB     -53.43131   -30.70110   -21.84047    -0.00000     0.00000    -0.24766
  largest force 4.9 meV/Å
point 8
DAV:  14    -0.881964535274E+03    0.60767E-06   -0.64639E-08 56700   0.166E-03
   1 F= -.88196454E+03 E0= -.88196454E+03  d E =0.000000E+00  mag=    -0.1247
  in kB     -53.57017   -30.76572   -21.92666    -0.00000     0.00000    -0.19045
  largest force 1.8 meV/Å
point 9
DAV:  14    -0.881964532544E+03   -0.80006E-07   -0.28867E-08 49020   0.107E-03
   1 F= -.88196453E+03 E0= -.88196453E+03  d E =0.000000E+00  mag=    -0.1247
  in kB     -53.57347   -30.76851   -21.93044    -0.00000     0.00000    -0.19111
  largest force 0.9 meV/Å
```

The last point's cell, positions and forces are:

```
  volume of cell :      502.88
      direct lattice vectors                 reciprocal lattice vectors
    -0.000000015  6.613954500 -0.000000001     0.046382456  0.151195476  0.002060258
    -0.313298100 -0.000000000  7.053259800     0.000012105  0.000000000  0.141778953
    10.779978908 -3.306977225 -0.000920400     0.092764912  0.000000000  0.004120516

 POSITION                                       TOTAL-FORCE (eV/Angst)
 -----------------------------------------------------------------------------------
      4.22460      3.30698      5.25980        -0.000061     -0.000000     -0.000373
      6.24208      0.00000      1.79254         0.000061      0.000000      0.000373
      4.01484      1.67549      3.15582         0.000204      0.000215      0.000047
      6.24943     -1.62852      6.67829        -0.000381     -0.000136      0.000249
      4.21725      4.93550      0.37405         0.000381      0.000136     -0.000249
      6.45185      1.63148      3.89652        -0.000204     -0.000215     -0.000047
      0.63053      3.30698      5.30548         0.000089      0.000000     -0.000421
      9.83615      0.00000      1.74686        -0.000089     -0.000000      0.000421
      6.45185     -1.63148      3.89652        -0.000204      0.000215     -0.000047
      4.21725      1.67845      0.37405         0.000381     -0.000136     -0.000249
      6.24943      1.62852      6.67829        -0.000381      0.000136      0.000249
      4.01484      4.93846      3.15582         0.000204     -0.000215      0.000047
      2.22062      0.00000      1.27249         0.000668      0.000000      0.000654
      9.21908      1.41020      3.99864        -0.000278      0.000358      0.000169
      1.24760      1.89678      3.05370         0.000278     -0.000358     -0.000169
      8.24606      3.30698      5.77985        -0.000668     -0.000000     -0.000654
      8.46118      0.00000      6.32794         0.000078      0.000000      0.000018
      2.00551      3.30698      0.72440        -0.000078     -0.000000     -0.000018
     -0.00000      1.42134     -0.00000        -0.000000      0.000225     -0.000000
      9.21908     -1.41020      3.99864        -0.000278     -0.000358      0.000169
      1.24760      4.71717      3.05370         0.000278      0.000358     -0.000169
     -0.00000      5.19261     -0.00000         0.000000     -0.000225      0.000000
      6.14475      3.30698      1.79471         0.000037      0.000000      0.000306
      4.32193      0.00000      5.25763        -0.000037     -0.000000     -0.000306
      2.72413      4.86292      1.69871        -0.000698      0.000234      0.000120
      7.74255      1.55595      5.35363         0.000698      0.000234     -0.000120
      2.72413      1.75103      1.69871        -0.000698     -0.000234      0.000120
      7.74255     -1.55595      5.35363         0.000698     -0.000234     -0.000120
      5.24124      0.00000      3.52076         0.000669      0.000000      0.000013
      5.07634      3.30698      7.05278        -0.000183     -0.000000     -0.000477
      5.39034      0.00000     -0.00044         0.000183      0.000000      0.000477
      5.22544      3.30698      3.53158        -0.000669     -0.000000     -0.000013
     -0.15665      3.30698      3.52663        -0.000000     -0.000000     -0.000000
     -0.00000      3.30698     -0.00000        -0.000000     -0.000000     -0.000000
      2.55856      1.64477      5.19369         0.000278      0.000146      0.000238
      7.90812     -1.66221      1.85865        -0.000278      0.000146     -0.000238
      2.55856      4.96919      5.19369         0.000278     -0.000146      0.000238
      7.90812      1.66221      1.85865        -0.000278     -0.000146     -0.000238
      0.07722      0.00000      1.89438         0.000482      0.000000      0.000089
     10.38946      3.30698      5.15795        -0.000482     -0.000000     -0.000089
 -----------------------------------------------------------------------------------
    total drift:                               -0.000033     -0.000000     -0.000001
```

Strain 3 reversed is ε₁ = −2%.

```
point 1
DAV:  33    -0.881914332036E+03   -0.40622E-06   -0.31218E-07 63870   0.346E-03
   1 F= -.88191433E+03 E0= -.88191433E+03  d E =0.000000E+00  mag=     0.2962
  in kB      61.02276    27.58347    22.48011     0.00000    -0.00000    -0.79037
  largest force 347.8 meV/Å
point 2
DAV:  11    -0.881944114465E+03    0.42217E-06   -0.38799E-06 73275   0.991E-03
   1 F= -.88194411E+03 E0= -.88194411E+03  d E =0.000000E+00  mag=     0.2623
  in kB      51.67009    25.43171    17.10914     0.00000    -0.00000    -0.07569
  largest force 30.0 meV/Å
point 3
DAV:   7    -0.881944465228E+03    0.14888E-05   -0.25241E-06 65745   0.103E-02
   1 F= -.88194447E+03 E0= -.88194447E+03  d E =0.000000E+00  mag=     0.2550
  in kB      51.24900    25.50860    16.57977     0.00000    -0.00000    -0.04268
  largest force 4.4 meV/Å
point 4
DAV:   6    -0.881944455735E+03    0.25323E-06   -0.51772E-06 70125   0.113E-02
   1 F= -.88194446E+03 E0= -.88194446E+03  d E =0.000000E+00  mag=     0.2529
  in kB      51.01107    25.45772    16.42486     0.00000    -0.00000    -0.01542
  largest force 2.7 meV/Å
point 5
DAV:  14    -0.881944454698E+03    0.10928E-07   -0.36494E-08 49020   0.118E-03
   1 F= -.88194445E+03 E0= -.88194445E+03  d E =0.000000E+00  mag=     0.2531
  in kB      51.00851    25.44178    16.43906     0.00000    -0.00000    -0.00493
  largest force 4.1 meV/Å
```

The last point's cell, positions and forces are:

```
  volume of cell :      483.16
      direct lattice vectors                 reciprocal lattice vectors
    -0.000000016  6.613954500 -0.000000001     0.048275617  0.151195476  0.002060258
    -0.301011900 -0.000000000  7.053259800     0.000012599  0.000000000  0.141778953
    10.357234708 -3.306977225 -0.000920400     0.096551234  0.000000000  0.004120516

 POSITION                                       TOTAL-FORCE (eV/Angst)
 -----------------------------------------------------------------------------------
      4.02627      3.30698      5.25939         0.001853      0.000000      0.000203
      6.02995      0.00000      1.79295        -0.001853     -0.000000     -0.000203
      3.84662      1.66677      3.16227         0.000210      0.000130     -0.001266
      6.02636     -1.63724      6.69262        -0.000556      0.000662      0.000691
      4.02986      4.94422      0.35972         0.000556     -0.000662     -0.000691
      6.20960      1.64021      3.89007        -0.000210     -0.000130      0.001266
      0.64232      3.30698      5.30971        -0.002909     -0.000000     -0.001084
      9.41390      0.00000      1.74263         0.002909      0.000000      0.001084
      6.20960     -1.64021      3.89007        -0.000210      0.000130      0.001266
      4.02986      1.66974      0.35972         0.000556      0.000662     -0.000691
      6.02636      1.63724      6.69262        -0.000556     -0.000662      0.000691
      3.84662      4.94719      3.16227         0.000210     -0.000130     -0.001266
      2.13152      0.00000      1.25910        -0.002933     -0.000000      0.001832
      8.89204      1.44235      3.99817        -0.003774     -0.001643      0.000323
      1.16418      1.86462      3.05417         0.003774      0.001643     -0.000323
      7.92470      3.30698      5.79324         0.002933      0.000000     -0.001832
      8.12084      0.00000      6.29060        -0.000898     -0.000000      0.002818
      1.93539      3.30698      0.76174         0.000898      0.000000     -0.002818
     -0.00000      1.41551     -0.00000        -0.000000      0.002091     -0.000000
      8.89204     -1.44235      3.99817        -0.003774      0.001643      0.000323
      1.16418      4.74933      3.05417         0.003774     -0.001643     -0.000323
     -0.00000      5.19844     -0.00000         0.000000     -0.002091      0.000000
      5.91034      3.30698      1.79367        -0.000794     -0.000000     -0.000765
      4.14589      0.00000      5.25867         0.000794      0.000000      0.000765
      2.60331      4.86960      1.70202        -0.000947     -0.000050      0.000719
      7.45291      1.56262      5.35032         0.000947     -0.000050     -0.000719
      2.60331      1.74435      1.70202        -0.000947      0.000050      0.000719
      7.45291     -1.56262      5.35032         0.000947      0.000050     -0.000719
      5.03946      0.00000      3.51749         0.000222      0.000000     -0.000094
      4.87266      3.30698      7.04849        -0.000289     -0.000000      0.000773
      5.18356      0.00000      0.00385         0.000289      0.000000     -0.000773
      5.01676      3.30698      3.53485        -0.000222     -0.000000      0.000094
     -0.15051      3.30698      3.52663         0.000000      0.000000      0.000000
     -0.00000      3.30698     -0.00000         0.000000      0.000000      0.000000
      2.43329      1.63344      5.21948         0.000377     -0.000464     -0.000910
      7.62293     -1.67353      1.83285        -0.000377     -0.000464      0.000910
      2.43329      4.98051      5.21948         0.000377      0.000464     -0.000910
      7.62293      1.67353      1.83285        -0.000377      0.000464      0.000910
      0.02254      0.00000      1.88194         0.000032      0.000000      0.001469
     10.03368      3.30698      5.17039        -0.000032     -0.000000     -0.001469
 -----------------------------------------------------------------------------------
    total drift:                                0.000041     -0.000000      0.000002
```

Strain 4 is ε₂ = 2%.

```
point 1
DAV:  25    -0.881877260357E+03   -0.91204E-06   -0.12520E-05 94830   0.151E-02
   1 F= -.88187726E+03 E0= -.88187726E+03  d E =0.000000E+00  mag=     0.0161
  in kB     -32.17322   -80.73380   -20.10909    -0.00000     0.00000     1.75235
  largest force 714.3 meV/Å
point 2
DAV:  12    -0.881937168771E+03    0.22736E-06   -0.10136E-05100725   0.163E-02
   1 F= -.88193717E+03 E0= -.88193717E+03  d E =0.000000E+00  mag=     0.1635
  in kB     -30.05949   -61.86749   -20.21213     0.00000     0.00000    -0.61534
  largest force 30.2 meV/Å
point 3
DAV:   6    -0.881937487945E+03    0.75779E-07   -0.16517E-05104520   0.190E-02
   1 F= -.88193749E+03 E0= -.88193749E+03  d E =0.000000E+00  mag=     0.1655
  in kB     -30.27334   -62.72488   -20.72864     0.00000     0.00000    -0.49105
  largest force 6.6 meV/Å
point 4
DAV:   6    -0.881937422475E+03   -0.12684E-05   -0.11642E-05 87690   0.135E-02
   1 F= -.88193742E+03 E0= -.88193742E+03  d E =0.000000E+00  mag=     0.1702
  in kB     -30.33879   -62.76069   -20.93121     0.00000     0.00000    -0.38012
  largest force 6.5 meV/Å
point 5
DAV:  14    -0.881937464233E+03    0.46566E-08   -0.48301E-08 49020   0.144E-03
   1 F= -.88193746E+03 E0= -.88193746E+03  d E =0.000000E+00  mag=     0.1726
  in kB     -30.28001   -62.59508   -20.80669     0.00000     0.00000    -0.39179
  largest force 6.5 meV/Å
point 6
DAV:  14    -0.881936649440E+03   -0.52547E-07   -0.23758E-07 48915   0.354E-03
   1 F= -.88193665E+03 E0= -.88193665E+03  d E =0.000000E+00  mag=     0.1761
  in kB     -30.22861   -61.68087   -20.01678     0.00000     0.00000    -0.86065
  largest force 36.8 meV/Å
point 7
DAV:  14    -0.881937495336E+03   -0.15687E-07   -0.22033E-07 48960   0.335E-03
   1 F= -.88193750E+03 E0= -.88193750E+03  d E =0.000000E+00  mag=     0.1728
  in kB     -30.26993   -62.47100   -20.69296     0.00000     0.00000    -0.47475
  largest force 1.6 meV/Å
point 8
DAV:  14    -0.881937495058E+03    0.16327E-07   -0.15857E-08 49005   0.852E-04
   1 F= -.88193750E+03 E0= -.88193750E+03  d E =0.000000E+00  mag=     0.1728
  in kB     -30.26350   -62.46604   -20.68917     0.00000     0.00000    -0.47299
  largest force 1.1 meV/Å
```

The last point's cell, positions and forces are:

```
  volume of cell :      502.88
      direct lattice vectors                 reciprocal lattice vectors
     0.000000000  6.746233600 -0.000000000     0.047310105  0.148230859  0.002060258
    -0.307155000 -0.000000000  7.053259800     0.000012347  0.000000000  0.141778953
    10.568606800 -3.373116800 -0.000920400     0.094620210  0.000000000  0.004120516

 POSITION                                       TOTAL-FORCE (eV/Angst)
 -----------------------------------------------------------------------------------
      4.11616      3.37312      5.25793         0.000168     -0.000000     -0.000207
      6.14530     -0.00000      1.79441        -0.000168      0.000000      0.000207
      3.94419      1.70930      3.15801        -0.000065      0.000249      0.000099
      6.13148     -1.66530      6.68856         0.000013     -0.000126      0.000271
      4.12997      5.03842      0.36378        -0.000013      0.000126     -0.000271
      6.31726      1.66382      3.89433         0.000065     -0.000249     -0.000099
      0.64439      3.37312      5.30584        -0.000822      0.000000      0.000519
      9.61706      0.00000      1.74650         0.000822     -0.000000     -0.000519
      6.31726     -1.66382      3.89433         0.000065      0.000249     -0.000099
      4.12997      1.70782      0.36378        -0.000013     -0.000126     -0.000271
      6.13148      1.66530      6.68856         0.000013      0.000126      0.000271
      3.94419      5.03694      3.15801        -0.000065     -0.000249      0.000099
      2.19140     -0.00000      1.30895        -0.000068      0.000000     -0.000903
      9.06661      1.44186      4.00676        -0.000180      0.000464      0.000175
      1.19484      1.93126      3.04558         0.000180     -0.000464     -0.000175
      8.07005      3.37312      5.74339         0.000068     -0.000000      0.000903
      8.28510      0.00000      6.29853         0.000401      0.000000      0.000705
      1.97635      3.37312      0.75381        -0.000401      0.000000     -0.000705
      0.00000      1.47592     -0.00000         0.000000     -0.001135      0.000000
      9.06661     -1.44186      4.00676        -0.000180     -0.000464      0.000175
      1.19484      4.81497      3.04558         0.000180      0.000464     -0.000175
      0.00000      5.27031     -0.00000         0.000000      0.001135     -0.000000
      6.04498      3.37312      1.79434         0.000201      0.000000     -0.000136
      4.21647     -0.00000      5.25800        -0.000201     -0.000000      0.000136
      2.66460      4.96288      1.69768        -0.000102     -0.000256     -0.000191
      7.59685      1.58976      5.35466         0.000102     -0.000256      0.000191
      2.66460      1.78336      1.69768        -0.000102      0.000256     -0.000191
      7.59685     -1.58976      5.35466         0.000102      0.000256      0.000191
      5.13859      0.00000      3.52125         0.000590     -0.000000     -0.000018
      4.97416      3.37312      7.05227        -0.000087      0.000000      0.000568
      5.28729     -0.00000      0.00007         0.000087     -0.000000     -0.000568
      5.12286      3.37312      3.53109        -0.000590     -0.000000      0.000018
     -0.15358      3.37312      3.52663         0.000000     -0.000000      0.000000
      0.00000      3.37312     -0.00000         0.000000     -0.000000      0.000000
      2.50617      1.68202      5.19594         0.000222     -0.000212     -0.000929
      7.75529     -1.69109      1.85640        -0.000222     -0.000212      0.000929
      2.50617      5.06421      5.19594         0.000222      0.000212     -0.000929
      7.75529      1.69109      1.85640        -0.000222      0.000212      0.000929
      0.05603     -0.00000      1.87935        -0.000093      0.000000     -0.001144
     10.20542      3.37312      5.17299         0.000093     -0.000000      0.001144
 -----------------------------------------------------------------------------------
    total drift:                               -0.000000     -0.000000     -0.000000
```

Strain 4 reversed is ε₂ = −2%.

```
point 1
DAV:  30    -0.881844745789E+03    0.16470E-05   -0.53810E-07 64500   0.460E-03
   1 F= -.88184475E+03 E0= -.88184475E+03  d E =0.000000E+00  mag=     0.2601
  in kB      28.52527    84.62627    13.16796     0.00000    -0.00000    -1.72823
  largest force 918.5 meV/Å
point 2
DAV:  13    -0.881918713655E+03   -0.74909E-06   -0.28549E-06 72675   0.111E-02
   1 F= -.88191871E+03 E0= -.88191871E+03  d E =0.000000E+00  mag=     0.1377
  in kB      25.76450    58.08368    12.70074     0.00000    -0.00000     1.10633
  largest force 80.4 meV/Å
point 3
DAV:  10    -0.881920491066E+03    0.18130E-05   -0.77985E-06 90495   0.191E-02
   1 F= -.88192049E+03 E0= -.88192049E+03  d E =0.000000E+00  mag=     0.0984
  in kB      25.92197    58.49643    14.14010     0.00000    -0.00000     1.05977
  largest force 28.5 meV/Å
point 4
DAV:   7    -0.881920689872E+03    0.53337E-06   -0.24030E-06 67515   0.879E-03
   1 F= -.88192069E+03 E0= -.88192069E+03  d E =0.000000E+00  mag=     0.0967
  in kB      25.87983    58.41282    13.84759     0.00000    -0.00000     1.05659
  largest force 2.9 meV/Å
point 5
DAV:  14    -0.881920690204E+03   -0.24149E-07   -0.47921E-08 48975   0.138E-03
   1 F= -.88192069E+03 E0= -.88192069E+03  d E =0.000000E+00  mag=     0.0947
  in kB      25.91451    58.44070    13.87305     0.00000    -0.00000     1.05606
  largest force 2.5 meV/Å
```

The last point's cell, positions and forces are:

```
  volume of cell :      483.16
      direct lattice vectors                 reciprocal lattice vectors
     0.000000000  6.481675400 -0.000000000     0.047310105  0.154281098  0.002060258
    -0.307155000  0.000000000  7.053259800     0.000012347  0.000000000  0.141778953
    10.568606800 -3.240837700 -0.000920400     0.094620210  0.000000000  0.004120516

 POSITION                                       TOTAL-FORCE (eV/Angst)
 -----------------------------------------------------------------------------------
      4.13475      3.24084      5.26126         0.000394      0.000000      0.000009
      6.12670     -0.00000      1.79108        -0.000394      0.000000     -0.000009
      3.91538      1.63354      3.15899         0.000172      0.000215      0.000462
      6.14647     -1.60025      6.68030         0.000543     -0.000308      0.000087
      4.11498      4.84109      0.37204        -0.000543      0.000308     -0.000087
      6.34607      1.60730      3.89335        -0.000172     -0.000215     -0.000462
      0.62893      3.24084      5.30853         0.000494      0.000000     -0.000393
      9.63253      0.00000      1.74381        -0.000494      0.000000      0.000393
      6.34607     -1.60730      3.89335        -0.000172      0.000215     -0.000462
      4.11498      1.64059      0.37204        -0.000543     -0.000308     -0.000087
      6.14647      1.60025      6.68030         0.000543      0.000308      0.000087
      3.91538      4.84813      3.15899         0.000172     -0.000215      0.000462
      2.15320     -0.00000      1.21968         0.000481     -0.000000      0.001941
      9.04393      1.40951      3.98992        -0.000758      0.000442     -0.000279
      1.21752      1.83133      3.06242         0.000758     -0.000442      0.000279
      8.10825      3.24084      5.83266        -0.000481      0.000000     -0.001941
      8.29949      0.00000      6.32440         0.000418     -0.000000      0.000661
      1.96196      3.24084      0.72794        -0.000418      0.000000     -0.000661
      0.00000      1.36389     -0.00000        -0.000000      0.000126     -0.000000
      9.04393     -1.40951      3.98992        -0.000758     -0.000442     -0.000279
      1.21752      4.65035      3.06242         0.000758      0.000442      0.000279
      0.00000      5.11778     -0.00000        -0.000000     -0.000126      0.000000
      6.01502      3.24084      1.79434        -0.001164      0.000000     -0.000186
      4.24643      0.00000      5.25800         0.001164     -0.000000      0.000186
      2.66019      4.77035      1.70381        -0.000060      0.000204      0.000416
      7.60126      1.52951      5.34853         0.000060      0.000204     -0.000416
      2.66019      1.71132      1.70381        -0.000060     -0.000204      0.000416
      7.60126     -1.52951      5.34853         0.000060     -0.000204     -0.000416
      5.14147     -0.00000      3.51785        -0.000227     -0.000000      0.000165
      4.97583      3.24084      7.04983         0.000575      0.000000     -0.000392
      5.28562      0.00000      0.00251        -0.000575      0.000000      0.000392
      5.11998      3.24084      3.53449         0.000227     -0.000000     -0.000165
     -0.15358      3.24084      3.52663        -0.000000      0.000000     -0.000000
      0.00000      3.24084     -0.00000        -0.000000      0.000000      0.000000
      2.48667      1.59879      5.21919        -0.000647      0.000895     -0.002258
      7.77479     -1.64205      1.83315         0.000647      0.000895      0.002258
      2.48667      4.88289      5.21919        -0.000647     -0.000895     -0.002258
      7.77479      1.64205      1.83315         0.000647     -0.000895      0.002258
      0.03824      0.00000      1.89842         0.001494     -0.000000      0.001337
     10.22322      3.24084      5.15392        -0.001494      0.000000     -0.001337
 -----------------------------------------------------------------------------------
    total drift:                                0.000013      0.000000      0.000001
```

### From the stresses to their changes

With a finite basis, VASP's normal stresses carry an offset, which its energies don't, and which falls as one over the volume. It can be read from any strain that changes the volume, provided that both its cells settled and stayed in the same state. Between the two signs, Simpson's rule gives the work per volume as (σ₊ + 4σ₀ + σ₋)·ε/3, and the excess of that over the rise in energy per volume, divided by the change in relative volume, is the offset.

| strain | work (MPa) | rise in energy (MPa) | change in relative volume | offset (GPa) |
| --- | --- | --- | --- | --- |
| 1 | 13.19 | -8.26 | 0.040 | 0.536 |
| 3 | 13.65 | -6.52 | 0.040 | 0.504 |
| 4 | 14.75 | -5.46 | 0.040 | 0.505 |

Their median, 0.505 GPa, times the unstrained volume over the cell's own, is taken off every normal stress from here on. The values span 0.032 GPa. That leaves the unstrained cell with a stress of -0.058 -0.053 -0.054 0.000 0.003 0.000 GPa.

Strain 1. Less the offset, the relaxed stress is 1.652 1.677 5.167 1.371 0.046 -0.217 GPa, and the opposite strain's -2.175 -1.820 -5.918 -1.428 -0.099 0.297. Half their difference is 1.913 1.749 5.542 1.399 0.072 -0.257 GPa. From the first points, with the atoms clamped, it is 2.538 1.703 7.469 2.177 0.017 -0.039 GPa. The atoms relaxed away from where the strain put them. Taking half the difference between the two signs, the root mean square and the largest shift of each element are, in mÅ: O 40.6 and 75.3; Ga 26.3 and 32.1; Ir 4.8 and 6.0; Pb 60.3 and 90.3.

Strain 2. Less the offset, the relaxed stress is -0.356 -0.011 -0.076 -0.323 1.532 2.284 GPa, and the opposite strain's -0.385 -0.223 -0.335 0.289 -1.647 -2.398. Half their difference is 0.015 0.106 0.129 -0.306 1.590 2.341 GPa. From the first points, with the atoms clamped, it is -0.095 -0.262 0.034 -0.047 3.043 4.027 GPa. The atoms relaxed away from where the strain put them. Taking half the difference between the two signs, the root mean square and the largest shift of each element are, in mÅ: O 29.9 and 54.1; Ga 24.9 and 27.0; Ir 3.8 and 6.0; Pb 42.0 and 52.1.

Strain 3. Less the offset, the relaxed stress is 4.862 2.581 1.698 0.000 0.019 0.000 GPa, and the opposite strain's -5.616 -3.060 -2.159 0.000 0.000 0.000. Half their difference is 5.239 2.821 1.929 0.000 0.009 0.000 GPa. From the first points, with the atoms clamped, it is 6.175 3.027 2.530 0.000 -0.063 0.000 GPa. The atoms relaxed away from where the strain put them. Taking half the difference between the two signs, the root mean square and the largest shift of each element are, in mÅ: O 15.0 and 23.8; Ga 8.1 and 8.1; Ir 2.3 and 3.2; Pb 22.0 and 27.1.

Strain 4. Less the offset, the relaxed stress is 2.531 5.751 1.574 0.000 0.047 0.000 GPa, and the opposite strain's -3.107 -6.360 -1.903 0.000 -0.106 0.000. Half their difference is 2.819 6.055 1.738 0.000 0.076 0.000 GPa. From the first points, with the atoms clamped, it is 3.045 8.278 1.674 0.000 -0.174 0.000 GPa. The atoms relaxed away from where the strain put them. Taking half the difference between the two signs, the root mean square and the largest shift of each element are, in mÅ: O 20.5 and 48.6; Ga 3.9 and 3.9; Ir 1.5 and 2.2; Pb 16.2 and 17.6.

### Checks

The energies give a second estimate of each strain's stiffness, ε·Cε/|ε|², which owes nothing to the stresses. It can be much noisier, since the number of plane waves changes in steps with the cell, and so is only a check against gross errors. The sag is the work done on a cell, by the trapezoid rule, less its rise in energy, as a mean over the two signs. It is near zero if the response is linear, and large if the atoms or electrons fell into another state.

| strain | stiffness from the stresses (GPa) | from the energies (GPa) | mean sag (meV/atom) | largest shift of an atom (mÅ) | largest stress that the fit misses (GPa) |
| --- | --- | --- | --- | --- | --- |
| 1 | 117.6 | 113.6 | 0.198 | 95.1 | 0.024 |
| 2 | 65.5 | 62.1 | 0.236 | 58.1 | 0.024 |
| 3 | 262.0 | 261.9 | 0.001 | 30.4 | 0.008 |
| 4 | 302.8 | 303.2 | -0.006 | 49.5 | 0.005 |

To test the strain's size, strain 2 was repeated at half of it.

For ε₅ = 1.5%, ε₆ = 1.5%, the points were:

```
point 1
DAV:  26    -0.882035499926E+03    0.14724E-05   -0.84051E-06 81525   0.126E-02
   1 F= -.88203550E+03 E0= -.88203550E+03  d E =0.000000E+00  mag=     0.0467
  in kB      -2.73935    -2.30367    -3.78254   -19.66054     0.38030   -15.20125
  largest force 410.1 meV/Å
point 2
DAV:  13    -0.882075281518E+03    0.17732E-05   -0.15796E-06 61680   0.901E-03
   1 F= -.88207528E+03 E0= -.88207528E+03  d E =0.000000E+00  mag=    -0.0216
  in kB      -3.36981    -4.81795    -4.79105   -10.60781     1.59779    -8.15035
  largest force 69.1 meV/Å
point 3
DAV:  10    -0.882078131257E+03   -0.39762E-06   -0.14487E-05109515   0.138E-02
   1 F= -.88207813E+03 E0= -.88207813E+03  d E =0.000000E+00  mag=    -0.0683
  in kB      -3.32032    -4.98571    -4.90532   -10.51408     1.54932    -7.39881
  largest force 35.4 meV/Å
point 4
DAV:   9    -0.882078966132E+03   -0.47185E-06   -0.11033E-05102735   0.124E-02
   1 F= -.88207897E+03 E0= -.88207897E+03  d E =0.000000E+00  mag=    -0.0911
  in kB      -3.23823    -5.06232    -4.86667   -10.77874     1.05633    -7.53566
  largest force 18.1 meV/Å
point 5
DAV:  14    -0.882079047283E+03   -0.35696E-07   -0.67650E-08 48990   0.167E-03
   1 F= -.88207905E+03 E0= -.88207905E+03  d E =0.000000E+00  mag=    -0.0907
  in kB      -3.15721    -5.00978    -4.71634   -10.87149     1.03723    -7.73423
  largest force 3.9 meV/Å
point 6
DAV:  14    -0.882079066627E+03   -0.20540E-07   -0.50970E-08 49020   0.161E-03
   1 F= -.88207907E+03 E0= -.88207907E+03  d E =0.000000E+00  mag=    -0.0903
  in kB      -3.10643    -4.98371    -4.65267   -10.91138     1.00627    -7.78914
  largest force 5.4 meV/Å
point 7
DAV:  31    -0.882079076230E+03   -0.20511E-07   -0.31691E-07 64500   0.327E-03
   1 F= -.88207908E+03 E0= -.88207908E+03  d E =0.000000E+00  mag=    -0.0907
  in kB      -3.14362    -5.00548    -4.70668   -10.86963     1.03943    -7.73454
  largest force 4.2 meV/Å
point 8
DAV:  14    -0.882079077616E+03   -0.18816E-06   -0.74179E-08 56610   0.170E-03
   1 F= -.88207908E+03 E0= -.88207908E+03  d E =0.000000E+00  mag=    -0.0899
  in kB      -3.13127    -4.98973    -4.69805   -10.87951     1.01331    -7.73459
  largest force 2.7 meV/Å
point 9
DAV:  14    -0.882079073754E+03    0.38162E-07   -0.22280E-08 49020   0.937E-04
   1 F= -.88207907E+03 E0= -.88207907E+03  d E =0.000000E+00  mag=    -0.0899
  in kB      -3.12835    -4.98802    -4.69534   -10.88013     1.01304    -7.73449
  largest force 2.2 meV/Å
```

For ε₅ = −1.5%, ε₆ = −1.5%, the points were:

```
point 1
DAV:  29    -0.882035269915E+03   -0.19799E-05   -0.12422E-06 64680   0.690E-03
   1 F= -.88203527E+03 E0= -.88203527E+03  d E =0.000000E+00  mag=     0.0976
  in kB      -3.64638    -4.91295    -3.50870    19.78815    -0.02270    15.18317
  largest force 399.8 meV/Å
point 2
DAV:  11    -0.882073029343E+03    0.10619E-06   -0.29221E-06 71970   0.101E-02
   1 F= -.88207303E+03 E0= -.88207303E+03  d E =0.000000E+00  mag=     0.0429
  in kB      -3.24580    -3.66228    -3.32754    10.66681    -1.58498     8.35005
  largest force 41.1 meV/Å
point 3
DAV:  11    -0.882073526541E+03   -0.92434E-06   -0.79346E-06 96780   0.130E-02
   1 F= -.88207353E+03 E0= -.88207353E+03  d E =0.000000E+00  mag=    -0.0508
  in kB      -3.06253    -3.56305    -3.68581    10.93764    -1.57096     7.12090
  largest force 64.2 meV/Å
point 4
DAV:  10    -0.882076906692E+03    0.70834E-06   -0.93301E-06101220   0.993E-03
   1 F= -.88207691E+03 E0= -.88207691E+03  d E =0.000000E+00  mag=    -0.0397
  in kB      -3.03497    -3.76729    -3.67879    11.11751    -1.15413     7.87779
  largest force 22.6 meV/Å
point 5
DAV:  14    -0.882077066587E+03   -0.38395E-07   -0.14388E-07 49020   0.228E-03
   1 F= -.88207707E+03 E0= -.88207707E+03  d E =0.000000E+00  mag=    -0.0458
  in kB      -2.96545    -3.88576    -3.57763    11.06940    -1.02241     7.97700
  largest force 4.9 meV/Å
point 6
DAV:  14    -0.882077099053E+03   -0.69340E-08   -0.61314E-08 49020   0.163E-03
   1 F= -.88207710E+03 E0= -.88207710E+03  d E =0.000000E+00  mag=    -0.0502
  in kB      -2.92259    -3.88436    -3.52484    11.07361    -1.01739     8.01906
  largest force 1.6 meV/Å
point 7
DAV:  32    -0.882077138296E+03   -0.12235E-05   -0.39202E-07 64245   0.419E-03
   1 F= -.88207714E+03 E0= -.88207714E+03  d E =0.000000E+00  mag=    -0.0503
  in kB      -2.91272    -3.87966    -3.52182    11.07267    -1.02015     8.01774
  largest force 1.5 meV/Å
point 8
DAV:  14    -0.882077125946E+03    0.94380E-06   -0.12001E-07 56760   0.215E-03
   1 F= -.88207713E+03 E0= -.88207713E+03  d E =0.000000E+00  mag=    -0.0503
  in kB      -2.92012    -3.88293    -3.52394    11.07321    -1.01878     8.01849
  largest force 1.5 meV/Å
```

Less the offset, the relaxed stress is -0.193 -0.007 -0.036 -0.101 0.773 1.088 GPa, and the opposite strain's -0.213 -0.117 -0.153 0.102 -0.802 -1.107. Half their difference is 0.010 0.055 0.059 -0.102 0.788 1.098 GPa. Doubled, that is 0.021 0.111 0.117 -0.203 1.575 2.195 GPa, against the whole strain's 0.015 0.106 0.129 -0.306 1.590 2.341. The difference has a part of 0.0004 GPa that is common to the three normal stresses, and at most 0.1456 GPa besides. The first is read as noise in the pressure, which any strain would have, and over a normal strain of 2% it is 0.02 GPa in a constant. The second holds noise as well as any curvature, and over the whole strain's smallest component, 3%, it is 4.85 GPa.

### The tensor

A least-squares fit of a tensor with the crystal's symmetry to all these stresses has 7 to spare. It leaves at most 1.22 GPa unexplained in a constant, and a standard deviation of 0.64 GPa. With the atoms relaxed it is, in GPa:

```
   262.0    141.0     96.0      0.0      0.5      0.0
   141.0    302.8     87.2      0.0      3.6      0.0
    96.0     87.2    277.1      0.0      4.1      0.0
     0.0      0.0      0.0     46.6      0.0     -9.4
     0.5      3.6      4.1      0.0     53.0      0.0
     0.0      0.0      0.0     -9.4      0.0     78.0
```

With the atoms clamped it is:

```
   308.8    151.8    126.7      0.0     -3.2      0.0
   151.8    413.9     84.4      0.0     -8.7      0.0
   126.7     84.4    373.4      0.0      1.0      0.0
     0.0      0.0      0.0     72.6      0.0     -1.4
    -3.2     -8.7      1.0      0.0    101.4      0.0
     0.0      0.0      0.0     -1.4      0.0    134.2
```

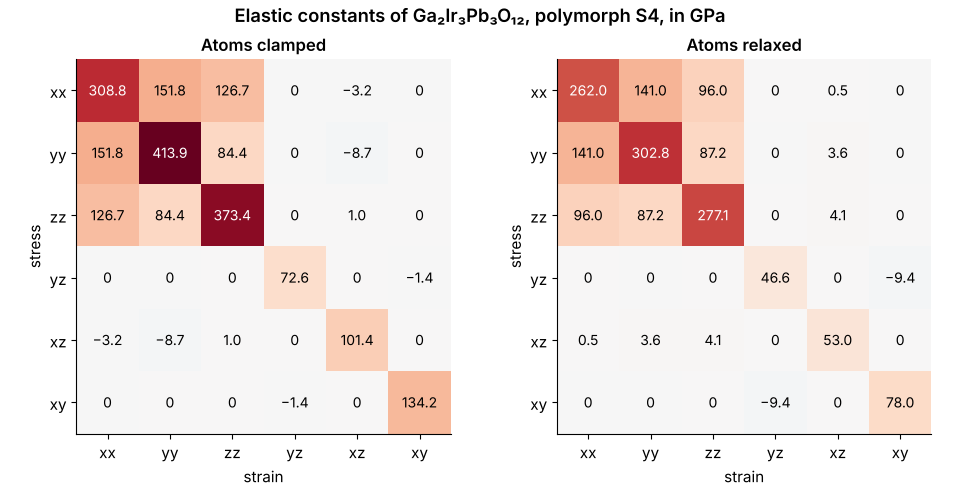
The elastic constants of polymorph S4 in GPa, with the atoms carried along by the strain (left) and after they relax (right). The atoms' own relaxation lowers the six diagonal constants by 15 to 48%.

The error bar of a constant is taken as the root of the summed squares of the fit's scatter and the change with the size of the strain, which is √(0.64² + 4.85²) = 4.90 GPa. A constant with an index of 1, 2 or 3 also has the noise in the pressure, which makes √(4.90² + 0.02²) = 4.90 GPa. It covers those alone, as far as the runs here test them. It leaves out the k-mesh, which wasn't tested, the cutoff, the Fourier grids, the limit on forces, the stress left in the unstrained cell, the functional's error and the effect of temperature.

A crystal is mechanically stable if every strain costs energy, which needs all six eigenvalues to be positive in Kelvin's form, where each shear's row and column is multiplied by √2. They are 88.1, 105.4, 137.4, 161.2, 205.3 and 499.7 GPa. It is mechanically stable, since the tensor's least eigenvalue is 88.1 GPa, for a strain in the proportions ε₄ = 1, ε₆ = 0.28. This tests uniform strains only. The atoms relax within each strained cell's own size and symmetry, so an unstable vibration need not show.

A strain moves atoms by up to 0.10 Å, and one pair of cells lies 0.24 meV per atom below what a linear response would give, so the softer constants may depend on the strain's size.

### A polycrystal's moduli

The compliance is the tensor's inverse. In 1/TPa it is:

```
    5.43    -2.19    -1.20     0.00     0.19     0.00
   -2.19     4.51    -0.66     0.00    -0.24     0.00
   -1.20    -0.66     4.23     0.00    -0.27     0.00
    0.00     0.00     0.00    21.97     0.00     2.64
    0.19    -0.24    -0.27     0.00    18.91     0.00
    0.00     0.00     0.00     2.64     0.00    13.13
```

Voigt's bound gives every grain the same strain. With A = C₁₁ + C₂₂ + C₃₃ = 841.9, B = C₁₂ + C₁₃ + C₂₃ = 324.2 and D = C₄₄ + C₅₅ + C₆₆ = 177.7 GPa, the bulk modulus is (A + 2B)/9 = 165.6 GPa and the shear modulus (A − B + 3D)/15 = 70.0 GPa. Reuss's bound gives every grain the same stress. The same sums of the compliance are A′ = 14.18, B′ = -4.04 and D′ = 54.01 per TPa, so the bulk modulus is 1/(A′ + 2B′) = 164.1 GPa and the shear modulus 15/(4A′ − 4B′ + 3D′) = 63.8 GPa.

Hill's means of the two bounds are K = 164.8 GPa and G = 66.9 GPa. Young's modulus is then 9KG/(3K + G) = 176.9 GPa, and Poisson's ratio (3K − 2G)/(6K + 2G) = 0.321. The universal index of anisotropy comes from the ratios of the bounds, as 5 × 70.041/63.846 + 165.587/164.076 − 6 = 0.49, where an isotropic solid has 0.

Pugh's ratio K/G is 2.46. The larger it is, the more easily the crystal shears for its resistance to compression.

### How it depends on direction

Written with four indices, C_ijkl is the entry of Voigt's matrix, and S_ijkl is that of the compliance above, halved for each of its two pairs of indices that is a shear. Along a unit vector n, Young's modulus is 1/(S_ijkl n_i n_j n_k n_l), and the linear compressibility, by which a pressure shortens that direction, is S_ijkk n_i n_j. The shear modulus and Poisson's ratio also depend on a second direction at right angles, so the table has their ranges. The squares of the three sound speeds are the eigenvalues of C_ijkl n_j n_l over the density. The directions are those of the conventional cell.

| direction | Young's modulus (GPa) | linear compressibility (1/TPa) | shear modulus (GPa) | Poisson's ratio | sound speeds (km/s) |
| --- | --- | --- | --- | --- | --- |
| [1 0 0] | 184.0 | 2.05 | 52.9 to 76.1 | 0.22 to 0.40 | 2.27, 2.75, 5.04 |
| [0 1 0] | 221.5 | 1.67 | 44.1 to 80.6 | 0.14 to 0.49 | 2.07, 2.80, 5.42 |
| [0 0 1] | 234.0 | 2.39 | 46.0 to 53.3 | 0.15 to 0.29 | 2.15, 2.27, 5.18 |
| [1 1 0] | 190.3 | 2.01 | 52.1 to 74.1 | 0.20 to 0.42 | 2.25, 2.70, 5.10 |
| [1 0 1] | 165.8 | 1.99 | 62.8 to 63.9 | 0.32 to 0.35 | 2.54, 2.59, 4.95 |
| [1 0 −1] | 171.5 | 2.17 | 59.0 to 80.5 | 0.29 to 0.34 | 2.45, 2.80, 4.94 |
| [0 1 1] | 137.3 | 2.05 | 61.4 to 99.0 | 0.20 to 0.52 | 2.50, 3.13, 4.78 |
| [1 1 1] | 167.4 | 1.96 | 59.7 to 67.3 | 0.26 to 0.42 | 2.47, 2.63, 5.00 |
| [1 1 −1] | 178.8 | 2.13 | 57.5 to 77.1 | 0.28 to 0.34 | 2.42, 2.74, 5.02 |

Over all directions, given as Cartesian unit vectors, Young's modulus runs from 132.1 GPa along (-0.26, 0.69, -0.67) to 236.6 GPa along (0.03, 0.00, 1.00), and the linear compressibility runs from 1.67 per TPa along (0.00, 1.00, 0.00) to 2.44 per TPa along (-0.37, 0.00, 0.93). The shear modulus runs from 44.1 to 99.4 GPa, and Poisson's ratio from 0.12 to 0.53.

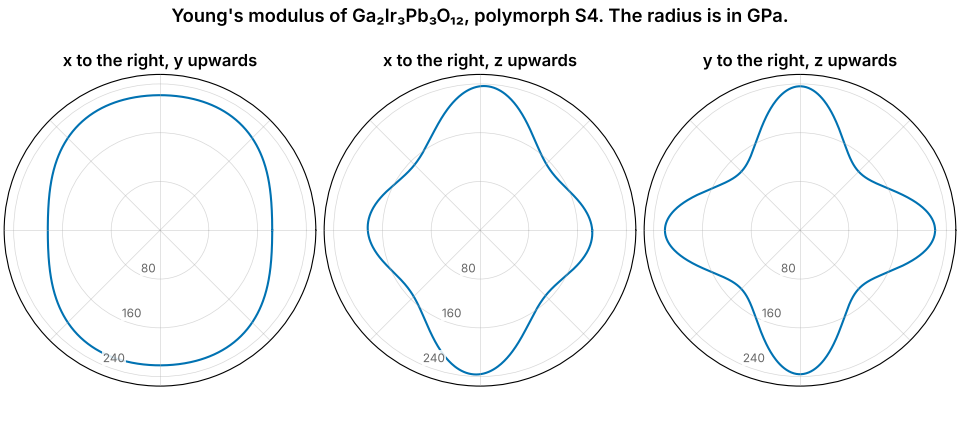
Young's modulus of polymorph S4 along each direction in the three Cartesian planes. An isotropic solid would give three equal circles. Over all directions, in these planes or not, it runs from 132.1 to 236.6 GPa.

### Sound and the Debye temperature

With the standard atomic masses, the cell's 3059.37 u in 493.02 Å³ make a density ρ of 10.304 g/cm³. In a polycrystal the longitudinal speed is √((K + 4G/3)/ρ) = 4.966 km/s and the transverse √(G/ρ) = 2.549 km/s. With these as v_l and v_t, Debye's mean speed is v = [(2/v_t³ + 1/v_l³)/3]^(−1/3) = 2.855 km/s. Averaging the single crystal's own 1/v³ over directions gives 2.833 km/s instead. With 40 atoms in the cell, Debye's wave number is k_D = (6π² N/V)^(1/3) = 1.6874 per Å, and the Debye temperature is ħ k_D v/k_B = 368 K. It governs the lattice's heat capacity at low temperatures, and ignores the optical branches.

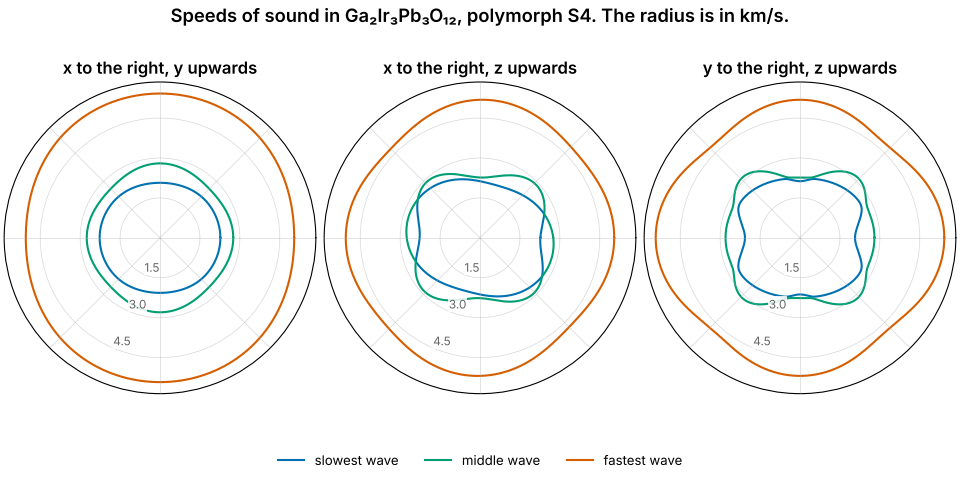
The phase speeds of the three sound waves of polymorph S4 along each direction in the three Cartesian planes. In these planes the slowest falls to 2.07 km/s, and the fastest reaches 5.42 km/s.

For error bars, the working above was repeated on 1,000 tensors. In each, every independent constant was shifted by a Gaussian draw with a standard deviation of 4.90 GPa. The noise in the pressure, 0.02 GPa, was drawn once for all the constants whose indices are both at most 3, and separately for each that has one such index. Half the range that holds the middle 68% of the results gives K = 164.8 ± 2.1 GPa, G = 66.9 ± 2.2 GPa, a Young's modulus of 176.9 ± 5.3 GPa, a Poisson's ratio of 0.321 ± 0.006, a longitudinal speed of 4.97 ± 0.03 km/s, a transverse speed of 2.55 ± 0.04 km/s and a Debye temperature of 368 ± 6 K. These leave out the uncertainty of Hill's mean itself, which the bounds put within ±0.8 GPa for K and ±3.1 GPa for G.

### Films

A film that is held to a substrate has an equal strain e in its plane and no stress on its faces. Its energy per volume is M e², where M is the plane's biaxial modulus, and its strain along the normal is proportional to e. The tensor gives these for the low-index planes:

| plane | biaxial modulus (GPa) | normal strain over e | energy at a misfit of 2% (meV/atom) |
| --- | --- | --- | --- |
| (1 0 0) | 267.4 | -0.91 | 8.2 |
| (0 1 0) | 279.6 | -0.75 | 8.6 |
| (0 0 1) | 362.8 | -0.66 | 11.2 |
| (1 1 0) | 280.8 | -0.76 | 8.6 |
| (1 0 1) | 318.0 | -0.79 | 9.8 |
| (1 0 −1) | 323.5 | -0.83 | 10.0 |
| (0 1 1) | 217.9 | -1.11 | 6.7 |
| (1 1 1) | 210.3 | -1.13 | 6.5 |
| (1 1 −1) | 233.2 | -1.06 | 7.2 |

### How far to trust it

These are the constants of a perfect crystal at 0 K without vibrations. Warming usually softens a crystal, and pores soften a polycrystal much more. No error bar here covers the functional's own error.

Further known sources of error: the size of the finite steps or strains.

## Compression and biaxial strain of Ga2Ir3Pb3O12, polymorph S4

The elastic constants hold for small strains. These calculations go further, to see how the crystal stiffens under pressure, which of its bonds give way, and what it would cost to hold it to a substrate.

### The set-up

The settings and the unstrained structure are those of the elastic constants: VASP with plane waves up to 600 eV and r²SCAN+rVV10, in a cell of 40 atoms with a 7×6×4 k-mesh. In this calculation the cell at rest has no gap, so every cell's levels are filled by linear tetrahedra, whether or not its distortion opens one. There is no spin–orbit coupling. The spins are parallel, since no other order had been established for this structure in a cell of this size. Normal stresses first have the finite basis's offset taken off, which the strained cells put at 0.505 GPa, with tension positive, times the unstrained volume over the cell's own. The unstrained cell keeps a stress of -0.058 -0.053 -0.054 0.000 0.003 0.000 GPa, with tension positive and in the order xx, yy, zz, yz, xz, xy. All pressures, stresses and energies here are counted from the unstrained cell's. A relaxation starts from a guess in the open learned potential PET-OMat, as far as that stays near the start, and DFT takes it to forces under 10 meV/Å, or 20 after eight points. One that doesn't get there may end by repeating its best geometry. For each point the listings have VASP's last cycle, its energy in eV and its stress, and then the largest force. The stress is in kbar, in the order xx, yy, zz, xy, yz, zx, and is positive in compression, so a tenth of the mean of the first three is a pressure in GPa. The unstrained cell's last point was:

```
DAV:  14    -0.882115664688E+03    0.17813E-06   -0.10762E-07 56760   0.211E-03
   1 F= -.88211566E+03 E0= -.88211566E+03  d E =0.000000E+00  mag=     0.1427
  in kB      -4.47593    -4.52498    -4.51249     0.00000    -0.00000    -0.02592
```

### Under pressure

At each pressure the cell and the atoms relax to the least enthalpy, E + PV. The cell keeps its atoms and whatever symmetry it has, so a transition that needs a larger or less symmetric one would not show. Space groups are those found within 0.01 Å.

At a target of 2.00 GPa the points were:

```
point 1
DAV:  29    -0.882079438492E+03   -0.19475E-05   -0.94909E-07 64500   0.624E-03
   1 F= -.88207944E+03 E0= -.88207944E+03  d E =0.000000E+00  mag=     0.1685
  in kB      15.08115    14.70599    15.27879     0.00000    -0.00000    -0.13216
  largest force 14.9 meV/Å
point 2
DAV:   6    -0.882078163106E+03   -0.12170E-05   -0.59216E-06 76155   0.186E-02
   1 F= -.88207816E+03 E0= -.88207816E+03  d E =0.000000E+00  mag=     0.1689
  in kB      15.73342    15.63272    15.78071     0.00000    -0.00000    -0.16297
  largest force 2.5 meV/Å
```

The last point's cell, positions and forces are:

```
  volume of cell :      487.23
      direct lattice vectors                 reciprocal lattice vectors
    -0.000000016  6.592423983 -0.000000001     0.047493391  0.151689273  0.002056205
    -0.303935255 -0.000000000  7.020174958    -0.000028764  0.000000000  0.142445347
    10.527688472 -3.296211966  0.002125875     0.094986783  0.000000000  0.004112409

 POSITION                                       TOTAL-FORCE (eV/Angst)
 -----------------------------------------------------------------------------------
      4.09704      3.29621      5.23618        -0.002177     -0.000000      0.000828
      6.12672      0.00000      1.78612         0.002177      0.000000     -0.000828
      3.91396      1.66280      3.14659         0.001781     -0.000885      0.000001
      6.11724     -1.62869      6.65428        -0.001338     -0.000518      0.000557
      4.10651      4.92490      0.36802         0.001338      0.000518     -0.000557
      6.30979      1.63341      3.87571        -0.001781      0.000885     -0.000001
      0.64487      3.29621      5.28374         0.001093      0.000000     -0.000773
      9.57888      0.00000      1.73856        -0.001093     -0.000000      0.000773
      6.30979     -1.63341      3.87571        -0.001781     -0.000885     -0.000001
      4.10651      1.66752      0.36802         0.001338     -0.000518     -0.000557
      6.11724      1.62869      6.65428        -0.001338      0.000518      0.000557
      3.91396      4.92962      3.14659         0.001781      0.000885      0.000001
      2.16220      0.00000      1.24563         0.000865      0.000000      0.001050
      9.02232      1.42502      3.98129        -0.000043     -0.000836     -0.000520
      1.20143      1.87120      3.04101         0.000043      0.000836      0.000520
      8.06155      3.29621      5.77667        -0.000865     -0.000000     -0.001050
      8.26021      0.00000      6.28814         0.001013      0.000000      0.000021
      1.96355      3.29621      0.73416        -0.001013     -0.000000     -0.000021
     -0.00000      1.40907     -0.00000        -0.000000      0.000729     -0.000000
      9.02232     -1.42502      3.98129        -0.000043      0.000836     -0.000520
      1.20143      4.72123      3.04101         0.000043     -0.000836      0.000520
     -0.00000      5.18335     -0.00000         0.000000     -0.000729      0.000000
      6.01125      3.29621      1.78749        -0.001273     -0.000000     -0.000010
      4.21250      0.00000      5.23481         0.001273      0.000000      0.000010
      2.65064      4.85194      1.69318        -0.000707      0.000337      0.000094
      7.57311      1.55573      5.32912         0.000707      0.000337     -0.000094
      2.65064      1.74048      1.69318        -0.000707     -0.000337      0.000094
      7.57311     -1.55573      5.32912         0.000707     -0.000337     -0.000094
      5.12288      0.00000      3.50336        -0.002266     -0.000000      0.000232
      4.95681      3.29621      7.01765         0.001296      0.000000     -0.000819
      5.26694      0.00000      0.00465        -0.001296     -0.000000      0.000819
      5.10087      3.29621      3.51894         0.002266      0.000000     -0.000232
     -0.15197      3.29621      3.51009         0.000000      0.000000     -0.000000
     -0.00000      3.29621     -0.00000         0.000000      0.000000     -0.000000
      2.47846      1.62961      5.19234        -0.000328      0.002431      0.000132
      7.74529     -1.66660      1.82996         0.000328      0.002431     -0.000132
      2.47846      4.96281      5.19234        -0.000328     -0.002431      0.000132
      7.74529      1.66660      1.82996         0.000328     -0.002431     -0.000132
      0.04140      0.00000      1.88187        -0.000421     -0.000000     -0.001024
     10.18236      3.29621      5.14043         0.000421      0.000000      0.001024
 -----------------------------------------------------------------------------------
    total drift:                               -0.000000      0.000000      0.000000
```

At a target of 5.00 GPa the points were:

```
point 1
DAV:  30    -0.881907891630E+03    0.15665E-05   -0.48666E-07 64500   0.401E-03
   1 F= -.88190789E+03 E0= -.88190789E+03  d E =0.000000E+00  mag=     0.2155
  in kB      44.40699    43.69436    45.10941     0.00000     0.00000    -0.37682
  largest force 41.8 meV/Å
point 2
DAV:   9    -0.881901510031E+03   -0.27470E-06   -0.33711E-06 59250   0.124E-02
   1 F= -.88190151E+03 E0= -.88190151E+03  d E =0.000000E+00  mag=     0.2174
  in kB      45.16721    45.18550    45.22095     0.00000     0.00000    -0.01402
  largest force 5.0 meV/Å
```

The last point's cell, positions and forces are:

```
  volume of cell :      479.17
      direct lattice vectors                 reciprocal lattice vectors
     0.000000000  6.562053670  0.000000000     0.047745659  0.152391317  0.002051668
    -0.299633477  0.000000000  6.972960936    -0.000084141  0.000000000  0.143407485
    10.471892233 -3.281026835  0.006144146     0.095491318 -0.000000000  0.004103335

 POSITION                                       TOTAL-FORCE (eV/Angst)
 -----------------------------------------------------------------------------------
      4.05828      3.28103      5.20271        -0.004445     -0.000000     -0.001418
      6.11398      0.00000      1.77640         0.004445      0.000000      0.001418
      3.89007      1.65116      3.13017         0.001927     -0.000969      0.000201
      6.08872     -1.62227      6.61062        -0.000526     -0.000581     -0.000733
      4.08354      4.90330      0.36848         0.000526      0.000581      0.000733
      6.28219      1.62987      3.84893        -0.001927      0.000969     -0.000201
      0.65496      3.28103      5.24989         0.003083      0.000000      0.001921
      9.51730      0.00000      1.72922        -0.003083      0.000000     -0.001921
      6.28219     -1.62987      3.84893        -0.001927     -0.000969     -0.000201
      4.08354      1.65875      0.36848         0.000526     -0.000581      0.000733
      6.08872      1.62227      6.61062        -0.000526      0.000581     -0.000733
      3.89007      4.91090      3.13017         0.001927      0.000969      0.000201
      2.14736      0.00000      1.21776        -0.001213      0.000000     -0.002481
      8.97678      1.42382      3.95670        -0.000322      0.002768      0.000005
      1.19548      1.85721      3.02240         0.000322     -0.002768     -0.000005
      8.02490      3.28103      5.76134         0.001213      0.000000      0.002481
      8.21643      0.00000      6.25579         0.000126      0.000000      0.000633
      1.95582      3.28103      0.72331        -0.000126      0.000000     -0.000633
      0.00000      1.39536      0.00000         0.000000     -0.002299     -0.000000
      8.97678     -1.42382      3.95670        -0.000322     -0.002768      0.000005
      1.19548      4.70485      3.02240         0.000322      0.002768     -0.000005
      0.00000      5.16669      0.00000         0.000000      0.002299     -0.000000
      5.98571      3.28103      1.77747        -0.000829      0.000000      0.001035
      4.18654     -0.00000      5.20163         0.000829      0.000000     -0.001035
      2.63427      4.83120      1.68239        -0.002245     -0.000183      0.000304
      7.53799      1.55017      5.29672         0.002245     -0.000183     -0.000304
      2.63427      1.73086      1.68239        -0.002245      0.000183      0.000304
      7.53799     -1.55017      5.29672         0.002245      0.000183     -0.000304
      5.09976     -0.00000      3.48021        -0.001433     -0.000000     -0.003705
      4.93213      3.28103      6.96973         0.003272      0.000000     -0.003733
      5.24013      0.00000      0.00938        -0.003272     -0.000000      0.003733
      5.07250      3.28103      3.49889         0.001433     -0.000000      0.003705
     -0.14982      3.28103      3.48648         0.000000      0.000000      0.000000
      0.00000      3.28103      0.00000         0.000000      0.000000      0.000000
      2.45438      1.61534      5.17150        -0.000617      0.000817     -0.000668
      7.71788     -1.66569      1.80760         0.000617      0.000817      0.000668
      2.45438      4.94672      5.17150        -0.000617     -0.000817     -0.000668
      7.71788      1.66569      1.80760         0.000617     -0.000817      0.000668
      0.03471      0.00000      1.87325         0.000428     -0.000000     -0.001184
     10.13754      3.28103      5.10585        -0.000428     -0.000000      0.001184
 -----------------------------------------------------------------------------------
    total drift:                               -0.000000     -0.000000      0.000000
```

At a target of 10.00 GPa the points were:

```
point 1
DAV:  34    -0.881363173497E+03    0.18943E-05   -0.63084E-07 63300   0.479E-03
   1 F= -.88136317E+03 E0= -.88136317E+03  d E =0.000000E+00  mag=     0.3635
  in kB      92.77908    91.96397    95.24444     0.00000    -0.00000    -0.74410
  largest force 101.4 meV/Å
point 2
DAV:  10    -0.881339501252E+03    0.98562E-06   -0.27007E-06 63165   0.979E-03
   1 F= -.88133950E+03 E0= -.88133950E+03  d E =0.000000E+00  mag=     0.3832
  in kB      94.66046    94.78100    94.91437    -0.00000    -0.00000    -0.01003
  largest force 16.5 meV/Å
point 3
DAV:   9    -0.881327442204E+03   -0.14435E-05   -0.22212E-06 56550   0.105E-02
   1 F= -.88132744E+03 E0= -.88132744E+03  d E =0.000000E+00  mag=     0.3909
  in kB      95.70984    95.89086    95.64906    -0.00000    -0.00000    -0.07140
  largest force 3.2 meV/Å
point 4
DAV:   8    -0.881332545658E+03    0.15924E-05   -0.15771E-06 49995   0.927E-03
   1 F= -.88133255E+03 E0= -.88133255E+03  d E =0.000000E+00  mag=     0.3927
  in kB      95.44133    95.45537    95.38385    -0.00000    -0.00000    -0.08770
  largest force 2.0 meV/Å
```

The last point's cell, positions and forces are:

```
  volume of cell :      467.02
      direct lattice vectors                 reciprocal lattice vectors
    -0.000000016  6.518680199 -0.000000001     0.048141699  0.153405286  0.002056077
    -0.294607898 -0.000000000  6.898051226    -0.000138276  0.000000000  0.144962574
    10.385583341 -3.259340075  0.009906555     0.096283399  0.000000000  0.004112154

 POSITION                                       TOTAL-FORCE (eV/Angst)
 -----------------------------------------------------------------------------------
      3.98972      3.25934      5.14735         0.001962      0.000000      0.000408
      6.10126      0.00000      1.76061        -0.001962     -0.000000     -0.000408
      3.85354      1.63322      3.10237        -0.000918      0.000428     -0.001051
      6.04201     -1.61353      6.54065         0.001242      0.000339      0.000746
      4.04897      4.87287      0.36731        -0.001242     -0.000339     -0.000746
      6.23743      1.62612      3.80559         0.000918     -0.000428      0.001051
      0.67214      3.25934      5.19584        -0.001366     -0.000000     -0.001087
      9.41883      0.00000      1.71212         0.001366      0.000000      0.001087
      6.23743     -1.62612      3.80559         0.000918      0.000428      0.001051
      4.04897      1.64581      0.36731        -0.001242      0.000339     -0.000746
      6.04201      1.61353      6.54065         0.001242     -0.000339      0.000746
      3.85354      4.88546      3.10237        -0.000918     -0.000428     -0.001051
      2.12524      0.00000      1.17392        -0.000181     -0.000000      0.000971
      8.90518      1.42181      3.91576        -0.001003     -0.000041      0.000989
      1.18580      1.83753      2.99219         0.001003      0.000041     -0.000989
      7.96573      3.25934      5.73404         0.000181      0.000000     -0.000971
      8.14612      0.00000      6.20154        -0.000046     -0.000000     -0.000702
      1.94486      3.25934      0.70642         0.000046      0.000000      0.000702
     -0.00000      1.37555     -0.00000        -0.000000      0.000180     -0.000000
      8.90518     -1.42181      3.91576        -0.001003      0.000041      0.000989
      1.18580      4.68115      2.99219         0.001003     -0.000041     -0.000989
     -0.00000      5.14313     -0.00000         0.000000     -0.000180      0.000000
      5.94507      3.25934      1.75995         0.000817      0.000000     -0.000750
      4.14591      0.00000      5.14801        -0.000817     -0.000000      0.000750
      2.60903      4.80166      1.66317        -0.000325     -0.000417      0.001129
      7.48194      1.54232      5.24479         0.000325     -0.000417     -0.001129
      2.60903      1.71702      1.66317        -0.000325      0.000417      0.001129
      7.48194     -1.54232      5.24479         0.000325      0.000417     -0.001129
      5.06394      0.00000      3.44100         0.000420      0.000000     -0.000624
      4.89173      3.25934      6.89066        -0.001000     -0.000000      0.000025
      5.19925      0.00000      0.01730         0.001000      0.000000     -0.000025
      5.02703      3.25934      3.46695        -0.000420     -0.000000      0.000624
     -0.14730      3.25934      3.44903        -0.000000      0.000000     -0.000000
     -0.00000      3.25934     -0.00000        -0.000000      0.000000      0.000000
      2.41726      1.59305      5.13427        -0.000285     -0.000405      0.000452
      7.67371     -1.66629      1.77368         0.000285     -0.000405     -0.000452
      2.41726      4.92563      5.13427        -0.000285      0.000405      0.000452
      7.67371      1.66629      1.77368         0.000285      0.000405     -0.000452
      0.02560      0.00000      1.85925        -0.000675     -0.000000      0.000526
     10.06537      3.25934      5.04871         0.000675      0.000000     -0.000526
 -----------------------------------------------------------------------------------
    total drift:                                0.000000      0.000000     -0.000000
```

Together, the points are:

| pressure (GPa) | volume (Å³/atom) | energy (meV/atom) | a, b, c (Å) | space group | cell's moment (μB) | largest atom's moment (μB) | Ga–O (Å) | Ir–O (Å) | Pb–O (Å) |
| --- | --- | --- | --- | --- | --- | --- | --- | --- | --- |
| 0.000 | 12.326 | 0.00 | 21.1372, 6.6140, 7.0599 | C2/m | 0.14 | 0.50 | 1.9459 | 2.0211 | 2.4456 |
| 2.028 | 12.181 | 0.94 | 21.0554, 6.5924, 7.0268 | C2/m | 0.17 | 0.48 | 1.9391 | 2.0155 | 2.4361 |
| 4.984 | 11.979 | 5.35 | 20.9438, 6.5621, 6.9794 | C2/m | 0.22 | 0.45 | 1.9296 | 2.0078 | 2.4228 |
| 10.021 | 11.675 | 19.58 | 20.7712, 6.5187, 6.9043 | C2/m | 0.39 | 0.40 | 1.9153 | 1.9965 | 2.4013 |

By 10.02 GPa the crystal's lengths have changed by -1.79% on average, and its mean bond lengths by -1.57% for Ga–O, -1.22% for Ir–O and -1.81% for Pb–O. The columns of bonds follow the same pairs of atoms at every pressure, those that at rest are within 1.2 times an atom's nearest distance and under 1 Å longer than the sum of the covalent radii, or else under 1.1 times that sum, counting only a cation's distances to anions.

The Birch–Murnaghan equation of third order is P = (3K/2)(x⁷ − x⁵)[1 + (3/4)(K′ − 4)(x² − 1)], with x = (V₀/V)^(1/3). With V₀ held at 12.326 Å³/atom, a fit to 4 points gives K = 165.5 ± 1.6 GPa and K′ = 4.08 ± 0.38, where the error bars are the standard errors of the fit. It returns the pressures 0.000 2.006 4.999 10.018 GPa, and misses none by more than 0.022. A single crystal under pressure has the same stress everywhere, so K should equal Reuss's bound from the elastic tensor, which is 164.1 GPa.

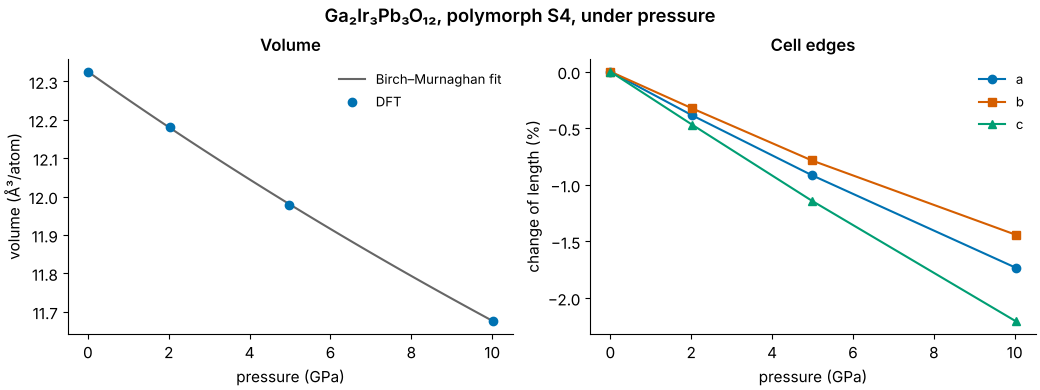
The volume of polymorph S4 against pressure (left), and the change in its cell's edges (right). That is the conventional C2/m cell of these runs, whose a, b and c at rest are 21.14, 6.61 and 7.06 Å. At 10.02 GPa the volume is 5.3% smaller than at rest.

### As a strained film

The (1 0 0) planes are the lattice's most widely spaced, with the normal (1.00, 0.00, 0.04), and are the one orientation tried for a film. That plane is stretched or squeezed equally in all directions, as a substrate would hold it, with a positive misfit for a stretch, while the atoms, the thickness and the tilt of the cell's third axis relax. The cell is bulk crystal, with no surface or interface.

At a misfit of -2.0% the points were:

```
point 1
DAV:  30    -0.881770486379E+03   -0.19349E-05   -0.57097E-07 64500   0.486E-03
   1 F= -.88177049E+03 E0= -.88177049E+03  d E =0.000000E+00  mag=    -0.0888
  in kB      -4.34832    49.30256    53.30102     0.00000    -0.00000    -3.60872
  largest force 74.2 meV/Å
point 2
DAV:  10    -0.881775450830E+03    0.77742E-06   -0.22956E-06 64605   0.935E-03
   1 F= -.88177545E+03 E0= -.88177545E+03  d E =0.000000E+00  mag=    -0.0729
  in kB      -4.28950    48.95972    54.14689     0.00000    -0.00000    -2.64556
  largest force 11.0 meV/Å
point 3
DAV:   9    -0.881775530203E+03    0.37183E-06   -0.64435E-07 56715   0.651E-03
   1 F= -.88177553E+03 E0= -.88177553E+03  d E =0.000000E+00  mag=    -0.0695
  in kB      -4.44587    48.91061    54.08174     0.00000    -0.00000    -2.61325
  largest force 2.3 meV/Å
```

The last point's cell, positions and forces are:

```
  volume of cell :      482.24
      direct lattice vectors                 reciprocal lattice vectors
     0.000000000  6.481675400 -0.000000000     0.046455956  0.154281098  0.001938537
    -0.288457256 -0.000000000  6.912717339    -0.000479389  0.000000000  0.144640909
    10.761394151 -3.240837700  0.035666888     0.092911913  0.000000000  0.003877074

 POSITION                                       TOTAL-FORCE (eV/Angst)
 -----------------------------------------------------------------------------------
      4.19467      3.24084      5.17388         0.000251     -0.000000      0.000753
      6.27826     -0.00000      1.77450        -0.000251      0.000000     -0.000753
      4.00640      1.63253      3.11159        -0.000327     -0.000426     -0.000153
      6.26425     -1.59557      6.55774        -0.000347     -0.000124      0.000089
      4.20869      4.83641      0.39065         0.000347      0.000124     -0.000089
      6.46654      1.60831      3.83679         0.000327      0.000426      0.000153
      0.67109      3.24084      5.20379         0.000326     -0.000000      0.000338
      9.80184     -0.00000      1.74459        -0.000326      0.000000     -0.000338
      6.46654     -1.60831      3.83679         0.000327     -0.000426      0.000153
      4.20869      1.64527      0.39065         0.000347     -0.000124     -0.000089
      6.26425      1.59557      6.55774        -0.000347      0.000124      0.000089
      4.00640      4.84915      3.11159        -0.000327      0.000426     -0.000153
      2.20321     -0.00000      1.18439         0.000242      0.000000     -0.000928
      9.20338      1.38928      3.94432        -0.000340      0.000410     -0.000444
      1.26956      1.85156      3.00407         0.000340     -0.000410      0.000444
      8.26973      3.24084      5.76400        -0.000242     -0.000000      0.000928
      8.47191     -0.00000      6.27001        -0.000366      0.000000     -0.000486
      2.00103      3.24084      0.67837         0.000366     -0.000000      0.000486
      0.00000      1.36419     -0.00000        -0.000000     -0.001213      0.000000
      9.20338     -1.38928      3.94432        -0.000340     -0.000410     -0.000444
      1.26956      4.63012      3.00407         0.000340      0.000410      0.000444
      0.00000      5.11749     -0.00000        -0.000000      0.001213     -0.000000
      6.15360      3.24084      1.77621         0.000462      0.000000     -0.000080
      4.31934     -0.00000      5.17217        -0.000462     -0.000000      0.000080
      2.71889      4.76842      1.67464         0.000599      0.000060     -0.000469
      7.75405      1.52758      5.27374        -0.000599      0.000060      0.000469
      2.71889      1.71326      1.67464         0.000599     -0.000060     -0.000469
      7.75405     -1.52758      5.27374        -0.000599     -0.000060      0.000469
      5.25023     -0.00000      3.46587         0.000644      0.000000      0.000868
      5.09173      3.24084      6.92377        -0.000738      0.000000     -0.000071
      5.38121     -0.00000      0.02461         0.000738      0.000000      0.000071
      5.22271      3.24084      3.48252        -0.000644      0.000000     -0.000868
     -0.14423      3.24084      3.45636        -0.000000     -0.000000     -0.000000
      0.00000      3.24084     -0.00000        -0.000000     -0.000000     -0.000000
      2.53612      1.59537      5.13812        -0.001476     -0.000757     -0.001549
      7.93682     -1.64546      1.81026         0.001476     -0.000757      0.001549
      2.53612      4.88630      5.13812        -0.001476      0.000757     -0.001549
      7.93682      1.64546      1.81026         0.001476      0.000757      0.001549
      0.07309      0.00000      1.87612        -0.001990      0.000000     -0.000161
     10.39985      3.24084      5.07226         0.001990      0.000000      0.000161
 -----------------------------------------------------------------------------------
    total drift:                                0.000000     -0.000000     -0.000000
```

At a misfit of +2.0% the points were:

```
point 1
DAV:  33    -0.881796440294E+03    0.15406E-05   -0.37982E-07 58980   0.365E-03
   1 F= -.88179644E+03 E0= -.88179644E+03  d E =0.000000E+00  mag=     0.2130
  in kB      -4.19521   -56.14394   -55.03343     0.00000    -0.00000     3.39100
  largest force 66.3 meV/Å
point 2
DAV:  10    -0.881798968504E+03    0.20584E-06   -0.57099E-06 71805   0.105E-02
   1 F= -.88179897E+03 E0= -.88179897E+03  d E =0.000000E+00  mag=     0.2114
  in kB      -4.66363   -55.81134   -55.09024     0.00000    -0.00000     2.20599
  largest force 9.1 meV/Å
```

The last point's cell, positions and forces are:

```
  volume of cell :      503.96
      direct lattice vectors                 reciprocal lattice vectors
     0.000000000  6.746233600  0.000000000     0.048148757  0.148230859  0.002198178
    -0.328418237  0.000000000  7.193654730     0.000540831 -0.000000000  0.139036089
    10.386328456 -3.373116800 -0.040401377     0.096297515 -0.000000000  0.004396355

 POSITION                                       TOTAL-FORCE (eV/Angst)
 -----------------------------------------------------------------------------------
      4.05685      3.37312      5.34193        -0.004890     -0.000000     -0.001376
      6.00106      0.00000      1.81133         0.004890      0.000000      0.001376
      3.85864      1.70924      3.19762        -0.002033      0.004641      0.000876
      6.01844     -1.66983      6.81322         0.001584      0.002462      0.002071
      4.03947      5.04295      0.34004        -0.001584     -0.002462     -0.002071
      6.19927      1.66387      3.95563         0.002033     -0.004641     -0.000876
      0.60724      3.37312      5.41090         0.004804      0.000000      0.007690
      9.45067      0.00000      1.74235        -0.004804     -0.000000     -0.007690
      6.19927     -1.66387      3.95563         0.002033      0.004641     -0.000876
      4.03947      1.70329      0.34004        -0.001584      0.002462     -0.002071
      6.01844      1.66983      6.81322         0.001584     -0.002462      0.002071
      3.85864      5.03699      3.19762        -0.002033     -0.004641      0.000876
      2.14751     -0.00000      1.34397         0.000559     -0.000000     -0.000434
      8.90951      1.45534      4.05495         0.005018     -0.005060     -0.003035
      1.14840      1.91778      3.09830        -0.005018      0.005060      0.003035
      7.91040      3.37312      5.80929        -0.000559      0.000000      0.000434
      8.11946      0.00000      6.35067         0.000561     -0.000000     -0.001435
      1.93845      3.37312      0.80258        -0.000561      0.000000      0.001435
      0.00000      1.47562      0.00000         0.000000     -0.000704     -0.000000
      8.90951     -1.45534      4.05495         0.005018      0.005060     -0.003035
      1.14840      4.82845      3.09830        -0.005018     -0.005060      0.003035
      0.00000      5.27062      0.00000         0.000000      0.000704      0.000000
      5.90760      3.37312      1.81005         0.003687     -0.000000     -0.000085
      4.15031     -0.00000      5.34320        -0.003687     -0.000000      0.000085
      2.61082      4.96374      1.71743         0.005908      0.003632      0.000070
      7.44709      1.59063      5.43582        -0.005908      0.003632     -0.000070
      2.61082      1.78249      1.71743         0.005908     -0.003632      0.000070
      7.44709     -1.59063      5.43582        -0.005908     -0.003632     -0.000070
      5.03478      0.00000      3.57232        -0.001194     -0.000000     -0.004044
      5.18908      3.37312     -0.01912         0.000230     -0.000000     -0.001230
      4.86883      0.00000      7.17238        -0.000230      0.000000      0.001230
      5.02313      3.37312      3.58094         0.001194      0.000000      0.004044
     -0.16421      3.37312      3.59683         0.000000     -0.000000      0.000000
      0.00000      3.37312      0.00000         0.000000     -0.000000      0.000000
      2.45506      1.68373      5.26505         0.001882      0.000616      0.003356
      7.60285     -1.68938      1.88820        -0.001882      0.000616     -0.003356
      2.45506      5.06250      5.26505         0.001882     -0.000616      0.003356
      7.60285      1.68938      1.88820        -0.001882     -0.000616     -0.003356
      0.02638     -0.00000      1.90372        -0.003458     -0.000000     -0.001828
     10.03153      3.37312      5.24954         0.003458      0.000000      0.001828
 -----------------------------------------------------------------------------------
    total drift:                                0.000000      0.000000     -0.000000
```

The stress that the unstrained cell keeps does work on any strain, which would favour one sign. So the strain energy is the energy less V₀ σ₀:ε, where ε is the whole strain of the relaxed cell. Together, the points are:

| misfit (%) | energy (meV/atom) | strain energy (meV/atom) | from the elastic tensor (meV/atom) | mean tension in the plane (GPa) | strain along the normal (%) | space group | cell's moment (μB) | largest atom's moment (μB) |
| --- | --- | --- | --- | --- | --- | --- | --- | --- |
| -2.0 | 8.50 | 8.42 | 8.23 | -5.618 | 1.85 | C2/m | 0.07 | 0.47 |
| 0.0 | 0.00 | 0.00 | 0.00 | 0.000 | 0.00 | C2/m | 0.14 | 0.50 |
| 2.0 | 7.92 | 8.01 | 8.23 | 5.109 | -1.75 | C2/m | 0.21 | 0.53 |

The elastic tensor gives this plane a biaxial modulus M of 267.4 GPa, an energy of M e² per volume, and a strain along the normal of -0.91 e. The strain energies depart from that as the response stops being linear.

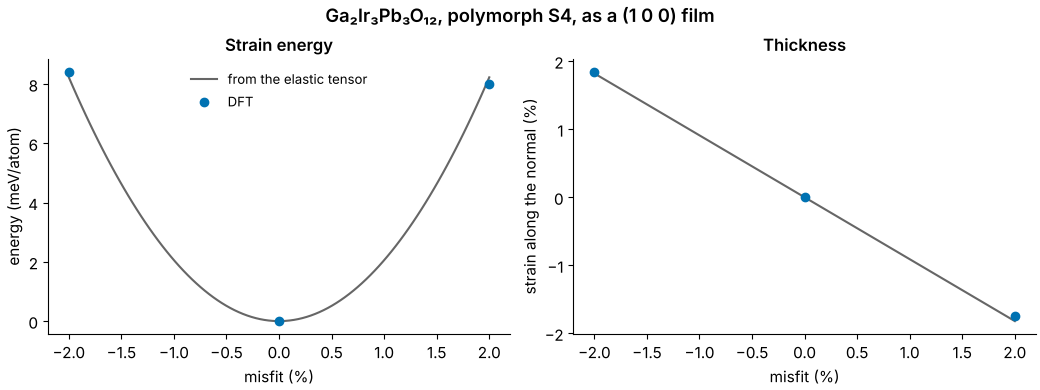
The strain energy of polymorph S4 when its (1 0 0) plane is stretched or squeezed equally in all directions (left), and its strain along the normal (right). The grey lines are what the elastic tensor predicts.

### How far to trust it

The error bars are those of the fits, and leave out the functional's error and the effect of temperature. These runs follow this polymorph alone, in its own cell and symmetry, so they would miss most transitions.

## Ideal strength of Ga2Ir3Pb3O12, polymorph S4

The ideal strength is the highest stress that a perfect crystal bears before it gives way. A real one fails at its flaws far sooner, but the ideal strength sets the limit, and shows which bonds go first and whether shear or tension is the easier way to fail.

The settings and the unstrained structure are those of the elastic constants: VASP with plane waves up to 600 eV and r²SCAN+rVV10, in a cell of 40 atoms with a 7×6×4 k-mesh. In this calculation the cell at rest has no gap, so every cell's levels are filled by linear tetrahedra, whether or not its distortion opens one. There is no spin–orbit coupling. The spins are parallel, since no other order had been established for this structure in a cell of this size. A load is applied in steps, each to the last one's relaxed cell. One strain is imposed, and the other five and the atoms relax until those stresses match the unstrained cell's, to forces under 10 meV/Å, or 20 after eight points. A relaxation starts from a guess in the open learned potential PET-OMat, where that stays near the start. That guess could break a bond too soon, so where the stress falls by over 3% straight after its highest, the step is done again without it. A load ends once its stress has fallen by about 2% from its highest, or after twelve steps or 1,200 core-hours, or at a step that doesn't settle. So only the first peak is found, which may be a slip or a change of structure rather than a fracture. The first pull is across the most widely spaced planes. The shear slides the most widely spaced planes along their shortest repeat, in one sense only. The cell keeps whatever symmetry the load leaves it, so a weaker way of failing that breaks that symmetry, or needs a larger cell, would be missed. The numbers of k-points and of points in the Fourier grids stay as they were, so along a stretch the k-mesh gets finer and the grids coarser.

For each point the listings have VASP's last cycle, its energy in eV and its stress, and then the largest force. The stress is in kbar, in the order xx, yy, zz, xy, yz, zx, and is positive in compression. In the tables it is multiplied by −0.1 and resolved on the load. It is the true stress, and the strain is the engineering one. Normal stresses first have the finite basis's offset taken off, which is 0.505 GPa, with tension positive, times the unstrained volume over the cell's own. The unstrained cell keeps a stress of -0.058 -0.053 -0.054 0.000 0.003 0.000 GPa, with tension positive and in the order xx, yy, zz, yz, xz, xy. Indices are the conventional cell's, and Cartesian directions refer to the frame that has x along a and y along b. The unstrained cell's last point was:

```
DAV:  14    -0.882115664688E+03    0.17813E-06   -0.10762E-07 56760   0.211E-03
   1 F= -.88211566E+03 E0= -.88211566E+03  d E =0.000000E+00  mag=     0.1427
  in kB      -4.47593    -4.52498    -4.51249     0.00000    -0.00000    -0.02592
```

### The pull across (1 0 0)

In Cartesian axes the pull is along (1.00, 0.00, 0.04). Each step adds a strain of 4% to the last cell.

Step 1:

```
point 1
DAV:  32    -0.881676195839E+03   -0.15020E-05   -0.47590E-07 63225   0.466E-03
   1 F= -.88167620E+03 E0= -.88167620E+03  d E =0.000000E+00  mag=    -0.0901
  in kB     -76.50770    -3.06160    -4.84915    -0.00000    -0.00000    -3.82853
  largest force 72.6 meV/Å
point 2
DAV:   9    -0.881680160374E+03    0.16557E-05   -0.16235E-05116505   0.185E-02
   1 F= -.88168016E+03 E0= -.88168016E+03  d E =0.000000E+00  mag=    -0.0668
  in kB     -77.17227    -4.32650    -4.43616    -0.00000    -0.00000    -3.14537
  largest force 7.5 meV/Å
```

The last point's cell, positions and forces are:

```
  volume of cell :      500.87
      direct lattice vectors                 reciprocal lattice vectors
    -0.000000015  6.510161270 -0.000000001     0.045492775  0.153606026  0.001931704
    -0.297237766 -0.000000000  7.000127438    -0.000424294  0.000000000  0.142836526
    10.989370015 -3.255080610  0.032643813     0.090985551  0.000000000  0.003863407

 POSITION                                       TOTAL-FORCE (eV/Angst)
 -----------------------------------------------------------------------------------
      4.32783      3.25508      5.23921         0.001328      0.000000      0.001870
      6.36430      0.00000      1.79356        -0.001328     -0.000000     -0.001870
      4.09561      1.65007      3.14452         0.002487     -0.001105      0.000483
      6.38614     -1.59820      6.63660        -0.002640      0.001092     -0.002820
      4.30599      4.85328      0.39617         0.002640     -0.001092      0.002820
      6.59652      1.60501      3.88825        -0.002487      0.001105     -0.000483
      0.64621      3.25508      5.26641        -0.003586     -0.000000     -0.000215
     10.04592      0.00000      1.76636         0.003586      0.000000      0.000215
      6.59652     -1.60501      3.88825        -0.002487     -0.001105     -0.000483
      4.30599      1.65688      0.39617         0.002640      0.001092      0.002820
      6.38614      1.59820      6.63660        -0.002640     -0.001092     -0.002820
      4.09561      4.86009      3.14452         0.002487      0.001105      0.000483
      2.25658      0.00000      1.23417        -0.001431     -0.000000     -0.006058
      9.39080      1.38415      3.99014         0.003039      0.002706     -0.001276
      1.30133      1.87094      3.04263        -0.003039     -0.002706      0.001276
      8.43555      3.25508      5.79860         0.001431      0.000000      0.006058
      8.65453      0.00000      6.34024        -0.000023     -0.000000     -0.000086
      2.03760      3.25508      0.69253         0.000023      0.000000      0.000086
     -0.00000      1.37835     -0.00000        -0.000000      0.000653     -0.000000
      9.39080     -1.38415      3.99014         0.003039     -0.002706     -0.001276
      1.30133      4.63923      3.04263        -0.003039      0.002706      0.001276
     -0.00000      5.13181     -0.00000         0.000000     -0.000653      0.000000
      6.26835      3.25508      1.79692         0.006234      0.000000      0.004220
      4.42378      0.00000      5.23585        -0.006234     -0.000000     -0.004220
      2.78162      4.78524      1.69803         0.001529     -0.003847      0.004625
      7.91051      1.53016      5.33475        -0.001529     -0.003847     -0.004625
      2.78162      1.72492      1.69803         0.001529      0.003847      0.004625
      7.91051     -1.53016      5.33475        -0.001529      0.003847     -0.004625
      5.35433      0.00000      3.51018         0.003701      0.000000      0.005595
      5.19996      3.25508      7.01525        -0.004002     -0.000000     -0.001905
      5.49217      0.00000      0.01752         0.004002      0.000000      0.001905
      5.33780      3.25508      3.52259        -0.003701     -0.000000     -0.005595
     -0.14862      3.25508      3.50006        -0.000000      0.000000     -0.000000
     -0.00000      3.25508     -0.00000         0.000000      0.000000     -0.000000
      2.62588      1.61593      5.17664        -0.003717     -0.001095     -0.002329
      8.06625     -1.63915      1.85613         0.003717     -0.001095      0.002329
      2.62588      4.89423      5.17664        -0.003717      0.001095     -0.002329
      8.06625      1.63915      1.85613         0.003717      0.001095      0.002329
      0.10051      0.00000      1.89670         0.000374      0.000000      0.001847
     10.59162      3.25508      5.13608        -0.000374     -0.000000     -0.001847
 -----------------------------------------------------------------------------------
    total drift:                                0.000000     -0.000000      0.000000
```

The table follows the longest of each kind of bond that the unstrained crystal has, which are the contacts within 1.2 times an atom's nearest distance and under 1 Å longer than the sum of the covalent radii, or else under 1.1 times that sum, counting only a cation's distances to anions. Together, the steps are:

| strain (%) | stress (GPa) | energy (meV/atom) | volume (Å³/atom) | space group | cell's moment (μB) | largest atom's moment (μB) | longest Ga–O (Å) | longest Ir–O (Å) | longest Pb–O (Å) |
| --- | --- | --- | --- | --- | --- | --- | --- | --- | --- |
| 0.00 | -0.057 | 0.00 | 12.326 | C2/m | 0.14 | 0.50 | 1.993 | 2.105 | 2.579 |
| 4.00 | 7.233 | 10.89 | 12.522 | C2/m | 0.07 | 0.53 | 2.006 | 2.152 | 2.616 |

In the relaxed steps the other five stresses stay within 0.014 GPa of the unstrained cell's. The first step's rise in stress over its strain is 182.3 GPa, where the elastic tensor, calculated separately, gives 183.1 for a very small one. The work of a step is the mean of stress times volume at its two ends, times its logarithmic strain, summed over the components. Up to step 1 that comes to 11.1 meV per atom, against a rise in energy of 10.9.

The stress was at its highest in the last relaxed step, and the next step did not finish, so that stress, 7.23 GPa at a strain of 4.0%, is only a lower bound on this path's strength.

### The shear on (−1 0 0) along [0 1 0]

In Cartesian axes the plane's normal is (-1.00, 0.00, -0.04), and the side that it faces slides along (0.00, 1.00, 0.00). Each step adds a strain of 5.3% to the last cell.

Step 1:

```
point 1
DAV:  29    -0.881793614173E+03   -0.19612E-05   -0.50887E-07 64500   0.504E-03
   1 F= -.88179361E+03 E0= -.88179361E+03  d E =0.000000E+00  mag=    -0.1062
  in kB      -4.79943    -4.38702    -5.27523    36.80391     2.45261     0.25507
  largest force 131.1 meV/Å
point 2
DAV:  11    -0.881805066113E+03    0.90483E-06   -0.27858E-06 65370   0.978E-03
   1 F= -.88180507E+03 E0= -.88180507E+03  d E =0.000000E+00  mag=    -0.0756
  in kB      -4.27186    -4.70096    -4.55118    38.62553     1.83491     0.00225
  largest force 40.5 meV/Å
point 3
DAV:   9    -0.881805925711E+03   -0.41717E-06   -0.37681E-06 70725   0.106E-02
   1 F= -.88180593E+03 E0= -.88180593E+03  d E =0.000000E+00  mag=    -0.0697
  in kB      -4.35913    -4.31516    -4.48772    38.40026     1.55083     0.00747
  largest force 15.8 meV/Å
point 4
DAV:   7    -0.881806197688E+03    0.62326E-06   -0.49878E-06 82350   0.127E-02
   1 F= -.88180620E+03 E0= -.88180620E+03  d E =0.000000E+00  mag=    -0.0632
  in kB      -4.72922    -4.82265    -4.83204    38.53068     1.75257     0.01393
  largest force 9.7 meV/Å
point 5
DAV:  12    -0.881784609739E+03   -0.18724E-05   -0.47987E-06 86940   0.987E-03
   1 F= -.88178461E+03 E0= -.88178461E+03  d E =0.000000E+00  mag=    -0.0318
  in kB      -3.89090    -5.90345    -4.24819    40.89670     1.96353    -0.04966
  largest force 175.1 meV/Å
point 6
DAV:  11    -0.881806075587E+03   -0.21624E-07   -0.19840E-05121200   0.179E-02
   1 F= -.88180608E+03 E0= -.88180608E+03  d E =0.000000E+00  mag=    -0.0561
  in kB      -4.16410    -4.28235    -4.21958    38.78250     1.69900    -0.04197
  largest force 14.5 meV/Å
point 7
DAV:  31    -0.881806059455E+03   -0.92326E-06   -0.21519E-06 67065   0.708E-03
   1 F= -.88180606E+03 E0= -.88180606E+03  d E =0.000000E+00  mag=    -0.0553
  in kB      -4.35363    -4.41197    -4.39630    38.79251     1.69992    -0.03297
  largest force 12.8 meV/Å
point 8
DAV:  10    -0.881806094848E+03    0.40061E-06   -0.13352E-06 61545   0.650E-03
   1 F= -.88180609E+03 E0= -.88180609E+03  d E =0.000000E+00  mag=    -0.0621
  in kB      -4.52272    -4.51781    -4.54583    38.43667     1.61630     0.00678
  largest force 14.2 meV/Å
point 9
DAV:   7    -0.881806218540E+03   -0.25186E-06   -0.18093E-06 63180   0.844E-03
   1 F= -.88180622E+03 E0= -.88180622E+03  d E =0.000000E+00  mag=    -0.0601
  in kB      -4.47431    -4.53650    -4.50003    38.60653     1.73185     0.01495
  largest force 7.6 meV/Å
```

The last point's cell, positions and forces are:

```
  volume of cell :      493.16
      direct lattice vectors                 reciprocal lattice vectors
     0.002067438  6.597933342 -0.047113932     0.055156508  0.151569909  0.003442444
    -0.301756160 -0.050355363  7.052017224    -0.000113907  0.001012630  0.141805754
    10.597931423 -3.857421494  0.036058630     0.094344033 -0.000000735  0.004036981

 POSITION                                       TOTAL-FORCE (eV/Angst)
 -----------------------------------------------------------------------------------
      4.14802      3.04988      5.24227        -0.000026      0.000321      0.000204
      6.15023     -0.35972      1.79869         0.000026     -0.000321     -0.000204
      3.94169      1.37397      3.14671        -0.000397      0.000199     -0.000117
      6.15323     -1.99093      6.69147         0.000308      0.000342     -0.000001
      4.14501      4.68109      0.34950        -0.000308     -0.000342      0.000001
      6.35655      1.31618      3.89425         0.000397     -0.000199      0.000117
      0.63332      3.14951      5.28225         0.000369      0.001534      0.000845
      9.66492     -0.45935      1.75871        -0.000369     -0.001534     -0.000845
      6.34753     -1.94350      3.91386        -0.000020      0.000247      0.000083
      4.12651      1.42733      0.34746         0.000256      0.000024     -0.000126
      6.17173      1.26283      6.69350        -0.000256     -0.000024      0.000126
      3.95071      4.63365      3.12710         0.000020     -0.000247     -0.000083
      2.18600     -0.15515      1.26334        -0.000745     -0.000406     -0.000697
      9.07226      0.85745      4.03045        -0.001049     -0.000103     -0.000181
      1.22598      1.83271      3.01051         0.001049      0.000103      0.000181
      8.11224      2.84531      5.77762         0.000745      0.000406      0.000697
      8.32541     -0.48582      6.33211         0.000028     -0.000879     -0.000118
      1.97284      3.17598      0.70885        -0.000028      0.000879      0.000118
     10.50746     -2.44226      0.08632         0.007467     -0.000538     -0.001194
      9.07173     -1.98552      3.97863         0.000774     -0.000957      0.000446
      1.22651      4.67567      3.06233        -0.000774      0.000957     -0.000446
     -0.20922      5.13242      6.95464        -0.007467      0.000538      0.001194
      6.04192      2.92356      1.77596        -0.000106     -0.000291      0.000059
      4.25633     -0.23340      5.26501         0.000106      0.000291     -0.000059
      2.66476      4.70027      1.68942         0.000006     -0.000543     -0.000718
      7.61247      1.09787      5.36973        -0.000082     -0.000386     -0.000162
      2.68577      1.59229      1.67123         0.000082      0.000386      0.000162
      7.63349     -2.01012      5.35155        -0.000006      0.000543      0.000718
      5.15657     -0.30922      3.52583         0.000159     -0.000002     -0.000152
      4.99658      2.97515      7.03324        -0.000287     -0.000421     -0.000295
      5.30166     -0.28499      0.00772         0.000287      0.000421      0.000295
      5.14167      2.99937      3.51513        -0.000159      0.000002      0.000152
     -0.14984      3.27379      3.50245        -0.000000      0.000000     -0.000000
      0.00103      3.29897     -0.02356        -0.000000      0.000000     -0.000000
      2.51862      1.40566      5.15600         0.000028      0.000147     -0.000545
      7.79967     -2.04339      1.82270        -0.000050     -0.000522     -0.000508
      2.49857      4.73355      5.21827         0.000050      0.000522      0.000508
      7.77962      1.28450      1.88496        -0.000028     -0.000147      0.000545
      0.06127     -0.05421      1.89110        -0.000026     -0.000061      0.000218
     10.23697      2.74436      5.14986         0.000026      0.000061     -0.000218
 -----------------------------------------------------------------------------------
    total drift:                               -0.000000      0.000000     -0.000000
```

Step 2:

```
point 1
DAV:  31    -0.880878605591E+03    0.18801E-05   -0.31027E-07 64440   0.351E-03
   1 F= -.88087861E+03 E0= -.88087861E+03  d E =0.000000E+00  mag=     2.0297
  in kB      -6.60736    -5.00022    -4.90580    66.75484     2.61277     1.22425
  largest force 187.8 meV/Å
point 2
DAV:  12    -0.880891270584E+03   -0.56886E-06   -0.13703E-05109800   0.141E-02
   1 F= -.88089127E+03 E0= -.88089127E+03  d E =0.000000E+00  mag=     2.0822
  in kB      -3.13409    -6.97144    -3.12301    72.37455     4.29583    -0.14187
  largest force 216.8 meV/Å
point 3
DAV:  10    -0.880897556191E+03    0.39044E-06   -0.14337E-05119820   0.199E-02
   1 F= -.88089756E+03 E0= -.88089756E+03  d E =0.000000E+00  mag=     2.0645
  in kB      -4.03262    -3.78315    -4.07830    70.76387     2.99096    -0.11475
  largest force 30.0 meV/Å
point 4
DAV:   7    -0.880897906685E+03    0.19618E-05   -0.66831E-06 78810   0.139E-02
   1 F= -.88089791E+03 E0= -.88089791E+03  d E =0.000000E+00  mag=     2.0708
  in kB      -5.00333    -5.05024    -4.93455    70.85164     3.14803     0.04814
  largest force 8.2 meV/Å
point 5
DAV:   9    -0.880897751449E+03   -0.85013E-06   -0.20523E-06 60735   0.810E-03
   1 F= -.88089775E+03 E0= -.88089775E+03  d E =0.000000E+00  mag=     2.0739
  in kB      -4.23586    -4.55035    -4.36747    71.28033     3.14349    -0.01176
  largest force 22.8 meV/Å
point 6
DAV:   7    -0.880897954460E+03   -0.55409E-06   -0.65898E-06 83715   0.108E-02
   1 F= -.88089795E+03 E0= -.88089795E+03  d E =0.000000E+00  mag=     2.0707
  in kB      -4.56471    -4.74515    -4.62881    71.01656     3.12468    -0.09576
  largest force 11.5 meV/Å
point 7
DAV:   5    -0.880897917153E+03   -0.47022E-06   -0.12425E-05105045   0.167E-02
   1 F= -.88089792E+03 E0= -.88089792E+03  d E =0.000000E+00  mag=     2.0695
  in kB      -4.05182    -4.14920    -4.11695    70.95482     3.14730     0.00955
  largest force 8.0 meV/Å
point 8
DAV:   7    -0.880897961512E+03    0.12488E-05   -0.26908E-06 49245   0.112E-02
   1 F= -.88089796E+03 E0= -.88089796E+03  d E =0.000000E+00  mag=     2.0692
  in kB      -4.45543    -4.48908    -4.49110    70.98255     3.08268    -0.04181
  largest force 4.9 meV/Å
```

The last point's cell, positions and forces are:

```
  volume of cell :      493.31
      direct lattice vectors                 reciprocal lattice vectors
     0.004349563  6.550207595 -0.102521615     0.062726788  0.152701248  0.004854660
    -0.279519736 -0.109540761  7.057216231    -0.000546506  0.002218386  0.141711719
    10.669598043 -4.386360421  0.109811981     0.093684355 -0.000004133  0.003710553

 POSITION                                       TOTAL-FORCE (eV/Angst)
 -----------------------------------------------------------------------------------
      4.21376      2.74098      5.24596        -0.000416     -0.000221      0.000400
      6.18066     -0.68667      1.81854         0.000416      0.000221     -0.000400
      3.97563      1.06646      3.15121        -0.000546      0.000102     -0.000596
      6.20975     -2.33216      6.71273         0.000595     -0.000224      0.001204
      4.18468      4.38647      0.35177        -0.000595      0.000224     -0.001204
      6.41879      0.98784      3.91330         0.000546     -0.000102      0.000596
      0.61495      2.91386      5.25876         0.001133      0.002158     -0.000233
      9.77948     -0.85955      1.80574        -0.001133     -0.002158      0.000233
      6.40614     -2.23396      3.94944         0.000430     -0.000332      0.001417
      4.15032      1.17199      0.35421        -0.000317      0.000039     -0.001016
      6.24411      0.88232      6.71030         0.000317     -0.000039      0.001016
      3.98829      4.28827      3.11507        -0.000430      0.000332     -0.001417
      2.22178     -0.33296      1.27597        -0.001441      0.002229     -0.000423
      9.12044      0.30501      4.07815        -0.002064     -0.000401     -0.001026
      1.27399      1.74930      2.98635         0.002064      0.000401      0.001026
      8.17265      2.38726      5.78853         0.001441     -0.002229      0.000423
      8.42239     -0.97099      6.39000        -0.000613     -0.000543     -0.001063
      1.97203      3.02530      0.67450         0.000613      0.000543      0.001063
     10.46363     -2.97605      0.24067         0.004360     -0.001940     -0.000903
      9.11858     -2.53118      3.95687         0.000046     -0.001006      0.001461
      1.27585      4.58549      3.10764        -0.000046      0.001006     -0.001461
     -0.06920      5.03036      6.82383        -0.004360      0.001940      0.000903
      6.08685      2.58072      1.76809         0.000086     -0.001587     -0.000540
      4.30757     -0.52642      5.29642        -0.000086      0.001587      0.000540
      2.68796      4.48945      1.71161        -0.000026     -0.001873      0.000899
      7.67128      0.63996      5.39720         0.000494      0.000654     -0.000152
      2.72315      1.41435      1.66731        -0.000494     -0.000654      0.000152
      7.70646     -2.43514      5.35290         0.000026      0.001873     -0.000899
      5.19992     -0.62186      3.55315        -0.000905      0.000748      0.000108
      5.05934      2.61980      7.03468         0.000959     -0.000475      0.000771
      5.33508     -0.56550      0.02983        -0.000959      0.000475     -0.000771
      5.19451      2.67616      3.51136         0.000905     -0.000748     -0.000108
     -0.13759      3.22033      3.47735        -0.000000      0.000000      0.000000
      0.00217      3.27510     -0.05126        -0.000000      0.000000      0.000000
      2.58093      1.12734      5.11929        -0.000044     -0.000096     -0.000028
      7.88296     -2.38030      1.77927         0.000011     -0.000107      0.000459
      2.51147      4.43461      5.28523        -0.000011      0.000107     -0.000459
      7.81350      0.92697      1.94522         0.000044      0.000096      0.000028
      0.10025      6.41009      1.79440        -0.000010      0.000119     -0.001891
     10.29417     -4.35579      5.27011         0.000010     -0.000119      0.001891
 -----------------------------------------------------------------------------------
    total drift:                               -0.000000      0.000000      0.000000
```

Step 3:

```
point 1
DAV:  33    -0.879542158733E+03    0.59368E-06   -0.39487E-07 60585   0.412E-03
   1 F= -.87954216E+03 E0= -.87954216E+03  d E =0.000000E+00  mag=     2.0033
  in kB      -5.64302    -4.25930    -6.61843    91.25365     3.16101     0.65120
  largest force 220.8 meV/Å
point 2
DAV:  11    -0.879554777676E+03    0.22078E-06   -0.10485E-05104835   0.155E-02
   1 F= -.87955478E+03 E0= -.87955478E+03  d E =0.000000E+00  mag=     2.0008
  in kB      -3.67794    -5.29598    -4.10569    94.86486     4.37346    -0.14341
  largest force 116.7 meV/Å
point 3
DAV:  10    -0.879559219550E+03   -0.32411E-06   -0.53266E-06 86565   0.119E-02
   1 F= -.87955922E+03 E0= -.87955922E+03  d E =0.000000E+00  mag=     2.0007
  in kB      -4.38087    -4.10165    -4.43388    92.72304     3.92397    -0.12335
  largest force 24.1 meV/Å
point 4
DAV:   6    -0.879559413057E+03    0.42513E-06   -0.13725E-05113130   0.196E-02
   1 F= -.87955941E+03 E0= -.87955941E+03  d E =0.000000E+00  mag=     2.0008
  in kB      -4.83098    -4.81340    -4.83614    92.61595     3.98355     0.07161
  largest force 6.9 meV/Å
```

The last point's cell, positions and forces are:

```
  volume of cell :      493.39
      direct lattice vectors                 reciprocal lattice vectors
     0.006109653  6.491454588 -0.158882089     0.070078002  0.154130790  0.006049608
    -0.232772931 -0.171041656  7.054184074    -0.001410301  0.003471902  0.141797485
    10.772859486 -4.906972193  0.227292469     0.092755649 -0.000012394  0.003060437

 POSITION                                       TOTAL-FORCE (eV/Angst)
 -----------------------------------------------------------------------------------
      4.31526      2.39114      5.26441        -0.000721      0.000508     -0.000146
      6.23094     -0.97770      1.85818         0.000721     -0.000508      0.000146
      4.03510      0.75202      3.18681        -0.000661     -0.000395     -0.000165
      6.30580     -2.65936      6.74781         0.000732     -0.000748     -0.000137
      4.24040      4.07280      0.37478        -0.000732      0.000748      0.000137
      6.51110      0.66142      3.93578         0.000661      0.000395      0.000165
      0.58704      2.69101      5.22473         0.002697      0.001583      0.001843
      9.95916     -1.27757      1.89787        -0.002697     -0.001583     -0.001843
      6.49482     -2.52092      4.01113         0.000851     -0.001293     -0.000827
      4.18308      0.91813      0.38302        -0.000964     -0.000615      0.000150
      6.36312      0.49531      6.73958         0.000964      0.000615     -0.000150
      4.05137      3.93436      3.11146        -0.000851      0.001293      0.000827
      2.27899     -0.52995      1.30659         0.000225     -0.000830     -0.001307
      9.18701     -0.24769      4.14765        -0.001320      0.000217      0.001439
      1.35919      1.66114      2.97494         0.001320     -0.000217     -0.001439
      8.26721      1.94339      5.81600        -0.000225      0.000830      0.001307
      8.58469     -1.46489      6.49861         0.002958     -0.004204      0.002491
      1.96151      2.87833      0.62398        -0.002958      0.004204     -0.002491
     10.43761     -3.49683      0.44037         0.001824     -0.003760     -0.001522
      9.18661     -3.06730      3.94437         0.000647      0.000509     -0.000008
      1.35958      4.48074      3.17823        -0.000647     -0.000509      0.000008
      0.10859      4.91027      6.68223        -0.001824      0.003760      0.001522
      6.15900      2.24073      1.77349        -0.000490     -0.001524      0.000315
      4.38720     -0.82729      5.34911         0.000490      0.001524     -0.000315
      2.71190      4.24755      1.75080        -0.000313      0.000938     -0.000883
      7.75111      0.20853      5.41132        -0.000353      0.005770     -0.003768
      2.79508      1.20491      1.71128         0.000353     -0.005770      0.003768
      7.83430     -2.83411      5.37180         0.000313     -0.000938      0.000883
      5.26756     -0.93243      3.59873        -0.000787     -0.001720     -0.001220
      5.16766      2.26358      7.04567         0.001392      0.001585     -0.000051
      5.37854     -0.85014      0.07692        -0.001392     -0.001585      0.000051
      5.27864      2.34587      3.52387         0.000787      0.001720      0.001220
     -0.11333      3.16021      3.44765        -0.000000     -0.000000     -0.000000
      0.00305      3.24573     -0.07944        -0.000000     -0.000000     -0.000000
      2.67431      0.80716      5.15134         0.000533     -0.000563      0.000680
      7.99659     -2.67223      1.78262         0.000413      0.001640     -0.001661
      2.54961      4.08567      5.33998        -0.000413     -0.001640      0.001661
      7.87188      0.60628      1.97126        -0.000533      0.000563     -0.000680
      0.14878      6.26820      1.73516        -0.000261     -0.001463     -0.001196
     10.39742     -4.85476      5.38743         0.000261      0.001463      0.001196
 -----------------------------------------------------------------------------------
    total drift:                               -0.000000     -0.000000     -0.000000
```

The table follows the longest of each kind of bond that the unstrained crystal has, which are the contacts within 1.2 times an atom's nearest distance and under 1 Å longer than the sum of the covalent radii, or else under 1.1 times that sum, counting only a cation's distances to anions. Together, the steps are:

| strain (%) | stress (GPa) | energy (meV/atom) | volume (Å³/atom) | space group | cell's moment (μB) | largest atom's moment (μB) | longest Ga–O (Å) | longest Ir–O (Å) | longest Pb–O (Å) |
| --- | --- | --- | --- | --- | --- | --- | --- | --- | --- |
| 0.00 | 0.000 | 0.00 | 12.326 | C2/m | 0.14 | 0.50 | 1.993 | 2.105 | 2.579 |
| 5.32 | 3.865 | 7.74 | 12.329 | P-1 | 0.06 | 0.49 | 1.997 | 2.110 | 2.596 |
| 10.59 | 7.105 | 30.44 | 12.333 | P-1 | 2.07 | 0.52 | 2.036 | 2.128 | 2.660 |
| 15.84 | 9.270 | 63.91 | 12.335 | P-1 | 2.00 | 0.52 | 2.163 | 2.156 | 2.813 |

In the relaxed steps the other five stresses stay within 0.036 GPa of the unstrained cell's. The first step's rise in stress over its strain is 72.6 GPa, where the elastic tensor, calculated separately, gives 74.7 for a very small one. The work of a step is the mean of stress times volume at its two ends, times its logarithmic strain, summed over the components. Up to step 3 that comes to 63.5 meV per atom, against a rise in energy of 63.9.

The stress was at its highest in the last relaxed step, and the next step did not finish, so that stress, 9.27 GPa at a strain of 15.8%, is only a lower bound on this path's strength.

### All the loads

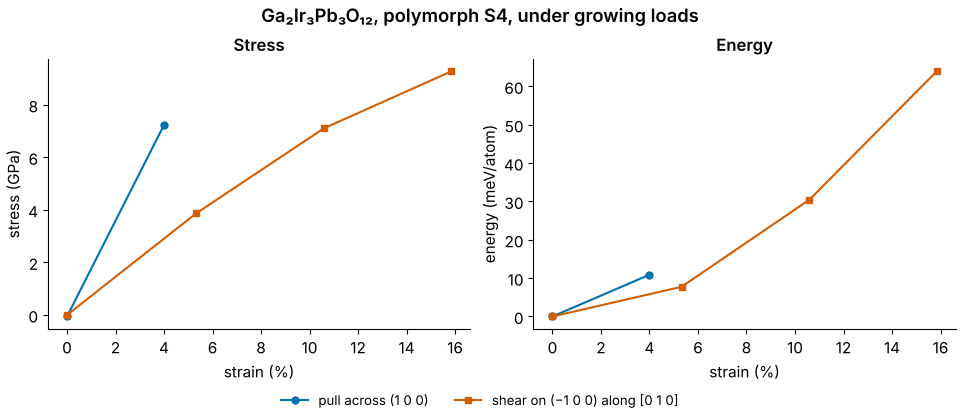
The stress (left) and the energy (right) of polymorph S4 along each load, with the other strains and the atoms relaxed at every step. A curve that ends without a peak gives only a lower bound on its strength.

These strengths are for a perfect crystal at 0 K, with its symmetry kept, and along these loads alone. The weakest direction may be another, and vibrations and flaws would lower them all. Their ranges come from the steps' size alone, and leave out the k-mesh and the functional's error.

## Thermal expansion and heat capacity of polymorph S4

The phonons here are calculated in the learned interatomic potential that was used for the structure search.

A harmonic crystal doesn't expand. A real one does because its frequencies change with strain, so that straining it can lower the phonons' free energy at the cost of some elastic energy. Two routes are taken. The first expands to first order about the static structure, which gives every direction. The second finds the least of the free energy over several volumes, which also gives the bulk modulus against temperature, but it keeps the static shape of the cell at each volume. Neither includes the change of frequency that the phonons' own amplitudes bring.

### Polymorph S4

The structure (C2/m, 40 atoms) was taken from DFT and relaxed again in the learned potential, since phonons need a structure at rest in the forces that are used. Its volume went from 12.325 to 12.195 Å³ per atom, a change of −1.1%, and the furthest that an atom moved within the cell was 0.033 Å. The conventional cell is then a = 21.037, b = 6.580 and c = 7.057 Å, with α = 90.0°, β = 92.8° and γ = 90.0°.

The force constants come from moving each of the 40 atoms of the primitive cell by ±0.02 Å along three axes, in a supercell of 3360 atoms whose shortest repeat is 37.7 Å. On a mesh of 10×8×6 wave vectors, which avoids Γ, the frequencies reach 22.73 THz and average 10.29 THz. The lowest is 0.32 THz, so none is imaginary.

The mesh's modes are spread as follows, per atom of the crystal. Each mode is divided among the elements by their shares of its kinetic energy.

| Frequency (THz) | All | O | Ga | Ir | Pb |
| --- | --- | --- | --- | --- | --- |
| 0.00 to 0.76 | 0.0033 | 0.0004 | 0.0003 | 0.0011 | 0.0015 |
| 0.76 to 1.52 | 0.0555 | 0.0033 | 0.0022 | 0.0081 | 0.0419 |
| 1.52 to 2.27 | 0.1843 | 0.0065 | 0.0049 | 0.0140 | 0.1589 |
| 2.27 to 3.03 | 0.1600 | 0.0116 | 0.0061 | 0.0319 | 0.1104 |
| 3.03 to 3.79 | 0.1508 | 0.0168 | 0.0125 | 0.0505 | 0.0710 |
| 3.79 to 4.55 | 0.1430 | 0.0255 | 0.0178 | 0.0693 | 0.0304 |
| 4.55 to 5.30 | 0.1373 | 0.0258 | 0.0285 | 0.0705 | 0.0124 |
| 5.30 to 6.06 | 0.1569 | 0.0313 | 0.0582 | 0.0583 | 0.0091 |
| 6.06 to 6.82 | 0.1450 | 0.0305 | 0.0569 | 0.0511 | 0.0065 |
| 6.82 to 7.58 | 0.1025 | 0.0350 | 0.0378 | 0.0281 | 0.0015 |
| 7.58 to 8.33 | 0.0644 | 0.0394 | 0.0136 | 0.0109 | 0.0006 |
| 8.33 to 9.09 | 0.0703 | 0.0624 | 0.0052 | 0.0022 | 0.0005 |
| 9.09 to 9.85 | 0.1023 | 0.0909 | 0.0065 | 0.0041 | 0.0007 |
| 9.85 to 10.61 | 0.1020 | 0.0795 | 0.0171 | 0.0041 | 0.0012 |
| 10.61 to 11.37 | 0.0834 | 0.0678 | 0.0122 | 0.0026 | 0.0009 |
| 11.37 to 12.12 | 0.1034 | 0.0974 | 0.0016 | 0.0042 | 0.0003 |
| 12.12 to 12.88 | 0.1284 | 0.1219 | 0.0008 | 0.0053 | 0.0004 |
| 12.88 to 13.64 | 0.1170 | 0.1115 | 0.0014 | 0.0037 | 0.0004 |
| 13.64 to 14.40 | 0.1215 | 0.1140 | 0.0026 | 0.0043 | 0.0006 |
| 14.40 to 15.15 | 0.1154 | 0.1083 | 0.0020 | 0.0049 | 0.0002 |
| 15.15 to 15.91 | 0.1371 | 0.1298 | 0.0020 | 0.0053 | 0.0001 |
| 15.91 to 16.67 | 0.0665 | 0.0630 | 0.0005 | 0.0029 | 0.0001 |
| 16.67 to 17.43 | 0.0927 | 0.0887 | 0.0017 | 0.0022 | 0.0001 |
| 17.43 to 18.19 | 0.0614 | 0.0582 | 0.0014 | 0.0017 | 0.0000 |
| 18.19 to 18.94 | 0.0533 | 0.0510 | 0.0012 | 0.0011 | 0.0000 |
| 18.94 to 19.70 | 0.0860 | 0.0832 | 0.0011 | 0.0017 | 0.0000 |
| 19.70 to 20.46 | 0.1315 | 0.1265 | 0.0010 | 0.0039 | 0.0001 |
| 20.46 to 21.22 | 0.0748 | 0.0726 | 0.0004 | 0.0018 | 0.0000 |
| 21.97 to 22.73 | 0.0500 | 0.0474 | 0.0025 | 0.0001 | 0.0000 |

#### Heat capacity and entropy

With x = hν/kT, a mode adds k·x²eˣ/(eˣ − 1)² to the heat capacity, k[x/(eˣ − 1) − ln(1 − e⁻ˣ)] to the entropy, and hν/2 + kT ln(1 − e⁻ˣ) to the free energy. These are averaged over the mesh, and given per atom. The mean square frequency is 142.40 THz², which corresponds to a Debye temperature of (h/k)·√(5⟨ν²⟩/3) = 739 K.

| T (K) | Free energy (meV) | Energy (meV) | Entropy (k) | Cv (k) | Cv (J/(g K)) |
| --- | --- | --- | --- | --- | --- |
| 0 | 63.85 | 63.85 | 0.0000 | 0.0000 | 0.0000 |
| 30 | 63.79 | 64.02 | 0.0895 | 0.2122 | 0.0231 |
| 40 | 63.68 | 64.26 | 0.1683 | 0.3419 | 0.0372 |
| 50 | 63.49 | 64.61 | 0.2584 | 0.4696 | 0.0510 |
| 75 | 62.67 | 65.94 | 0.5057 | 0.7641 | 0.0831 |
| 100 | 61.31 | 67.88 | 0.7622 | 1.0281 | 0.1118 |
| 125 | 59.39 | 70.36 | 1.0180 | 1.2702 | 0.1381 |
| 150 | 56.92 | 73.33 | 1.2694 | 1.4904 | 0.1620 |
| 200 | 50.41 | 80.58 | 1.7508 | 1.8574 | 0.2019 |
| 250 | 41.89 | 89.20 | 2.1961 | 2.1294 | 0.2315 |
| 300 | 31.54 | 98.82 | 2.6027 | 2.3258 | 0.2528 |
| 350 | 19.51 | 109.17 | 2.9725 | 2.4678 | 0.2683 |
| 400 | 5.97 | 120.03 | 3.3092 | 2.5719 | 0.2796 |
| 450 | −8.96 | 131.29 | 3.6168 | 2.6496 | 0.2880 |
| 500 | −25.16 | 142.84 | 3.8992 | 2.7087 | 0.2945 |
| 600 | −60.98 | 166.56 | 4.4008 | 2.7905 | 0.3034 |
| 700 | −100.82 | 190.85 | 4.8352 | 2.8428 | 0.3090 |
| 800 | −144.16 | 215.51 | 5.2172 | 2.8779 | 0.3128 |
| 900 | −190.61 | 240.42 | 5.5577 | 2.9026 | 0.3155 |
| 1000 | −239.85 | 265.51 | 5.8645 | 2.9205 | 0.3175 |

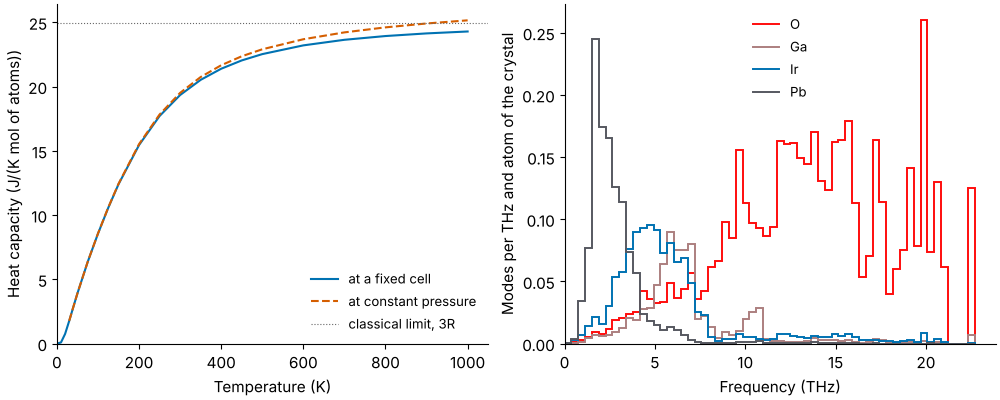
The lattice's heat capacity in S4 (left), and the density of the phonons from which it comes, divided among the elements by their shares of each mode's kinetic energy (right).

#### Stiffness

The cell was strained by ±0.6% in each of the six Voigt directions, with shears as engineering strains, and its atoms were relaxed each time. x, y and z are the Cartesian axes in which the conventional cell's unit vectors are a = (1.000, 0.000, 0.000), b = (0.000, 1.000, 0.000), c = (−0.049, 0.000, 0.999). Stresses are in GPa, and positive in tension.

| Strain | xx | yy | zz | yz | xz | xy | Energy (meV/atom) | Largest shift (Å) |
| --- | --- | --- | --- | --- | --- | --- | --- | --- |
| +xx | 1.642 | 0.822 | 0.525 | 0.000 | 0.013 | 0.000 | 0.378 | 0.006 |
| −xx | −1.695 | −0.861 | −0.555 | 0.000 | −0.009 | 0.000 | 0.386 | 0.006 |
| +yy | 0.823 | 1.816 | 0.511 | 0.000 | 0.023 | 0.000 | 0.417 | 0.016 |
| −yy | −0.862 | −1.866 | −0.533 | 0.000 | −0.029 | 0.000 | 0.425 | 0.016 |
| +zz | 0.533 | 0.508 | 1.604 | 0.000 | 0.042 | 0.000 | 0.368 | 0.013 |
| −zz | −0.547 | −0.534 | −1.642 | 0.000 | −0.043 | 0.000 | 0.375 | 0.014 |
| +yz | −0.002 | 0.001 | −0.001 | 0.339 | 0.000 | −0.070 | 0.078 | 0.007 |
| −yz | −0.002 | 0.001 | −0.001 | −0.339 | 0.000 | 0.070 | 0.078 | 0.007 |
| +xz | 0.007 | 0.023 | 0.037 | 0.000 | 0.337 | 0.000 | 0.078 | 0.009 |
| −xz | −0.015 | −0.029 | −0.045 | 0.000 | −0.339 | 0.000 | 0.078 | 0.009 |
| +xy | −0.006 | 0.000 | −0.003 | −0.070 | −0.001 | 0.531 | 0.122 | 0.008 |
| −xy | −0.006 | 0.000 | −0.003 | 0.070 | −0.001 | −0.531 | 0.122 | 0.008 |

Each column of the stiffness is the difference between two such stresses over 0.012. So C₁₁ = (1.642 − (−1.695))/0.012 = 278.1 GPa. Making the matrix symmetric and giving it the relaxed structure's symmetry changes no entry by more than 0.2 GPa.

| C (GPa) | xx | yy | zz | yz | xz | xy |
| --- | --- | --- | --- | --- | --- | --- |
| xx | 278.1 | 140.4 | 90.0 | 0.0 | 1.8 | 0.0 |
| yy | 140.4 | 306.9 | 86.9 | 0.0 | 4.3 | 0.0 |
| zz | 90.0 | 86.9 | 270.5 | 0.0 | 7.0 | 0.0 |
| yz | 0.0 | 0.0 | 0.0 | 56.6 | 0.0 | −11.6 |
| xz | 1.8 | 4.3 | 7.0 | 0.0 | 56.3 | 0.0 |
| xy | 0.0 | 0.0 | 0.0 | −11.6 | 0.0 | 88.5 |

Its least eigenvalue is 52.8 GPa, so it resists every strain. Its inverse is the compliance S, and one over the sum of S's upper left nine entries is the static bulk modulus under even pressure, 163.0 GPa.

#### Grüneisen parameters

The force constants were calculated again in each of the twelve strained cells. A mode with eigenvector e and angular frequency ω then has γᵢ = −⟨e|∂D/∂εᵢ|e⟩/(2ω²) = −∂ln ω/∂εᵢ, where D is the dynamical matrix, and its volume parameter is the mean of γ along x, y and z. The optical modes at Γ are these. Each tensor is given the relaxed structure's symmetry, since a supercell can have less. Modes within 0.005 THz share their mean. No separate long-range electric term is added to the phonons, so the splitting of longitudinal from transverse optical modes is missing at Γ and rough near it.

| Mode | THz | Mostly | γ xx | γ yy | γ zz | γ volume |
| --- | --- | --- | --- | --- | --- | --- |
| 4 | 0.96 | Pb 86% | −3.31 | 4.66 | 6.79 | 2.72 |
| 5 | 1.30 | Pb 95% | 1.33 | −2.51 | 1.99 | 0.27 |
| 6 | 1.47 | Pb 94% | 2.98 | −2.59 | 4.93 | 1.77 |
| 7 | 1.74 | Pb 94% | 1.56 | 2.91 | 3.69 | 2.72 |
| 8 | 1.91 | Pb 80% | 3.80 | 1.69 | 2.86 | 2.78 |
| 9 | 1.95 | Pb 94% | 1.38 | 0.07 | 2.72 | 1.39 |
| 10 | 1.95 | Pb 96% | 2.91 | −0.23 | 2.06 | 1.58 |
| 11 | 2.30 | Pb 76% | 2.94 | 0.92 | 1.54 | 1.80 |
| 12 | 2.31 | Pb 47% | 1.48 | 1.55 | 4.20 | 2.41 |
| 13 | 2.57 | Pb 92% | 2.05 | 1.25 | 1.15 | 1.48 |
| 14 | 2.67 | Pb 96% | 4.35 | 2.03 | 2.13 | 2.84 |
| 15 | 2.72 | Pb 51% | 1.71 | 0.01 | 1.16 | 0.96 |
| 16 | 2.75 | Ir 63% | 1.87 | 0.83 | 1.88 | 1.53 |
| 17 | 2.90 | Pb 58% | 3.25 | 2.22 | 2.24 | 2.57 |
| 18 | 3.19 | Pb 98% | 0.88 | 3.56 | 2.02 | 2.15 |
| 19 | 3.40 | Ir 65% | 1.22 | 0.60 | 1.30 | 1.04 |
| 20 | 3.51 | Pb 72% | 0.92 | 1.24 | 0.82 | 0.99 |
| 21 | 3.52 | Pb 70% | 1.12 | 1.98 | 0.53 | 1.21 |
| 22 | 3.73 | Pb 94% | 2.18 | 1.95 | 1.40 | 1.84 |
| 23 | 3.73 | Ir 51% | 2.18 | 1.95 | 1.40 | 1.84 |
| 24 | 3.96 | Ir 52% | 1.37 | 1.63 | 0.94 | 1.31 |
| 25 | 4.17 | Ir 90% | 0.16 | −0.24 | −0.01 | −0.03 |
| 26 | 4.22 | Pb 64% | 1.85 | 1.91 | 0.81 | 1.53 |
| 27 | 4.24 | Ga 70% | 1.44 | 0.78 | 0.59 | 0.94 |
| 28 | 4.35 | Ir 79% | 0.89 | 0.75 | 0.59 | 0.74 |
| 29 | 4.52 | O 62% | −0.10 | 0.76 | −1.52 | −0.29 |
| 30 | 4.69 | Ir 68% | 1.57 | 0.85 | 0.99 | 1.14 |
| 31 | 4.86 | Ir 71% | 0.61 | 0.70 | 1.08 | 0.80 |
| 32 | 5.05 | Ga 40% | 0.83 | 0.64 | 1.56 | 1.01 |
| 33 | 5.13 | Ga 57% | 0.94 | 0.59 | 0.54 | 0.69 |
| 34 | 5.21 | Ir 53% | 0.62 | 0.56 | 1.14 | 0.77 |
| 35 | 5.39 | Ga 61% | 2.30 | 1.74 | 2.49 | 2.18 |
| 36 | 5.67 | Ga 45% | 2.11 | 0.92 | 2.23 | 1.75 |
| 37 | 5.80 | Ir 89% | 0.46 | 0.49 | 1.06 | 0.67 |
| 38 | 5.81 | Ir 45% | 0.43 | 0.41 | 0.85 | 0.56 |
| 39 | 5.92 | Ga 73% | 1.92 | 0.21 | 2.72 | 1.61 |
| 40 | 6.09 | Ga 74% | 1.58 | 1.15 | 1.34 | 1.36 |
| 41 | 6.24 | Ga 76% | 1.92 | 1.23 | 2.04 | 1.73 |
| 42 | 6.29 | Ir 64% | 1.09 | 0.79 | 1.65 | 1.18 |
| 43 | 6.61 | Ir 70% | 0.80 | 0.93 | 1.82 | 1.18 |
| 44 | 6.71 | Ir 56% | 1.62 | 3.02 | 1.15 | 1.93 |
| 45 | 6.78 | Ir 42% | 0.68 | 0.68 | 0.29 | 0.55 |
| 46 | 6.80 | Ga 53% | 1.74 | 0.94 | 1.85 | 1.51 |
| 47 | 7.10 | Ir 48% | 0.48 | 0.77 | 0.51 | 0.59 |
| 48 | 7.18 | Ga 50% | 1.43 | 1.48 | 1.26 | 1.39 |
| 49 | 7.75 | Ir 54% | 1.76 | 1.83 | 1.04 | 1.54 |
| 50 | 7.76 | O 71% | 2.11 | 0.88 | 1.07 | 1.35 |
| 51 | 8.05 | O 53% | 0.94 | 0.69 | 0.98 | 0.87 |
| 52 | 8.10 | O 37% | 1.31 | 1.36 | 1.21 | 1.29 |
| 53 | 8.31 | O 98% | 1.08 | 0.58 | 1.22 | 0.96 |
| 54 | 8.51 | O 96% | 0.91 | 0.82 | 1.54 | 1.09 |
| 55 | 8.79 | O 91% | 1.83 | 1.05 | 1.54 | 1.48 |
| 56 | 8.86 | O 95% | 1.43 | 0.07 | 1.49 | 0.99 |
| 57 | 9.36 | O 68% | 1.48 | 1.22 | 0.74 | 1.15 |
| 58 | 9.54 | O 90% | 2.10 | 0.77 | 2.03 | 1.63 |
| 59 | 9.62 | O 97% | 0.99 | 0.09 | 1.03 | 0.70 |
| 60 | 9.75 | O 85% | 0.64 | 1.37 | 0.87 | 0.96 |
| 61 | 10.34 | O 98% | 1.31 | 0.49 | 1.80 | 1.20 |
| 62 | 10.44 | O 74% | 1.05 | 0.91 | 1.34 | 1.10 |
| 63 | 10.64 | Ga 55% | 0.98 | 2.80 | 0.00 | 1.26 |
| 64 | 11.02 | Ga 49% | 1.14 | 2.20 | 0.51 | 1.28 |
| 65 | 11.31 | O 99% | 0.80 | 0.44 | 1.89 | 1.04 |
| 66 | 11.48 | O 91% | 1.64 | 0.47 | 1.13 | 1.08 |
| 67 | 11.50 | O 95% | 0.98 | 0.95 | 0.96 | 0.96 |
| 68 | 11.65 | O 99% | 1.23 | 1.05 | 2.38 | 1.55 |
| 69 | 11.66 | O 93% | 1.70 | 1.52 | 1.78 | 1.67 |
| 70 | 11.84 | O 96% | 2.18 | 0.94 | 1.47 | 1.53 |
| 71 | 11.87 | O 83% | 1.04 | 0.77 | 0.89 | 0.90 |
| 72 | 11.93 | O 99% | 0.67 | 1.15 | 1.56 | 1.13 |
| 73 | 12.43 | O 99% | 1.05 | 0.81 | 1.37 | 1.07 |
| 74 | 12.72 | O 96% | 0.90 | 1.11 | 1.05 | 1.02 |
| 75 | 12.75 | O 96% | 1.64 | −0.02 | 1.69 | 1.10 |
| 76 | 13.07 | O 92% | 0.91 | 1.15 | 1.17 | 1.08 |
| 77 | 13.18 | O 98% | 0.98 | 0.43 | 0.63 | 0.68 |
| 78 | 13.26 | O 95% | 1.36 | 0.36 | 1.72 | 1.15 |
| 79 | 13.49 | O 97% | 1.21 | 0.86 | 1.12 | 1.06 |
| 80 | 13.52 | O 95% | 1.35 | 0.96 | 0.56 | 0.96 |
| 81 | 13.64 | O 97% | 1.13 | 0.47 | 1.70 | 1.10 |
| 82 | 13.68 | O 88% | 1.11 | 1.67 | 0.35 | 1.05 |
| 83 | 13.92 | O 95% | 1.32 | 1.91 | 0.63 | 1.29 |
| 84 | 14.08 | O 91% | 2.21 | 2.02 | 1.19 | 1.81 |
| 85 | 14.13 | O 96% | 1.78 | 1.52 | 1.13 | 1.48 |
| 86 | 14.45 | O 93% | 1.38 | 1.01 | 0.56 | 0.98 |
| 87 | 14.88 | O 99% | 2.18 | 2.02 | 1.20 | 1.80 |
| 88 | 15.04 | O 91% | 1.55 | 2.54 | 0.77 | 1.62 |
| 89 | 15.07 | O 96% | 1.79 | 2.23 | −0.09 | 1.31 |
| 90 | 15.24 | O 93% | 1.06 | 0.85 | 1.17 | 1.02 |
| 91 | 15.51 | O 99% | 1.64 | 2.03 | 0.79 | 1.49 |
| 92 | 15.59 | O 99% | 1.60 | 2.01 | 0.93 | 1.51 |
| 93 | 15.63 | O 91% | 1.89 | 2.28 | 1.17 | 1.78 |
| 94 | 15.67 | O 93% | 1.24 | 1.17 | 1.30 | 1.24 |
| 95 | 15.84 | O 97% | 1.61 | 2.22 | 1.29 | 1.71 |
| 96 | 16.07 | O 98% | 1.86 | 1.72 | 1.35 | 1.64 |
| 97 | 16.35 | O 95% | 1.72 | 1.32 | 1.44 | 1.49 |
| 98 | 16.63 | O 95% | 1.77 | 2.12 | 1.36 | 1.75 |
| 99 | 16.67 | O 89% | 1.23 | 0.79 | 1.27 | 1.10 |
| 100 | 16.99 | O 96% | 1.96 | 1.55 | 1.00 | 1.50 |
| 101 | 17.14 | O 98% | 2.25 | 1.81 | 0.96 | 1.67 |
| 102 | 17.28 | O 99% | 1.55 | 2.00 | 0.91 | 1.49 |
| 103 | 17.46 | O 94% | 1.96 | 1.63 | 0.58 | 1.39 |
| 104 | 18.07 | O 87% | 0.48 | 2.68 | 0.62 | 1.26 |
| 105 | 18.44 | O 95% | 1.50 | 1.82 | 1.06 | 1.46 |
| 106 | 18.58 | O 93% | 2.00 | 1.51 | 0.92 | 1.47 |
| 107 | 18.90 | O 98% | 1.91 | 1.32 | 0.89 | 1.37 |
| 108 | 19.15 | O 94% | 0.28 | 0.90 | 3.61 | 1.60 |
| 109 | 19.19 | O 98% | 2.30 | 0.69 | 1.14 | 1.38 |
| 110 | 19.34 | O 99% | 0.31 | 3.07 | −0.66 | 0.91 |
| 111 | 19.85 | O 95% | 0.71 | 0.95 | 2.36 | 1.34 |
| 112 | 19.89 | O 94% | 0.83 | 0.96 | 2.20 | 1.33 |
| 113 | 19.95 | O 96% | 1.74 | 1.09 | 1.09 | 1.30 |
| 114 | 19.99 | O 99% | 0.47 | 1.02 | 2.88 | 1.45 |
| 115 | 20.53 | O 95% | 1.54 | 1.30 | 0.93 | 1.26 |
| 116 | 20.67 | O 98% | 1.57 | 1.12 | 0.99 | 1.23 |
| 117 | 20.84 | O 99% | 1.03 | 1.00 | 2.05 | 1.36 |
| 118 | 20.98 | O 99% | 1.05 | 1.01 | 2.05 | 1.37 |
| 119 | 22.42 | O 95% | 0.94 | 1.96 | 0.29 | 1.06 |
| 120 | 22.60 | O 96% | 1.07 | 1.77 | 0.41 | 1.08 |

Over the whole mesh, with the branches numbered by frequency at each wave vector:

| Branch | Range (THz) | Mean γ | Its standard deviation | Heat capacity at 300 K (k) | Mostly |
| --- | --- | --- | --- | --- | --- |
| 1 | 0.32 to 1.62 | 0.74 | 0.42 | 0.997 | Pb 77% |
| 2 | 0.39 to 1.76 | 1.25 | 0.74 | 0.996 | Pb 70% |
| 3 | 0.62 to 1.82 | 1.50 | 0.54 | 0.995 | Pb 80% |
| 4 | 0.98 to 1.90 | 1.59 | 0.47 | 0.994 | Pb 88% |
| 5 | 1.33 to 1.96 | 1.65 | 0.38 | 0.994 | Pb 91% |
| 6 | 1.45 to 2.02 | 1.90 | 0.54 | 0.993 | Pb 85% |
| 7 | 1.68 to 2.05 | 2.09 | 0.52 | 0.993 | Pb 87% |
| 8 | 1.76 to 2.14 | 1.89 | 0.65 | 0.992 | Pb 84% |
| 9 | 1.85 to 2.29 | 1.89 | 0.70 | 0.991 | Pb 87% |
| 10 | 1.96 to 2.40 | 1.70 | 0.48 | 0.989 | Pb 85% |
| 11 | 2.25 to 2.52 | 1.72 | 0.37 | 0.988 | Pb 81% |
| 12 | 2.31 to 2.68 | 1.75 | 0.34 | 0.987 | Pb 75% |
| 13 | 2.45 to 2.83 | 1.94 | 0.27 | 0.985 | Pb 72% |
| 14 | 2.49 to 2.92 | 1.90 | 0.31 | 0.984 | Pb 72% |
| 15 | 2.56 to 2.99 | 1.49 | 0.35 | 0.983 | Pb 54% |
| 16 | 2.69 to 3.09 | 1.51 | 0.31 | 0.982 | Pb 58% |
| 17 | 2.89 to 3.23 | 1.44 | 0.41 | 0.980 | Pb 59% |
| 18 | 3.06 to 3.36 | 1.47 | 0.38 | 0.978 | Pb 58% |
| 19 | 3.12 to 3.54 | 1.42 | 0.38 | 0.977 | Pb 49% |
| 20 | 3.20 to 3.70 | 1.41 | 0.34 | 0.975 | Pb 43% |
| 21 | 3.34 to 3.79 | 1.45 | 0.38 | 0.973 | Ir 40% |
| 22 | 3.45 to 4.01 | 1.43 | 0.40 | 0.971 | Ir 42% |
| 23 | 3.56 to 4.10 | 1.31 | 0.33 | 0.969 | Ir 43% |
| 24 | 3.78 to 4.29 | 1.23 | 0.29 | 0.967 | Ir 45% |
| 25 | 3.95 to 4.36 | 1.17 | 0.30 | 0.965 | Ir 52% |
| 26 | 4.03 to 4.51 | 1.04 | 0.32 | 0.962 | Ir 51% |
| 27 | 4.12 to 4.59 | 0.92 | 0.29 | 0.960 | Ir 51% |
| 28 | 4.24 to 4.72 | 0.91 | 0.31 | 0.958 | Ir 50% |
| 29 | 4.42 to 4.87 | 1.02 | 0.30 | 0.956 | Ir 53% |
| 30 | 4.54 to 4.91 | 0.99 | 0.27 | 0.953 | Ir 51% |
| 31 | 4.80 to 5.06 | 0.90 | 0.19 | 0.950 | Ir 50% |
| 32 | 4.92 to 5.23 | 0.87 | 0.21 | 0.947 | Ir 49% |
| 33 | 4.99 to 5.41 | 0.96 | 0.35 | 0.944 | Ir 45% |
| 34 | 5.13 to 5.53 | 1.27 | 0.36 | 0.942 | Ir 46% |
| 35 | 5.22 to 5.83 | 1.31 | 0.37 | 0.939 | Ir 39% |
| 36 | 5.33 to 5.87 | 1.18 | 0.30 | 0.936 | Ir 40% |
| 37 | 5.49 to 5.99 | 1.05 | 0.20 | 0.933 | Ir 41% |
| 38 | 5.62 to 6.12 | 1.14 | 0.23 | 0.930 | Ir 37% |
| 39 | 5.73 to 6.26 | 1.18 | 0.18 | 0.928 | Ga 40% |
| 40 | 5.79 to 6.34 | 1.23 | 0.22 | 0.926 | Ga 46% |
| 41 | 5.92 to 6.40 | 1.16 | 0.19 | 0.923 | Ir 40% |
| 42 | 6.04 to 6.51 | 1.18 | 0.22 | 0.919 | Ga 44% |
| 43 | 6.09 to 6.70 | 1.15 | 0.24 | 0.916 | Ir 39% |
| 44 | 6.41 to 6.76 | 1.22 | 0.22 | 0.912 | Ir 37% |
| 45 | 6.48 to 6.87 | 1.25 | 0.28 | 0.909 | Ga 40% |
| 46 | 6.64 to 6.99 | 1.19 | 0.29 | 0.906 | Ga 40% |
| 47 | 6.75 to 7.15 | 1.14 | 0.33 | 0.903 | Ga 42% |
| 48 | 6.82 to 7.36 | 1.19 | 0.27 | 0.900 | Ga 45% |
| 49 | 7.09 to 7.73 | 1.24 | 0.21 | 0.892 | Ir 43% |
| 50 | 7.21 to 7.88 | 1.22 | 0.16 | 0.888 | O 53% |
| 51 | 7.42 to 8.05 | 1.08 | 0.11 | 0.881 | O 56% |
| 52 | 7.99 to 8.32 | 1.21 | 0.10 | 0.869 | O 77% |
| 53 | 8.21 to 8.84 | 1.25 | 0.15 | 0.859 | O 88% |
| 54 | 8.44 to 9.07 | 1.10 | 0.17 | 0.850 | O 89% |
| 55 | 8.64 to 9.40 | 1.19 | 0.18 | 0.844 | O 89% |
| 56 | 8.89 to 9.54 | 1.09 | 0.10 | 0.835 | O 91% |
| 57 | 9.06 to 9.74 | 1.17 | 0.09 | 0.829 | O 86% |
| 58 | 9.42 to 9.81 | 1.22 | 0.15 | 0.823 | O 89% |
| 59 | 9.58 to 9.92 | 1.13 | 0.16 | 0.819 | O 88% |
| 60 | 9.72 to 10.04 | 1.18 | 0.16 | 0.814 | O 85% |
| 61 | 10.00 to 10.43 | 1.21 | 0.11 | 0.807 | O 83% |
| 62 | 10.05 to 10.55 | 1.24 | 0.10 | 0.801 | O 72% |
| 63 | 10.22 to 10.76 | 1.19 | 0.10 | 0.795 | O 67% |
| 64 | 10.47 to 11.00 | 1.20 | 0.12 | 0.789 | O 71% |
| 65 | 10.59 to 11.30 | 1.14 | 0.16 | 0.781 | O 86% |
| 66 | 10.84 to 11.45 | 1.14 | 0.13 | 0.775 | O 88% |
| 67 | 11.06 to 11.82 | 1.24 | 0.12 | 0.763 | O 94% |
| 68 | 11.44 to 11.96 | 1.23 | 0.10 | 0.754 | O 94% |
| 69 | 11.61 to 12.10 | 1.19 | 0.13 | 0.748 | O 94% |
| 70 | 11.79 to 12.28 | 1.20 | 0.12 | 0.742 | O 94% |
| 71 | 11.85 to 12.43 | 1.12 | 0.12 | 0.738 | O 94% |
| 72 | 11.96 to 12.54 | 1.12 | 0.11 | 0.734 | O 94% |
| 73 | 12.19 to 12.59 | 1.05 | 0.09 | 0.728 | O 95% |
| 74 | 12.33 to 12.73 | 1.06 | 0.11 | 0.722 | O 95% |
| 75 | 12.36 to 12.83 | 1.09 | 0.10 | 0.718 | O 95% |
| 76 | 12.73 to 13.07 | 1.08 | 0.09 | 0.711 | O 96% |
| 77 | 12.86 to 13.15 | 1.07 | 0.08 | 0.705 | O 96% |
| 78 | 13.01 to 13.30 | 1.06 | 0.10 | 0.700 | O 95% |
| 79 | 13.18 to 13.58 | 1.17 | 0.14 | 0.693 | O 95% |
| 80 | 13.32 to 13.67 | 1.15 | 0.16 | 0.689 | O 96% |
| 81 | 13.46 to 13.84 | 1.20 | 0.15 | 0.682 | O 95% |
| 82 | 13.61 to 13.92 | 1.02 | 0.15 | 0.677 | O 93% |
| 83 | 13.77 to 14.07 | 1.25 | 0.18 | 0.672 | O 94% |
| 84 | 13.93 to 14.21 | 1.33 | 0.18 | 0.666 | O 95% |
| 85 | 14.10 to 14.39 | 1.33 | 0.29 | 0.660 | O 93% |
| 86 | 14.20 to 14.68 | 1.38 | 0.28 | 0.653 | O 93% |
| 87 | 14.49 to 14.91 | 1.51 | 0.16 | 0.644 | O 94% |
| 88 | 14.60 to 15.05 | 1.46 | 0.16 | 0.639 | O 94% |
| 89 | 14.69 to 15.18 | 1.47 | 0.11 | 0.632 | O 94% |
| 90 | 14.76 to 15.36 | 1.46 | 0.14 | 0.628 | O 94% |
| 91 | 14.91 to 15.50 | 1.46 | 0.10 | 0.622 | O 95% |
| 92 | 15.00 to 15.66 | 1.42 | 0.12 | 0.618 | O 95% |
| 93 | 15.23 to 15.80 | 1.48 | 0.15 | 0.612 | O 94% |
| 94 | 15.44 to 15.86 | 1.56 | 0.14 | 0.607 | O 94% |
| 95 | 15.65 to 15.99 | 1.57 | 0.13 | 0.602 | O 95% |
| 96 | 15.77 to 16.16 | 1.55 | 0.08 | 0.597 | O 95% |
| 97 | 16.01 to 16.38 | 1.53 | 0.14 | 0.588 | O 95% |
| 98 | 16.12 to 16.64 | 1.56 | 0.15 | 0.581 | O 95% |
| 99 | 16.66 to 17.14 | 1.47 | 0.29 | 0.561 | O 95% |
| 100 | 16.91 to 17.26 | 1.45 | 0.17 | 0.555 | O 96% |
| 101 | 17.01 to 17.44 | 1.45 | 0.09 | 0.549 | O 96% |
| 102 | 17.25 to 17.48 | 1.44 | 0.09 | 0.545 | O 96% |
| 103 | 17.40 to 17.57 | 1.42 | 0.10 | 0.541 | O 96% |
| 104 | 17.51 to 18.13 | 1.35 | 0.16 | 0.529 | O 93% |
| 105 | 17.88 to 18.52 | 1.51 | 0.03 | 0.511 | O 95% |
| 106 | 18.51 to 19.03 | 1.46 | 0.02 | 0.497 | O 96% |
| 107 | 18.81 to 19.11 | 1.46 | 0.02 | 0.489 | O 97% |
| 108 | 19.14 to 19.20 | 1.58 | 0.13 | 0.482 | O 96% |
| 109 | 19.18 to 19.64 | 1.34 | 0.13 | 0.475 | O 97% |
| 110 | 19.31 to 19.81 | 1.22 | 0.15 | 0.467 | O 96% |
| 111 | 19.78 to 19.89 | 1.37 | 0.04 | 0.460 | O 97% |
| 112 | 19.82 to 19.91 | 1.32 | 0.04 | 0.458 | O 95% |
| 113 | 19.87 to 19.96 | 1.32 | 0.02 | 0.457 | O 96% |
| 114 | 19.89 to 20.17 | 1.32 | 0.08 | 0.454 | O 96% |
| 115 | 20.23 to 20.54 | 1.27 | 0.01 | 0.441 | O 97% |
| 116 | 20.37 to 20.73 | 1.18 | 0.05 | 0.436 | O 95% |
| 117 | 20.73 to 20.92 | 1.39 | 0.02 | 0.427 | O 98% |
| 118 | 20.76 to 20.98 | 1.39 | 0.02 | 0.425 | O 98% |
| 119 | 22.38 to 22.70 | 1.06 | 0.01 | 0.373 | O 95% |
| 120 | 22.52 to 22.73 | 1.07 | 0.01 | 0.370 | O 95% |

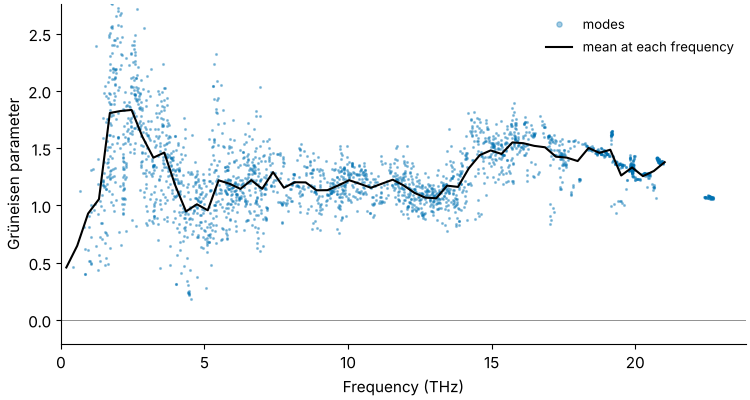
The volume Grüneisen parameters of 2,500 modes of S4 picked at random from the mesh, of which 14 lie outside the plot. A positive one softens as the crystal swells. Modes with a negative one hold 0.0% of the heat capacity at 300 K.

#### Expansion to first order

Warming at a fixed cell builds up a thermal pressure, positive in compression, whose slope with temperature is Σ c·γᵢ/V over the modes, where c is a mode's heat capacity. Letting the cell yield turns that into α = S·Σ c·γ/V. At 300 K, Cv = 2.3258 k per atom and V = 12.195 Å³ per atom, so Cv/V = 2.6331 MPa/K.

| Direction | γ, weighted by heat capacity | Thermal pressure's slope (MPa/K) | α (10⁻⁶/K) |
| --- | --- | --- | --- |
| xx | 1.358 | 3.577 | 7.86 |
| yy | 1.181 | 3.109 | 3.78 |
| zz | 1.377 | 3.626 | 9.43 |
| yz | 0.000 | 0.000 | 0.00 |
| xz | 0.158 | 0.417 | 5.69 |
| xy | 0.000 | 0.000 | 0.00 |

The first three add up to a volume coefficient of 21.1×10⁻⁶/K, and the shears are engineering strains. The tensor's principal values are 3.8, 5.7, 11.6×10⁻⁶/K. Zero-point motion alone swells the static cell by 0.66% in volume. The heat capacity at constant pressure adds T·V·α·C·α, which is 0.0203 k per atom at 300 K.

| T (K) | γ = αBV/Cv | α along a (10⁻⁶/K) | along b | along c | α volume | Volume over the static one (%) | Cp (J/(K mol of atoms)) |
| --- | --- | --- | --- | --- | --- | --- | --- |
| 30 | 1.577 | 0.43 | 0.07 | 1.67 | 2.32 | 0.661 | 1.765 |
| 40 | 1.540 | 0.90 | 0.20 | 2.35 | 3.66 | 0.664 | 2.844 |
| 50 | 1.496 | 1.37 | 0.37 | 2.92 | 4.88 | 0.668 | 3.906 |
| 75 | 1.415 | 2.42 | 0.75 | 4.09 | 7.51 | 0.684 | 6.359 |
| 100 | 1.369 | 3.36 | 1.11 | 5.05 | 9.77 | 0.705 | 8.561 |
| 125 | 1.342 | 4.22 | 1.49 | 5.87 | 11.84 | 0.733 | 10.584 |
| 150 | 1.327 | 5.01 | 1.89 | 6.59 | 13.74 | 0.765 | 12.430 |
| 200 | 1.313 | 6.29 | 2.65 | 7.73 | 16.94 | 0.842 | 15.517 |
| 250 | 1.308 | 7.21 | 3.29 | 8.55 | 19.33 | 0.933 | 17.824 |
| 300 | 1.305 | 7.86 | 3.78 | 9.14 | 21.07 | 1.034 | 19.506 |
| 350 | 1.304 | 8.33 | 4.15 | 9.57 | 22.34 | 1.142 | 20.738 |
| 400 | 1.303 | 8.66 | 4.43 | 9.88 | 23.27 | 1.257 | 21.656 |
| 450 | 1.302 | 8.91 | 4.64 | 10.11 | 23.96 | 1.375 | 22.354 |
| 500 | 1.302 | 9.10 | 4.80 | 10.29 | 24.49 | 1.496 | 22.897 |
| 600 | 1.302 | 9.36 | 5.02 | 10.54 | 25.22 | 1.745 | 23.679 |
| 700 | 1.301 | 9.52 | 5.17 | 10.69 | 25.69 | 1.999 | 24.213 |
| 800 | 1.301 | 9.63 | 5.27 | 10.80 | 26.00 | 2.258 | 24.603 |
| 900 | 1.301 | 9.71 | 5.33 | 10.87 | 26.22 | 2.519 | 24.905 |
| 1000 | 1.301 | 9.77 | 5.38 | 10.93 | 26.38 | 2.782 | 25.151 |

Under 30 K the mesh is too coarse for the few modes that count.

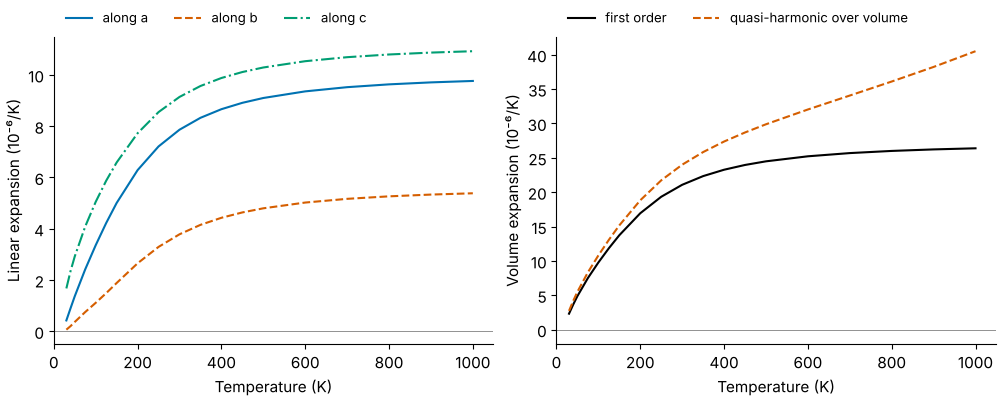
The coefficients of thermal expansion of S4, along the conventional cell's axes to first order (left) and of its volume (right). The quasi-harmonic curve ends where its least free energy leaves the volumes in the fit, or at 1,000 K.

#### The quasi-harmonic approximation over volume

At each of these volumes the cell's shape and the atoms were relaxed in the static potential, and the phonons were calculated again. Energies are in meV per atom, the static one being measured from the static minimum.

| Change (%) | Volume (Å³/atom) | Static energy | Static pressure (GPa) | Lowest mode (THz) | Mean (THz) | Phonons' free energy at 0 K | 300 K | 600 K | 900 K | In the fit |
| --- | --- | --- | --- | --- | --- | --- | --- | --- | --- | --- |
| −3.5 | 11.768 | 8.11 | 6.282 | 0.33 | 10.756 | 66.73 | 35.90 | −53.69 | −180.12 | yes |
| −2.0 | 11.951 | 2.58 | 3.443 | 0.33 | 10.557 | 65.49 | 34.06 | −56.75 | −184.52 | yes |
| −1.0 | 12.073 | 0.63 | 1.677 | 0.32 | 10.424 | 64.66 | 32.80 | −58.86 | −187.57 | yes |
| 0.0 | 12.195 | 0.00 | 0.000 | 0.32 | 10.292 | 63.85 | 31.54 | −60.98 | −190.61 | yes |
| 1.0 | 12.317 | 0.61 | −1.586 | 0.32 | 10.160 | 63.03 | 30.23 | −63.20 | −193.82 | yes |
| 2.0 | 12.439 | 2.39 | −3.086 | 0.31 | 10.030 | 62.22 | 28.93 | −65.41 | −197.02 | yes |
| 3.5 | 12.622 | 7.13 | −5.180 | 0.31 | 9.837 | 61.02 | 26.92 | −68.86 | −202.03 | yes |
| 5.0 | 12.805 | 14.15 | −7.093 | 0.30 | 9.647 | 59.84 | 24.86 | −72.44 | −207.24 | yes |
| 7.0 | 13.049 | 26.72 | −9.368 | 0.29 | 9.398 | 58.30 | 21.97 | −77.54 | −214.68 | yes |
| 9.5 | 13.354 | 46.90 | −11.743 | 0.26 | 9.097 | 56.44 | 17.94 | −84.84 | −225.40 | yes |

The static energy is fitted by a third-order Birch–Murnaghan curve, which gives the calculated pressures within 0.10 GPa, and the phonons' free energy by a parabola, which misses it at 300 K by at most 0.106 meV per atom. Their sum F is least at the equilibrium volume. There B = V·∂²F/∂V², α = (∂s/∂V)/B with s the entropy, and Cp = Cv + T·V·B·α².

| T (K) | Volume (Å³/atom) | B (GPa) | α volume (10⁻⁶/K) | The same to first order | Cp (J/(K mol of atoms)) |
| --- | --- | --- | --- | --- | --- |
| 0 | 12.2748 | 159.0 | 0.0 | 0.0 | 0.000 |
| 50 | 12.2764 | 158.5 | 5.5 | 4.9 | 3.946 |
| 75 | 12.2784 | 158.0 | 8.3 | 7.5 | 6.415 |
| 100 | 12.2815 | 157.4 | 10.8 | 9.8 | 8.634 |
| 125 | 12.2851 | 156.6 | 13.1 | 11.8 | 10.674 |
| 150 | 12.2895 | 155.9 | 15.2 | 13.7 | 12.534 |
| 200 | 12.2998 | 154.2 | 18.8 | 16.9 | 15.641 |
| 250 | 12.3125 | 152.4 | 21.7 | 19.3 | 17.958 |
| 300 | 12.3263 | 150.5 | 24.0 | 21.1 | 19.646 |
| 350 | 12.3418 | 148.6 | 25.8 | 22.3 | 20.886 |
| 400 | 12.3584 | 146.5 | 27.4 | 23.3 | 21.813 |
| 450 | 12.3755 | 144.5 | 28.7 | 24.0 | 22.525 |
| 500 | 12.3937 | 142.5 | 29.9 | 24.5 | 23.086 |
| 600 | 12.4322 | 138.2 | 32.0 | 25.2 | 23.918 |
| 700 | 12.4734 | 133.9 | 34.1 | 25.7 | 24.523 |
| 800 | 12.5174 | 129.4 | 36.1 | 26.0 | 25.009 |
| 900 | 12.5637 | 124.9 | 38.2 | 26.2 | 25.434 |
| 1000 | 12.6133 | 120.1 | 40.5 | 26.4 | 25.834 |

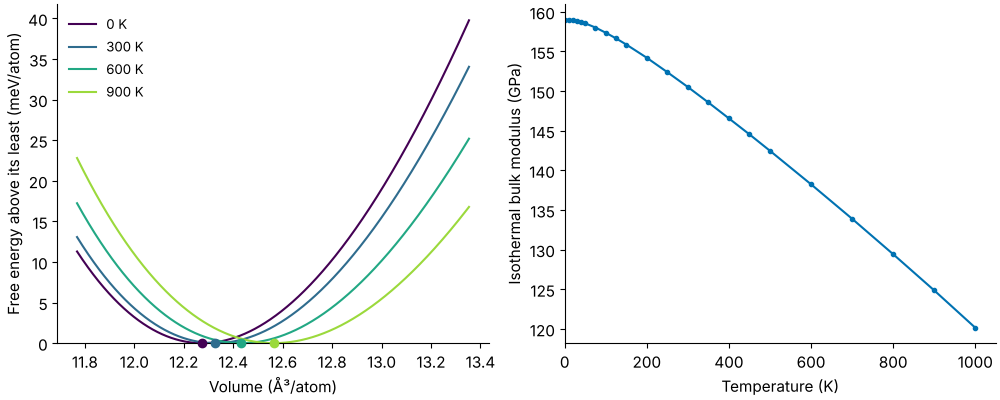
The fitted quasi-harmonic free energy of S4 against volume, each curve measured from its own lowest value, with a dot on each minimum that lies inside the range (left). The bulk modulus is the curvature at the minimum (right).

#### Error bars

The first-order calculation was repeated with a supercell of 1560 atoms, a mesh of 6×6×4 and strains of ±1.0%. Its lowest mode is 0.48 THz. At 300 K the two runs give the following.

| Run | α along a (10⁻⁶/K) | along b | along c | α volume | γ = αBV/Cv | Static B (GPa) | Cp (J/(K mol of atoms)) | Entropy (J/(K mol of atoms)) |
| --- | --- | --- | --- | --- | --- | --- | --- | --- |
| Main | 7.86 | 3.78 | 9.14 | 21.07 | 1.30 | 163.04 | 19.51 | 21.64 |
| Repeated | 7.85 | 3.58 | 9.22 | 20.92 | 1.30 | 163.03 | 19.50 | 21.64 |

The fit over volume was repeated without an outer volume.

| Fit | B (GPa) | α volume (10⁻⁶/K) |
| --- | --- | --- |
| All volumes | 150.51 | 24.00 |
| Without the smallest | 150.83 | 23.49 |
| Without the largest | 151.66 | 23.78 |

The potential was tested against r²SCAN+rVV10 (with parallel spins, and no U) in a cell of 40 atoms of S4, at rest and with every atom moved at random by about 0.06 Å along each axis, one way and then the opposite way. The part of the forces that changes sign is harmonic, and the part that keeps its sign is anharmonic.

| Part | DFT's rms force (eV/Å) | The potential's over DFT's, by least squares | Rms miss |
| --- | --- | --- | --- |
| Harmonic | 1.3040 | 1.02 | 4% |
| Anharmonic | 0.2325 | 0.98 | 9% |

Scaling each set of constants to match DFT gives a further row. The expansion goes as the cubic constants over the square of the harmonic ones, γ as their plain ratio, B as the harmonic ones, and the entropy as −1.5R times their logarithm.

| Value | Source | Arithmetic | Change |
| --- | --- | --- | --- |
| Volume expansion, first order (10⁻⁶/K) | supercell, mesh and strain | 20.92 − 21.07 | −0.15 |
| Volume expansion, first order (10⁻⁶/K) | the two theories | 24.00 − 21.07 | 2.93 |
| Volume expansion, first order (10⁻⁶/K) | the potential against DFT | 21.07 × (1.02²/0.98 − 1) | 1.30 |
| Volume expansion, quasi-harmonic over volume (10⁻⁶/K) | the two theories | 21.07 − 24.00 | −2.93 |
| Volume expansion, quasi-harmonic over volume (10⁻⁶/K) | the fit's range | 23.49 − 24.00 | −0.51 |
| Volume expansion, quasi-harmonic over volume (10⁻⁶/K) | the potential against DFT | 24.00 × (1.02²/0.98 − 1) | 1.48 |
| Grüneisen parameter, αBV/Cv | supercell, mesh and strain | 1.30 − 1.30 | 0.00 |
| Grüneisen parameter, αBV/Cv | the two theories | 2.93 × 0.0619, which is BV/Cv in 10⁶ K | 0.18 |
| Grüneisen parameter, αBV/Cv | the potential against DFT | 1.30 × (1.02/0.98 − 1) | 0.05 |
| Cp (J/(K mol of atoms)) | supercell, mesh and strain | 19.50 − 19.51 | −0.01 |
| Cp (J/(K mol of atoms)) | the expansion's bar | 2 × 3.21/21.07 × 0.17, which is Cp − Cv | 0.05 |
| Vibrational entropy (J/(K mol of atoms)) | supercell, mesh and strain | 21.64 − 21.64 | 0.00 |
| Vibrational entropy (J/(K mol of atoms)) | the potential against DFT | 1.5R × ln 1.02 | 0.25 |
| Static bulk modulus (GPa) | supercell, mesh and strain | 163.03 − 163.04 | −0.01 |
| Static bulk modulus (GPa) | the potential against DFT | 163.04 × (1/1.02 − 1) | −3.20 |
| Bulk modulus, quasi-harmonic over volume (GPa) | the fit's range | 151.66 − 150.51 | 1.15 |
| Bulk modulus, quasi-harmonic over volume (GPa) | the potential against DFT | 150.51 × (1/1.02 − 1) | −2.95 |

A value's bar is the root of the sum of the squares of its changes, and at least one in the last place that is printed.

### The polymorph's values

| At 300 K | Value | Error bar | The bar covers |
| --- | --- | --- | --- |
| Volume expansion, first order (10⁻⁶/K) | 21.1 | ±3.2 | supercell, mesh and strain; the two theories; the potential against DFT |
| Volume expansion, quasi-harmonic over volume (10⁻⁶/K) | 24.0 | ±3.3 | the two theories; the fit's range; the potential against DFT |
| Grüneisen parameter, αBV/Cv | 1.30 | ±0.19 | supercell, mesh and strain; the two theories; the potential against DFT |
| Cp (J/(K mol of atoms)) | 19.51 | ±0.05 | supercell, mesh and strain; the expansion's bar |
| Vibrational entropy (J/(K mol of atoms)) | 21.64 | ±0.25 | supercell, mesh and strain; the potential against DFT |
| Static bulk modulus (GPa) | 163.0 | ±3.2 | supercell, mesh and strain; the potential against DFT |
| Bulk modulus, quasi-harmonic over volume (GPa) | 150.5 | ±3.2 | the fit's range; the potential against DFT |
| Cp (J/(g K)) | 0.255 | ±0.001 | supercell, mesh and strain; the expansion's bar |
| Debye temperature of the hot limit, from the mean square frequency (K) | 739 | not calculated | nothing |

The linear expansion of S4 at 300 K, to first order and in 10⁻⁶/K, is:

| Run | Along a | Along b | Along c | Least principal value | Middle | Greatest |
| --- | --- | --- | --- | --- | --- | --- |
| Main | 7.9 | 3.8 | 9.1 | 3.8 | 5.7 | 11.6 |
| Repeated with other settings | 7.8 | 3.6 | 9.2 | 3.6 | 5.8 | 11.5 |

No bar covers anharmonicity beyond the quasi-harmonic level or the functional's error. The test against DFT enters only as overall ratios of the forces in a fixed cell, and strains nothing, so the potential's error can be far over these bars, most of all in the bulk modulus. The potential has no spins, so magnetic order, its heat capacity and its coupling to the lattice are left out. No separate long-range electric term is added to the phonons, so the splitting of longitudinal from transverse optical modes is missing at Γ and rough near it. Values above room temperature assume that the phase survives. The electrons' heat capacity is left out.

In DFT's test of the forces in S4, the cell's net moment changed by 1.6 μB between the three points. So part of the potential's difference from DFT comes from that, and the bars that use it are rough.

## Thermal conductivity of the lattice of polymorph S4

The phonons here are calculated in the learned interatomic potential that was used for the structure search.

Phonons carry heat in two ways. Each mode travels as a particle until it is scattered, which gives κ = Σ c·v·v·τ/V from its heat capacity c, group velocity v and lifetime τ. Where branches lie closer together than their widths, heat also passes between them like a wave. That second part, the coherence, comes from the terms of the Green–Kubo formula that join two different branches at one wave vector, each weighted by a Lorentzian of their difference in frequency with the sum of their widths. It is negligible in simple crystals, but its share grows with temperature, and it can dominate in large or soft cells. Both need the modes' widths, and so the cubic part of the energy.

### Polymorph S4

The structure (40 atoms in the primitive cell) is at rest in the potential, and its harmonic constants come from a supercell of 3360 atoms.

#### How anharmonic it is

Six supercells were drawn at each temperature from the harmonic phonons' own distribution of displacements, with zero-point motion and without modes under 0.3 THz. The measure is the rms of the force that the harmonic constants miss, over the rms of the whole force. The test's supercell is smaller than the phonons', and has harmonic constants of its own. Perturbation theory is taken here to be rough where that passes 0.4.

| T (K) | All atoms | O | Ga | Ir | Pb |
| --- | --- | --- | --- | --- | --- |
| 100 | 0.167 | 0.155 | 0.236 | 0.158 | 0.230 |
| 300 | 0.206 | 0.199 | 0.251 | 0.175 | 0.297 |
| 600 | 0.271 | 0.267 | 0.344 | 0.202 | 0.381 |

#### Third-order force constants

Each atom of the primitive cell was moved by ±0.03 Å along each axis, together with each atom within 5.28 Å of it, in a supercell of 160 atoms. That took 72,720 supercells. From the force F on a third atom, Φ = −[F(+,+) − F(+,−) − F(−,+) + F(−,−)]/(4h²), where h is the step. The constants were kept for the 50,080 ordered sets of three atoms, the first in the primitive cell, that all lie within that range of one another. They should not depend on the order of the three, and averaging over the orders changed them by 0.74%. They should also sum to zero over any one atom, since moving the whole crystal costs nothing. The cut-off breaks that rule slightly, and restoring it changed them by 2.85%.

#### Widths

A mode decays into two others, or merges with one, at a rate given by the golden rule, and its width is that rate over 2π. The sum runs over a mesh of 120 wave vectors, of which 39 are distinct, with tetrahedra for the conservation of energy. Natural isotopes add a width that doesn't depend on temperature. Widths here are full widths in THz, and a lifetime is τ = 1/(2π × width). These are the optical modes at Γ. The rule fails for a mode that is wider than its frequency, and overstates the isotopes' width in a flat branch. No separate long-range electric term is added to the phonons, so the splitting of longitudinal from transverse optical modes is missing at Γ and rough near it.

| Mode | THz | Width at 100 K | 300 K | 600 K | From isotopes | Lifetime at 300 K (ps) |
| --- | --- | --- | --- | --- | --- | --- |
| 4 | 0.96 | 0.0058 | 0.0232 | 0.0487 | 0.0000 | 6.85 |
| 5 | 1.30 | 0.0119 | 0.0437 | 0.0911 | 0.0000 | 3.64 |
| 6 | 1.47 | 0.0095 | 0.0380 | 0.0805 | 0.0001 | 4.18 |
| 7 | 1.74 | 0.0077 | 0.0307 | 0.0643 | 0.0001 | 5.17 |
| 8 | 1.91 | 0.0082 | 0.0311 | 0.0649 | 0.0001 | 5.11 |
| 9 | 1.95 | 0.0083 | 0.0342 | 0.0728 | 0.0001 | 4.64 |
| 10 | 1.95 | 0.0036 | 0.0145 | 0.0305 | 0.0000 | 10.9 |
| 11 | 2.30 | 0.0075 | 0.0300 | 0.0629 | 0.0001 | 5.28 |
| 12 | 2.31 | 0.0159 | 0.0630 | 0.1319 | 0.0000 | 2.53 |
| 13 | 2.57 | 0.0053 | 0.0256 | 0.0559 | 0.0001 | 6.20 |
| 14 | 2.67 | 0.0103 | 0.0389 | 0.0805 | 0.0001 | 4.09 |
| 15 | 2.72 | 0.0046 | 0.0207 | 0.0445 | 0.0000 | 7.67 |
| 16 | 2.75 | 0.0112 | 0.0494 | 0.1067 | 0.0000 | 3.22 |
| 17 | 2.90 | 0.0086 | 0.0329 | 0.0688 | 0.0001 | 4.82 |
| 18 | 3.19 | 0.0213 | 0.0729 | 0.1496 | 0.0001 | 2.18 |
| 19 | 3.40 | 0.0071 | 0.0311 | 0.0666 | 0.0001 | 5.10 |
| 20 | 3.51 | 0.0098 | 0.0358 | 0.0755 | 0.0001 | 4.43 |
| 21 | 3.52 | 0.0072 | 0.0246 | 0.0510 | 0.0001 | 6.47 |
| 22 | 3.73 | 0.0242 | 0.0785 | 0.1607 | 0.0001 | 2.02 |
| 23 | 3.73 | 0.0130 | 0.0542 | 0.1161 | 0.0002 | 2.93 |
| 24 | 3.96 | 0.0101 | 0.0432 | 0.0927 | 0.0002 | 3.67 |
| 25 | 4.17 | 0.0011 | 0.0064 | 0.0149 | 0.0001 | 24.4 |
| 26 | 4.22 | 0.0076 | 0.0299 | 0.0639 | 0.0002 | 5.29 |
| 27 | 4.24 | 0.0128 | 0.0555 | 0.1212 | 0.0007 | 2.83 |
| 28 | 4.35 | 0.0207 | 0.0763 | 0.1612 | 0.0002 | 2.08 |
| 29 | 4.52 | 0.0190 | 0.0802 | 0.1725 | 0.0005 | 1.97 |
| 30 | 4.69 | 0.0212 | 0.0753 | 0.1581 | 0.0004 | 2.10 |
| 31 | 4.86 | 0.0380 | 0.1322 | 0.2728 | 0.0007 | 1.20 |
| 32 | 5.05 | 0.0184 | 0.0669 | 0.1405 | 0.0007 | 2.35 |
| 33 | 5.13 | 0.0085 | 0.0384 | 0.0846 | 0.0006 | 4.08 |
| 34 | 5.21 | 0.0141 | 0.0514 | 0.1084 | 0.0004 | 3.07 |
| 35 | 5.39 | 0.0425 | 0.1792 | 0.3855 | 0.0021 | 0.878 |
| 36 | 5.67 | 0.0508 | 0.1913 | 0.4025 | 0.0020 | 0.824 |
| 37 | 5.80 | 0.0041 | 0.0191 | 0.0432 | 0.0005 | 8.13 |
| 38 | 5.81 | 0.0242 | 0.0906 | 0.1925 | 0.0004 | 1.75 |
| 39 | 5.92 | 0.0282 | 0.1097 | 0.2324 | 0.0048 | 1.39 |
| 40 | 6.09 | 0.0228 | 0.1034 | 0.2251 | 0.0033 | 1.49 |
| 41 | 6.24 | 0.0348 | 0.1530 | 0.3314 | 0.0032 | 1.02 |
| 42 | 6.29 | 0.0205 | 0.0777 | 0.1635 | 0.0007 | 2.03 |
| 43 | 6.61 | 0.0301 | 0.1053 | 0.2186 | 0.0005 | 1.50 |
| 44 | 6.71 | 0.0392 | 0.1577 | 0.3347 | 0.0004 | 1.01 |
| 45 | 6.78 | 0.0190 | 0.0840 | 0.1816 | 0.0011 | 1.87 |
| 46 | 6.80 | 0.0267 | 0.1183 | 0.2596 | 0.0021 | 1.32 |
| 47 | 7.10 | 0.0168 | 0.0685 | 0.1458 | 0.0022 | 2.25 |
| 48 | 7.18 | 0.0318 | 0.1240 | 0.2644 | 0.0009 | 1.27 |
| 49 | 7.75 | 0.0369 | 0.1576 | 0.3434 | 0.0004 | 1.01 |
| 50 | 7.76 | 0.0807 | 0.3071 | 0.6545 | 0.0003 | 0.518 |
| 51 | 8.05 | 0.0261 | 0.1014 | 0.2163 | 0.0002 | 1.57 |
| 52 | 8.10 | 0.0345 | 0.1449 | 0.3120 | 0.0017 | 1.09 |
| 53 | 8.31 | 0.0668 | 0.2302 | 0.4799 | 0.0001 | 0.691 |
| 54 | 8.51 | 0.1347 | 0.4328 | 0.8854 | 0.0006 | 0.367 |
| 55 | 8.79 | 0.1019 | 0.3596 | 0.7506 | 0.0010 | 0.441 |
| 56 | 8.86 | 0.0459 | 0.1702 | 0.3557 | 0.0006 | 0.932 |
| 57 | 9.36 | 0.0863 | 0.3244 | 0.6893 | 0.0011 | 0.489 |
| 58 | 9.54 | 0.0844 | 0.2934 | 0.6149 | 0.0014 | 0.540 |
| 59 | 9.62 | 0.0622 | 0.2112 | 0.4361 | 0.0018 | 0.747 |
| 60 | 9.75 | 0.1069 | 0.3391 | 0.6959 | 0.0011 | 0.468 |
| 61 | 10.34 | 0.1000 | 0.3253 | 0.6691 | 0.0005 | 0.489 |
| 62 | 10.44 | 0.0753 | 0.2371 | 0.4863 | 0.0012 | 0.668 |
| 63 | 10.64 | 0.0442 | 0.1596 | 0.3364 | 0.0084 | 0.947 |
| 64 | 11.02 | 0.0585 | 0.1984 | 0.4122 | 0.0010 | 0.798 |
| 65 | 11.31 | 0.1304 | 0.3508 | 0.6972 | 0.0007 | 0.453 |
| 66 | 11.48 | 0.0811 | 0.2347 | 0.4740 | 0.0004 | 0.677 |
| 67 | 11.50 | 0.0847 | 0.2452 | 0.4965 | 0.0005 | 0.648 |
| 68 | 11.65 | 0.0660 | 0.1902 | 0.3861 | 0.0009 | 0.833 |
| 69 | 11.66 | 0.0561 | 0.1691 | 0.3441 | 0.0005 | 0.938 |
| 70 | 11.84 | 0.1811 | 0.4595 | 0.9143 | 0.0012 | 0.345 |
| 71 | 11.87 | 0.0587 | 0.1767 | 0.3609 | 0.0024 | 0.889 |
| 72 | 11.93 | 0.1142 | 0.3155 | 0.6315 | 0.0016 | 0.502 |
| 73 | 12.43 | 0.0735 | 0.1848 | 0.3658 | 0.0016 | 0.854 |
| 74 | 12.72 | 0.1405 | 0.3527 | 0.7006 | 0.0022 | 0.448 |
| 75 | 12.75 | 0.0496 | 0.1301 | 0.2588 | 0.0045 | 1.18 |
| 76 | 13.07 | 0.1009 | 0.2613 | 0.5192 | 0.0010 | 0.607 |
| 77 | 13.18 | 0.0991 | 0.2331 | 0.4530 | 0.0022 | 0.677 |
| 78 | 13.26 | 0.1042 | 0.2698 | 0.5354 | 0.0012 | 0.587 |
| 79 | 13.49 | 0.1137 | 0.2674 | 0.5223 | 0.0037 | 0.587 |
| 80 | 13.52 | 0.1218 | 0.2894 | 0.5657 | 0.0013 | 0.547 |
| 81 | 13.64 | 0.0983 | 0.2466 | 0.4863 | 0.0015 | 0.641 |
| 82 | 13.68 | 0.0776 | 0.1991 | 0.3967 | 0.0031 | 0.787 |
| 83 | 13.92 | 0.0865 | 0.2392 | 0.4832 | 0.0041 | 0.654 |
| 84 | 14.08 | 0.1255 | 0.3502 | 0.7123 | 0.0021 | 0.452 |
| 85 | 14.13 | 0.0962 | 0.2377 | 0.4694 | 0.0039 | 0.659 |
| 86 | 14.45 | 0.0950 | 0.2583 | 0.5266 | 0.0033 | 0.609 |
| 87 | 14.88 | 0.1631 | 0.3892 | 0.7664 | 0.0025 | 0.406 |
| 88 | 15.04 | 0.0841 | 0.1897 | 0.3690 | 0.0055 | 0.815 |
| 89 | 15.07 | 0.1009 | 0.2723 | 0.5458 | 0.0032 | 0.578 |
| 90 | 15.24 | 0.1017 | 0.2418 | 0.4736 | 0.0016 | 0.654 |
| 91 | 15.51 | 0.0893 | 0.2044 | 0.3965 | 0.0063 | 0.755 |
| 92 | 15.59 | 0.0639 | 0.1584 | 0.3132 | 0.0028 | 0.987 |
| 93 | 15.63 | 0.1242 | 0.3302 | 0.6626 | 0.0045 | 0.476 |
| 94 | 15.67 | 0.1166 | 0.2441 | 0.4660 | 0.0027 | 0.645 |
| 95 | 15.84 | 0.0833 | 0.2023 | 0.4007 | 0.0083 | 0.756 |
| 96 | 16.07 | 0.1785 | 0.3919 | 0.7570 | 0.0023 | 0.404 |
| 97 | 16.35 | 0.1694 | 0.3453 | 0.6562 | 0.0022 | 0.458 |
| 98 | 16.63 | 0.1319 | 0.3535 | 0.7102 | 0.0000 | 0.450 |
| 99 | 16.67 | 0.2249 | 0.4228 | 0.7892 | 0.0001 | 0.376 |
| 100 | 16.99 | 0.1618 | 0.3295 | 0.6238 | 0.0034 | 0.478 |
| 101 | 17.14 | 0.1814 | 0.3786 | 0.7228 | 0.0048 | 0.415 |
| 102 | 17.28 | 0.1190 | 0.2430 | 0.4594 | 0.0023 | 0.649 |
| 103 | 17.46 | 0.1444 | 0.2947 | 0.5570 | 0.0188 | 0.508 |
| 104 | 18.07 | 0.1028 | 0.2304 | 0.4426 | 0.0051 | 0.676 |
| 105 | 18.44 | 0.1217 | 0.2683 | 0.5159 | 0.0079 | 0.576 |
| 106 | 18.58 | 0.1531 | 0.3390 | 0.6497 | 0.0036 | 0.465 |
| 107 | 18.90 | 0.1778 | 0.3752 | 0.7113 | 0.0058 | 0.418 |
| 108 | 19.15 | 0.0540 | 0.1039 | 0.1933 | 0.1767 | 0.567 |
| 109 | 19.19 | 0.1891 | 0.3965 | 0.7524 | 0.0012 | 0.400 |
| 110 | 19.34 | 0.2065 | 0.3889 | 0.7194 | 0.0045 | 0.405 |
| 111 | 19.85 | 0.0647 | 0.1089 | 0.1960 | 0.0539 | 0.978 |
| 112 | 19.89 | 0.0267 | 0.0501 | 0.0924 | 0.3925 | 0.360 |
| 113 | 19.95 | 0.2001 | 0.3907 | 0.7274 | 0.0059 | 0.401 |
| 114 | 19.99 | 0.1736 | 0.2874 | 0.5153 | 0.0075 | 0.540 |
| 115 | 20.53 | 0.2148 | 0.3986 | 0.7310 | 0.0054 | 0.394 |
| 116 | 20.67 | 0.2646 | 0.5028 | 0.9269 | 0.0028 | 0.315 |
| 117 | 20.84 | 0.0449 | 0.0766 | 0.1379 | 0.0723 | 1.07 |
| 118 | 20.98 | 0.0523 | 0.0862 | 0.1539 | 0.0000 | 1.85 |
| 119 | 22.42 | 0.1794 | 0.2853 | 0.5021 | 0.0420 | 0.486 |
| 120 | 22.60 | 0.1942 | 0.3181 | 0.5635 | 0.0584 | 0.423 |

Over the whole mesh at 300 K, with the branches numbered by frequency and the means weighted by heat capacity:

| Branch | Mean THz | Heat capacity (kJ/(m³ K)) | Mean speed (km/s) | Mean width (THz) | Particle conductivity (mW/(m K)) |
| --- | --- | --- | --- | --- | --- |
| 1 | 1.16 | 28.0 | 1.357 | 0.0245 | 342.6 |
| 2 | 1.39 | 27.9 | 1.333 | 0.0186 | 449.3 |
| 3 | 1.51 | 27.9 | 1.021 | 0.0251 | 142.3 |
| 4 | 1.62 | 28.1 | 0.818 | 0.0294 | 316.3 |
| 5 | 1.67 | 28.1 | 0.615 | 0.0322 | 29.3 |
| 6 | 1.78 | 28.1 | 0.643 | 0.0285 | 79.3 |
| 7 | 1.87 | 28.1 | 0.544 | 0.0274 | 30.4 |
| 8 | 1.97 | 28.1 | 0.576 | 0.0272 | 26.6 |
| 9 | 2.11 | 28.0 | 0.509 | 0.0277 | 23.1 |
| 10 | 2.22 | 28.0 | 0.533 | 0.0260 | 25.6 |
| 11 | 2.37 | 28.0 | 0.492 | 0.0274 | 18.3 |
| 12 | 2.49 | 27.9 | 0.650 | 0.0346 | 24.1 |
| 13 | 2.62 | 27.9 | 0.576 | 0.0416 | 15.9 |
| 14 | 2.71 | 27.9 | 0.780 | 0.0453 | 25.3 |
| 15 | 2.84 | 27.8 | 0.598 | 0.0400 | 18.2 |
| 16 | 2.95 | 27.8 | 0.566 | 0.0404 | 16.0 |
| 17 | 3.08 | 27.7 | 0.655 | 0.0468 | 19.7 |
| 18 | 3.20 | 27.7 | 0.652 | 0.0511 | 17.5 |
| 19 | 3.32 | 27.6 | 0.633 | 0.0615 | 17.7 |
| 20 | 3.45 | 27.6 | 0.905 | 0.0558 | 29.0 |
| 21 | 3.58 | 27.5 | 0.860 | 0.0660 | 24.2 |
| 22 | 3.70 | 27.5 | 0.865 | 0.0575 | 27.0 |
| 23 | 3.83 | 27.4 | 0.847 | 0.0601 | 26.7 |
| 24 | 3.99 | 27.4 | 0.888 | 0.0571 | 30.3 |
| 25 | 4.10 | 27.3 | 1.066 | 0.0639 | 44.3 |
| 26 | 4.25 | 27.2 | 1.018 | 0.0776 | 30.2 |
| 27 | 4.37 | 27.2 | 0.835 | 0.0740 | 20.2 |
| 28 | 4.50 | 27.1 | 1.052 | 0.0720 | 36.1 |
| 29 | 4.62 | 27.0 | 0.830 | 0.0738 | 20.6 |
| 30 | 4.77 | 27.0 | 0.697 | 0.0732 | 15.0 |
| 31 | 4.92 | 26.9 | 0.765 | 0.0751 | 17.7 |
| 32 | 5.07 | 26.8 | 0.775 | 0.0638 | 19.7 |
| 33 | 5.19 | 26.7 | 0.834 | 0.0726 | 20.1 |
| 34 | 5.32 | 26.7 | 0.821 | 0.0914 | 16.0 |
| 35 | 5.48 | 26.6 | 0.977 | 0.0961 | 23.2 |
| 36 | 5.60 | 26.5 | 1.073 | 0.0869 | 33.4 |
| 37 | 5.71 | 26.4 | 0.971 | 0.0841 | 27.9 |
| 38 | 5.83 | 26.3 | 0.724 | 0.0946 | 12.5 |
| 39 | 5.94 | 26.3 | 0.756 | 0.0872 | 14.5 |
| 40 | 6.03 | 26.2 | 0.727 | 0.1029 | 10.1 |
| 41 | 6.16 | 26.1 | 0.750 | 0.1070 | 12.5 |
| 42 | 6.30 | 26.0 | 0.815 | 0.0964 | 18.9 |
| 43 | 6.43 | 25.9 | 0.909 | 0.1021 | 18.2 |
| 44 | 6.59 | 25.8 | 0.760 | 0.1151 | 9.4 |
| 45 | 6.70 | 25.7 | 0.608 | 0.1186 | 7.0 |
| 46 | 6.83 | 25.7 | 0.834 | 0.1270 | 10.3 |
| 47 | 6.96 | 25.6 | 0.725 | 0.1338 | 8.4 |
| 48 | 7.07 | 25.5 | 0.898 | 0.1221 | 13.9 |
| 49 | 7.34 | 25.3 | 0.971 | 0.1333 | 14.8 |
| 50 | 7.52 | 25.1 | 0.837 | 0.2312 | 5.5 |
| 51 | 7.76 | 24.9 | 0.776 | 0.2009 | 4.8 |
| 52 | 8.16 | 24.6 | 0.491 | 0.2966 | 1.5 |
| 53 | 8.50 | 24.3 | 0.846 | 0.3346 | 3.9 |
| 54 | 8.79 | 24.1 | 0.850 | 0.2524 | 4.7 |
| 55 | 8.98 | 23.9 | 0.896 | 0.2880 | 4.8 |
| 56 | 9.28 | 23.6 | 0.993 | 0.2286 | 6.5 |
| 57 | 9.48 | 23.4 | 0.855 | 0.2496 | 4.3 |
| 58 | 9.64 | 23.3 | 0.590 | 0.2658 | 2.2 |
| 59 | 9.78 | 23.2 | 0.514 | 0.2932 | 1.4 |
| 60 | 9.91 | 23.1 | 0.621 | 0.2950 | 2.2 |
| 61 | 10.14 | 22.8 | 0.696 | 0.2816 | 2.4 |
| 62 | 10.31 | 22.7 | 0.829 | 0.2456 | 4.3 |
| 63 | 10.50 | 22.5 | 0.897 | 0.2325 | 5.1 |
| 64 | 10.67 | 22.3 | 0.832 | 0.2443 | 3.9 |
| 65 | 10.90 | 22.1 | 1.087 | 0.2625 | 6.5 |
| 66 | 11.07 | 21.9 | 0.999 | 0.2666 | 5.3 |
| 67 | 11.41 | 21.6 | 0.952 | 0.2739 | 5.3 |
| 68 | 11.66 | 21.4 | 0.794 | 0.3019 | 3.9 |
| 69 | 11.84 | 21.2 | 0.717 | 0.3092 | 3.4 |
| 70 | 12.00 | 21.0 | 0.918 | 0.2656 | 6.1 |
| 71 | 12.11 | 20.9 | 0.676 | 0.2569 | 3.1 |
| 72 | 12.23 | 20.8 | 0.835 | 0.2262 | 4.5 |
| 73 | 12.39 | 20.6 | 0.683 | 0.2192 | 3.1 |
| 74 | 12.54 | 20.4 | 0.600 | 0.2494 | 2.3 |
| 75 | 12.68 | 20.3 | 0.629 | 0.2434 | 2.3 |
| 76 | 12.86 | 20.1 | 0.556 | 0.2407 | 2.1 |
| 77 | 13.01 | 20.0 | 0.492 | 0.2449 | 1.4 |
| 78 | 13.17 | 19.8 | 0.469 | 0.2499 | 1.1 |
| 79 | 13.34 | 19.6 | 0.666 | 0.2564 | 2.2 |
| 80 | 13.47 | 19.5 | 0.709 | 0.2525 | 2.6 |
| 81 | 13.65 | 19.3 | 0.671 | 0.2696 | 2.7 |
| 82 | 13.79 | 19.2 | 0.516 | 0.2568 | 1.4 |
| 83 | 13.92 | 19.0 | 0.520 | 0.2518 | 1.4 |
| 84 | 14.08 | 18.9 | 0.451 | 0.2506 | 1.1 |
| 85 | 14.26 | 18.7 | 0.681 | 0.2615 | 2.5 |
| 86 | 14.44 | 18.5 | 0.773 | 0.2800 | 2.6 |
| 87 | 14.67 | 18.2 | 0.657 | 0.2898 | 2.1 |
| 88 | 14.81 | 18.1 | 0.735 | 0.2623 | 2.7 |
| 89 | 15.00 | 17.9 | 0.720 | 0.2355 | 2.6 |
| 90 | 15.12 | 17.8 | 0.867 | 0.2422 | 4.0 |
| 91 | 15.28 | 17.6 | 0.761 | 0.2460 | 2.9 |
| 92 | 15.39 | 17.5 | 0.785 | 0.2463 | 3.1 |
| 93 | 15.54 | 17.3 | 0.745 | 0.2637 | 2.7 |
| 94 | 15.66 | 17.2 | 0.590 | 0.2921 | 1.5 |
| 95 | 15.82 | 17.0 | 0.444 | 0.2915 | 0.8 |
| 96 | 15.94 | 16.9 | 0.446 | 0.3258 | 0.8 |
| 97 | 16.19 | 16.7 | 0.509 | 0.3085 | 0.9 |
| 98 | 16.37 | 16.5 | 0.628 | 0.3191 | 1.3 |
| 99 | 16.93 | 15.9 | 0.592 | 0.3293 | 1.4 |
| 100 | 17.11 | 15.7 | 0.716 | 0.3122 | 1.6 |
| 101 | 17.26 | 15.5 | 0.560 | 0.3255 | 1.1 |
| 102 | 17.38 | 15.4 | 0.429 | 0.3082 | 0.6 |
| 103 | 17.49 | 15.3 | 0.330 | 0.3313 | 0.4 |
| 104 | 17.83 | 15.0 | 1.119 | 0.2942 | 4.4 |
| 105 | 18.32 | 14.5 | 0.902 | 0.2912 | 2.6 |
| 106 | 18.72 | 14.1 | 0.790 | 0.3313 | 1.6 |
| 107 | 18.96 | 13.8 | 0.393 | 0.3519 | 0.4 |
| 108 | 19.17 | 13.6 | 0.104 | 0.3125 | 0.1 |
| 109 | 19.38 | 13.4 | 0.687 | 0.3218 | 1.8 |
| 110 | 19.58 | 13.2 | 0.804 | 0.3097 | 2.1 |
| 111 | 19.83 | 13.0 | 0.111 | 0.2640 | 0.0 |
| 112 | 19.88 | 13.0 | 0.136 | 0.3063 | 0.1 |
| 113 | 19.91 | 12.9 | 0.114 | 0.2860 | 0.0 |
| 114 | 19.99 | 12.9 | 0.312 | 0.2651 | 0.4 |
| 115 | 20.38 | 12.5 | 0.347 | 0.4048 | 0.2 |
| 116 | 20.55 | 12.3 | 0.434 | 0.4323 | 0.3 |
| 117 | 20.81 | 12.1 | 0.213 | 0.1567 | 0.2 |
| 118 | 20.87 | 12.0 | 0.310 | 0.1667 | 0.5 |
| 119 | 22.54 | 10.6 | 0.358 | 0.3316 | 0.3 |
| 120 | 22.64 | 10.5 | 0.240 | 0.3704 | 0.1 |

The heat capacity comes to 2.63 MJ/(m³ K), and the last column to 2.42 W/(m K). The mean mode moves at 0.73 km/s and has a width of 0.17 THz, against a mean spacing between branches of 22.73/120 = 0.19 THz. Weighted by the particle conductivity, the median speed is 1.88 km/s, the median lifetime 8.6 ps and the median mean free path 13 nm.

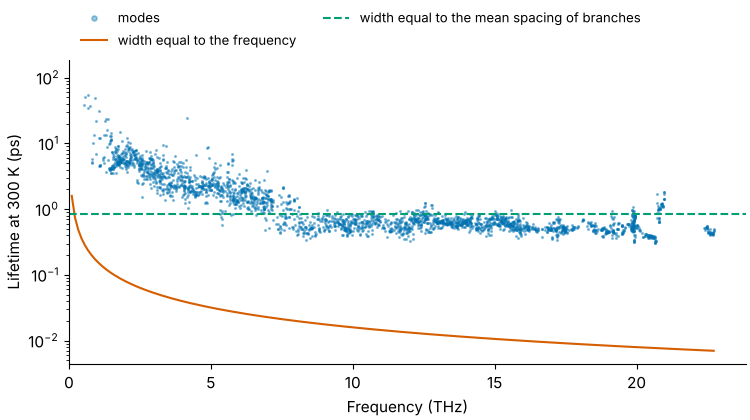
The lifetimes at 300 K of 2,500 modes of S4, picked at random from the mesh's distinct wave vectors. Modes below the dashed line overlap their neighbours, as do some above it where branches crowd. Below the solid line a mode would hardly oscillate, and none of those drawn lies there.

#### The conductivity

Conductivities are in W/(m K). x, y and z are the Cartesian axes in which the conventional cell's unit vectors are a = (1.000, 0.000, 0.000), b = (0.000, 1.000, 0.000), c = (−0.049, 0.000, 0.999).

| T (K) | xx | yy | zz | yz | xz | xy | Mean as particles | Mean between branches | Mean in total | Width ÷ frequency, capped at 100%, mean by heat capacity |
| --- | --- | --- | --- | --- | --- | --- | --- | --- | --- | --- |
| 50 | 16.762 | 18.797 | 19.637 | 0.000 | −0.373 | 0.000 | 18.356 | 0.043 | 18.399 | 0.2% |
| 100 | 6.432 | 9.256 | 8.765 | 0.000 | −0.354 | 0.000 | 7.983 | 0.168 | 8.151 | 0.5% |
| 150 | 4.069 | 6.308 | 5.791 | 0.000 | −0.259 | 0.000 | 5.092 | 0.298 | 5.389 | 0.8% |
| 200 | 3.068 | 4.880 | 4.422 | 0.000 | −0.201 | 0.000 | 3.721 | 0.402 | 4.124 | 1.2% |
| 300 | 2.198 | 3.523 | 3.144 | 0.000 | −0.141 | 0.000 | 2.420 | 0.535 | 2.955 | 1.8% |
| 400 | 1.808 | 2.869 | 2.532 | 0.000 | −0.112 | 0.000 | 1.797 | 0.606 | 2.403 | 2.5% |
| 500 | 1.586 | 2.477 | 2.169 | 0.000 | −0.094 | 0.000 | 1.431 | 0.646 | 2.077 | 3.1% |
| 600 | 1.441 | 2.214 | 1.925 | 0.000 | −0.082 | 0.000 | 1.190 | 0.670 | 1.860 | 3.7% |
| 750 | 1.298 | 1.945 | 1.679 | 0.000 | −0.070 | 0.000 | 0.950 | 0.691 | 1.641 | 4.6% |
| 900 | 1.202 | 1.762 | 1.511 | 0.000 | −0.062 | 0.000 | 0.791 | 0.701 | 1.492 | 5.6% |

At 300 K the principal values are 2.18, 3.16 and 3.52, and the terms between branches give 18% of the mean. From 300 to 600 K the mean goes as T to the power −0.67, where particles with a classical heat capacity would give −1. The value at 50 K hangs on few modes, and is the least sure.

With the heat capacity C, the mean conductivity gives the diffusivity κ/C, which sets how fast a change of temperature spreads, and the effusivity √(κC), which sets how much heat a surface takes up.

| T (K) | κ (W/(m K)) | C (MJ/(m³ K)) | Diffusivity (mm²/s) | Effusivity (W √s/(m² K)) |
| --- | --- | --- | --- | --- |
| 100 | 8.15 | 1.16 | 7.01 | 3080 |
| 300 | 2.96 | 2.63 | 1.12 | 2790 |
| 600 | 1.86 | 3.16 | 0.589 | 2420 |

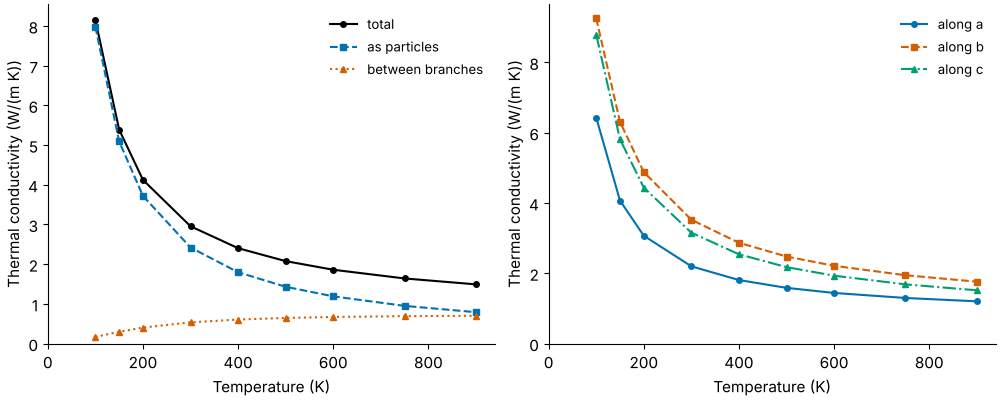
The lattice's thermal conductivity of S4, from the first run (on a mesh, with Lorentzian lines), as the mean over directions with its two parts (left), and in total along the conventional cell's axes (right).

#### Which phonons carry it

| Frequency (THz) | Particle conductivity at 300 K (mW/(m K)) |
| --- | --- |
| 0.00 to 1.14 | 616.8 |
| 1.14 to 2.27 | 839.8 |
| 2.27 to 3.41 | 186.6 |
| 3.41 to 4.54 | 260.1 |
| 4.54 to 5.68 | 185.8 |
| 5.68 to 6.82 | 118.1 |
| 6.82 to 7.95 | 52.7 |
| 7.95 to 9.09 | 14.5 |
| 9.09 to 10.23 | 20.9 |
| 10.23 to 11.36 | 26.1 |
| 11.36 to 12.50 | 26.4 |
| 12.50 to 13.63 | 16.4 |
| 13.63 to 14.77 | 13.1 |
| 14.77 to 15.91 | 19.7 |
| 15.91 to 17.04 | 4.3 |
| 17.04 to 18.18 | 8.7 |
| 18.18 to 19.32 | 4.2 |
| 19.32 to 20.45 | 4.7 |
| 20.45 to 21.59 | 1.0 |
| 21.59 to 22.72 | 0.4 |

| Mean free path up to (nm) | Share of the particle conductivity |
| --- | --- |
| 0.24 | 0.2% |
| 0.48 | 1.7% |
| 0.96 | 6.4% |
| 1.9 | 12.6% |
| 3.9 | 27.8% |
| 7.7 | 43.6% |
| 15 | 51.8% |
| 31 | 60.6% |
| 62 | 70.1% |
| 124 | 83.6% |

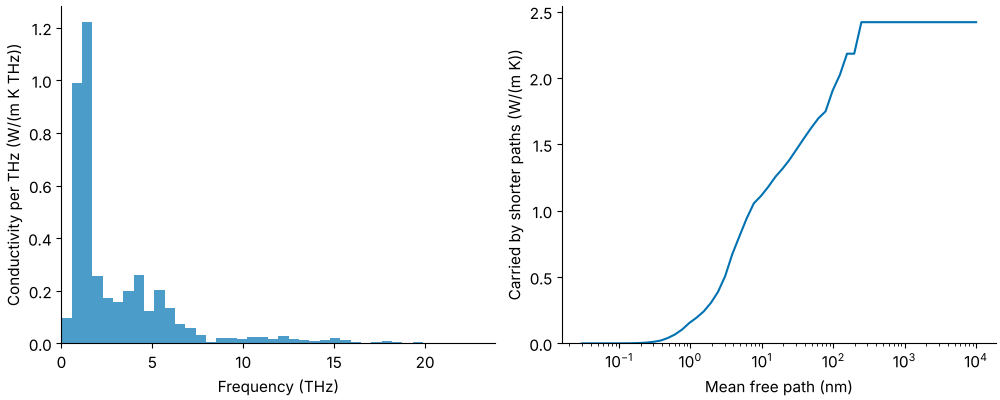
Which phonons of S4 carry the particle part of the conductivity at 300 K, by frequency (left) and accumulated over mean free path (right). Half of it comes from under 1.5 THz, and half from paths shorter than 13 nm.

Walls a distance L apart add a rate of about v/L to each mode. This is the mean conductivity with them, taking the terms between branches as unchanged, beside that of an isotopically pure crystal.

| T (K) | Large crystal | L = 10 nm | L = 30 nm | L = 100 nm | L = 1,000 nm | No isotopes |
| --- | --- | --- | --- | --- | --- | --- |
| 100 | 8.15 | 1.65 | 2.77 | 4.19 | 6.84 | 8.23 |
| 300 | 2.96 | 1.61 | 1.99 | 2.39 | 2.85 | 2.96 |
| 600 | 1.86 | 1.34 | 1.52 | 1.69 | 1.83 | 1.86 |

#### Convergence

At 300 K, as means over directions in W/(m K):

| Run | Wave vectors | Range of the constants (Å) | As particles | Between branches | Total |
| --- | --- | --- | --- | --- | --- |
| Main | 120 | 5.28 | 2.420 | 0.535 | 2.955 |
| Coarser mesh | 40 | 5.28 | 1.769 | 0.598 | 2.367 |
| Coarser mesh and shorter range | 40 | 4.34 | 1.639 | 0.601 | 2.240 |

The bar below also uses the test against r²SCAN+rVV10 that was made for the thermal expansion, in which the potential's harmonic forces were 1.02 times DFT's, and its anharmonic ones 0.98 times.

The runs' differences give an error bar on the mean at 300 K. Where the finer mesh gives more, what a mesh misses is taken to go as its spacing. The particle part goes as the harmonic constants to the power 3.5, over the square of the cubic ones, and the coherence roughly as the root of the harmonic ones. Scaling each set to match DFT's forces gives the last two rows.

| Source | Arithmetic | Change (W/(m K)) |
| --- | --- | --- |
| Mesh, carried on to an endless one | (2.955 − 2.367)/(∛(120/40) − 1) | 1.330 |
| Range of the constants | 2.240 − 2.367 | −0.127 |
| The potential against DFT, in the particle part | 2.420 × (0.98²/1.02^3.5 − 1) | −0.251 |
| The potential against DFT, in the coherence | 0.535 × (1/√1.02 − 1) | −0.005 |

The root of the sum of their squares is 1.359 W/(m K).

A finite mesh misses the longest sound waves, and relaxation times treat collisions that keep the crystal momentum as if they resisted the flow. Both tend to make the value too low, and leaving out four-phonon scattering and defects makes it too high.

### The polymorph's values

At 300 K the mean is 3.0 ± 1.4 W/(m K). That bar is the mean's alone, and covers the mesh and the range of the third-order constants, and the potential's difference from DFT. It doesn't cover the harmonic supercell's size, four-phonon scattering, the shift of frequencies with temperature or defects, which may matter more.

At 300 K S4 conducts 2.20, 3.52 and 3.16 W/(m K) along its conventional axes a, b and c. Half of its particle part comes from mean free paths under 13 nm, and grains of 30 nm would bring the mean down to 1.99 W/(m K).

In S4 a coarser mesh changes the value at 300 K by −20%, so it isn't converged to better than that. This is the lattice's part alone. If it is a metal, as in the DFT that relaxed it, the electrons carry heat too and scatter the phonons, and both are left out. The potential has no spins, so magnetic order, its heat capacity and its coupling to the lattice are left out. No separate long-range electric term is added to the phonons, so the splitting of longitudinal from transverse optical modes is missing at Γ and rough near it. The values are for a perfect crystal, and assume that the phase survives at each temperature.



In DFT's test of the forces in S4, the cell's net moment changed by 1.6 μB between the three points. So part of the potential's difference from DFT comes from that, and the bars that use it are rough.

## Powder patterns and thermal motion of polymorph S4

DFT here is VASP in r²SCAN+rVV10.

The phonons here are calculated in the learned interatomic potential that was used for the structure search.

A powder pattern is how a laboratory would recognise the phase. The lines' places follow from the cell by Bragg's law, λ = 2d sin θ, and their strengths from the structure factor F = Σ f·exp(−2π² g·U·g)·exp(2πi g·r), summed over the atoms. Here g is the reciprocal vector of length 1/d, r an atom's place, U its tensor of mean square displacements, and f its scattering strength. For X-rays f starts at the atomic number and falls with sin θ/λ, and for neutrons it's a fixed length, which doesn't grow with the atomic number. Both come from standard tables for neutral, natural atoms. The wavelength is set to λ = 1.5406 Å (copper Kα₁) throughout.

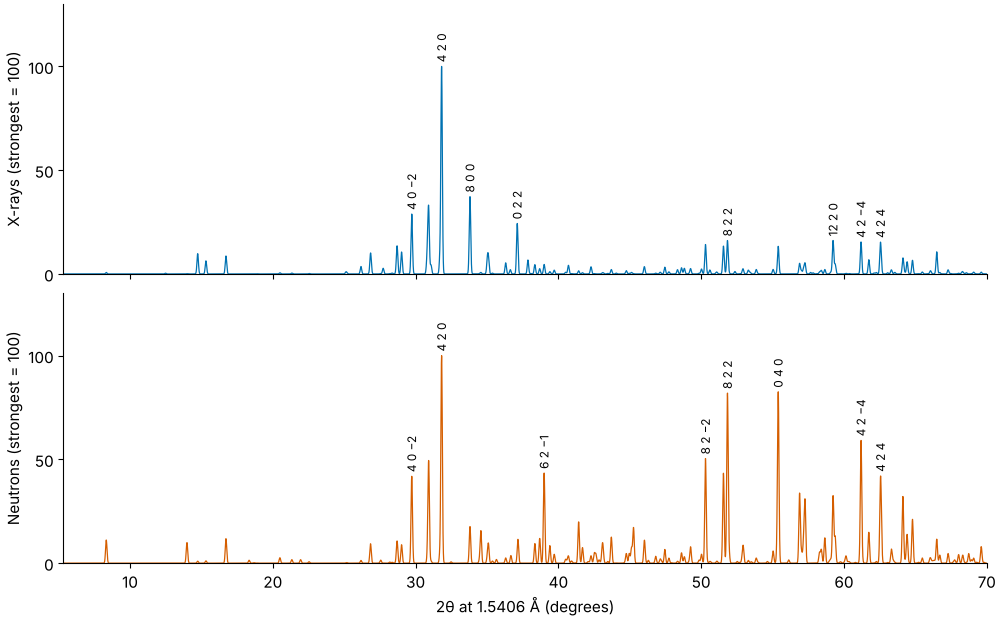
The calculated powder pattern of S4, for X-rays (top) and neutrons (bottom). Lines are given a full width of 0.12°, and some strong peaks are labelled, in the conventional cell of S4, by the reflection that adds the most at their top.

### Polymorph S4

DFT's static cell, in C2/m, has a = 21.133, b = 6.613 and c = 7.062 Å, with α = 90.0°, β = 92.5° and γ = 90.0°. The thermal strain comes from the learned potential's phonons in twelve strained cells. To first order it is the elastic compliance times Σ E·γ/V, where E is a mode's energy with its zero-point part, γ its Grüneisen tensor and V the volume. At 300 K that gives 0.38%, 0.24% and 0.41% along a, b and c. The cell then has a = 21.212, b = 6.629 and c = 7.091 Å, with α = 90.0°, β = 92.4° and γ = 90.0°, which is 1.0% larger in volume. The fractional coordinates are left as DFT's.

#### Thermal motion

An atom of mass m has U = Σ E·e·e*/(m·ω²), averaged over the mesh's wave vectors and summed over the branches, where E is a mode's energy with its zero-point part and e the atom's part of its eigenvector. These come from the learned potential's harmonic phonons, on a mesh of 10×8×6. A finite mesh misses a little of the longest waves' motion. At 300 K the distinct sites have the following, in Å², with B = 8π²U for the mean.

| Element and Wyckoff letter | x | y | z | Least U | Middle | Greatest | Mean U | B |
| --- | --- | --- | --- | --- | --- | --- | --- | --- |
| O i | 0.2060 | 0.5000 | 0.7457 | 0.0035 | 0.0058 | 0.0059 | 0.0050 | 0.40 |
| O j | 0.1925 | 0.2527 | 0.4477 | 0.0037 | 0.0047 | 0.0058 | 0.0047 | 0.37 |
| O j | 0.3042 | 0.7531 | 0.9479 | 0.0035 | 0.0040 | 0.0063 | 0.0046 | 0.36 |
| O i | 0.0410 | 0.5000 | 0.7525 | 0.0036 | 0.0055 | 0.0081 | 0.0057 | 0.45 |
| O i | 0.1054 | 0.0000 | 0.1794 | 0.0036 | 0.0049 | 0.0106 | 0.0064 | 0.50 |
| O j | 0.4367 | 0.2156 | 0.5670 | 0.0042 | 0.0064 | 0.0091 | 0.0066 | 0.52 |
| O i | 0.4053 | 0.0000 | 0.8949 | 0.0041 | 0.0046 | 0.0067 | 0.0051 | 0.41 |
| O g | 0.0000 | 0.2144 | 0.0000 | 0.0039 | 0.0076 | 0.0192 | 0.0102 | 0.81 |
| O i | 0.2890 | 0.5000 | 0.2544 | 0.0036 | 0.0052 | 0.0066 | 0.0051 | 0.40 |
| Ga j | 0.1294 | 0.7358 | 0.2410 | 0.0034 | 0.0039 | 0.0047 | 0.0040 | 0.32 |
| Ir i | 0.2504 | 0.0000 | 0.4990 | 0.0025 | 0.0025 | 0.0027 | 0.0026 | 0.20 |
| Ir i | 0.2499 | 0.5000 | 0.9998 | 0.0023 | 0.0023 | 0.0027 | 0.0024 | 0.19 |
| Ir d | 0.0000 | 0.5000 | 0.5000 | 0.0022 | 0.0026 | 0.0030 | 0.0026 | 0.21 |
| Ir b | 0.0000 | 0.5000 | 0.0000 | 0.0025 | 0.0025 | 0.0029 | 0.0026 | 0.21 |
| Pb j | 0.1288 | 0.2480 | 0.7383 | 0.0049 | 0.0059 | 0.0105 | 0.0071 | 0.56 |
| Pb i | 0.0060 | 0.0000 | 0.2675 | 0.0040 | 0.0075 | 0.0121 | 0.0079 | 0.62 |

| T (K) | Mean U of O | Mean U of Ga | Mean U of Ir | Mean U of Pb |
| --- | --- | --- | --- | --- |
| 0 | 0.0028 | 0.0013 | 0.0006 | 0.0011 |
| 100 | 0.0033 | 0.0018 | 0.0010 | 0.0026 |
| 200 | 0.0044 | 0.0028 | 0.0018 | 0.0050 |
| 300 | 0.0058 | 0.0040 | 0.0025 | 0.0073 |
| 400 | 0.0073 | 0.0052 | 0.0034 | 0.0098 |
| 600 | 0.0104 | 0.0077 | 0.0050 | 0.0146 |
| 900 | 0.0153 | 0.0115 | 0.0075 | 0.0219 |

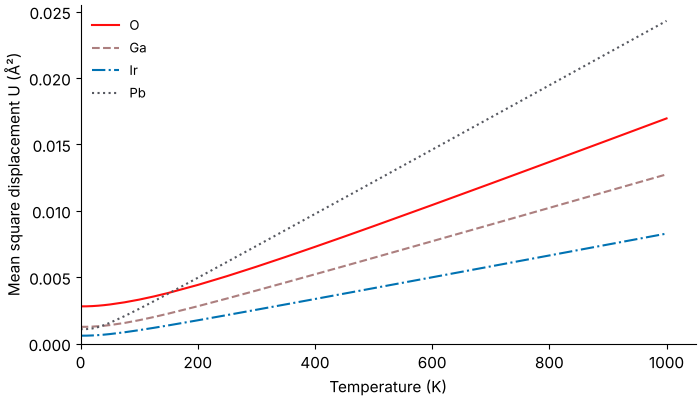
The harmonic mean square displacement along one direction in S4, averaged over directions and over each element's atoms. What remains at 0 K is zero-point motion.

#### The strongest X-ray line, worked through

For 4 2 0, d = 2.8100 Å, so 2θ = 31.82° and sin θ/λ = 0.1779 per Å. Each element's sum is over its atoms in the calculated cell of 40, and holds their phases and thermal factors.

| Element | f (electrons) | Sum, real part | Imaginary part |
| --- | --- | --- | --- |
| O | 6.00 | −3.197 | 0.000 |
| Ga | 25.72 | 3.877 | 0.000 |
| Ir | 66.88 | 5.962 | 0.000 |
| Pb | 71.30 | 5.874 | 0.000 |

Adding f times each sum gives |F| = 898.1 electrons. The line's strength is |F|² times the number of equivalent reflections, 4, times the Lorentz and polarisation factor (1 + cos²2θ)/(sin²θ·cos θ) = 23.8. Neutrons have the same form without the factor 1 + cos²2θ.

#### Lines

From 2θ = 3.1° to 70°, 130 distinct reflections reach 1% of the strongest for X-rays or for neutrons. Reflections that overlap are listed apart.

| h k l | d (Å) | 2θ (°) | Equivalents | X-ray F (electrons) | X-ray strength (strongest = 100) | Neutron F (fm) | Neutron strength (strongest = 100) |
| --- | --- | --- | --- | --- | --- | --- | --- |
| 2 0 0 | 10.5972 | 8.34 | 2 | 27.1 | 0.7 | 16.4 | 11.2 |
| 1 1 0 | 6.3268 | 13.99 | 4 | 14.3 | 0.1 | 18.3 | 10.0 |
| 2 0 −1 | 6.0055 | 14.74 | 2 | 178.5 | 9.8 | 8.4 | 0.9 |
| 2 0 1 | 5.7806 | 15.32 | 2 | 149.3 | 6.4 | 9.4 | 1.1 |
| 4 0 0 | 5.2986 | 16.72 | 2 | 191.2 | 8.7 | 33.5 | 11.8 |
| 3 1 0 | 4.8342 | 18.34 | 4 | 4.1 | 0.0 | 8.9 | 1.4 |
| 4 0 −1 | 4.3298 | 20.50 | 2 | 59.4 | 0.6 | 19.3 | 2.6 |
| 4 0 1 | 4.1616 | 21.33 | 2 | 53.8 | 0.4 | 16.1 | 1.7 |
| 3 1 −1 | 4.0467 | 21.95 | 4 | 6.8 | 0.0 | 11.6 | 1.7 |
| 2 0 −2 | 3.4022 | 26.17 | 2 | 196.1 | 3.6 | 17.2 | 1.3 |
| 2 0 2 | 3.3187 | 26.84 | 2 | 313.6 | 8.8 | 47.1 | 9.3 |
| 0 2 0 | 3.3145 | 26.88 | 2 | 139.3 | 1.7 | 3.7 | 0.1 |
| 5 1 −1 | 3.2345 | 27.55 | 4 | 34.6 | 0.2 | 13.5 | 1.5 |
| 6 0 −1 | 3.2147 | 27.73 | 2 | 181.5 | 2.7 | 3.0 | 0.0 |
| 6 0 1 | 3.1104 | 28.68 | 2 | 188.1 | 2.7 | 23.9 | 2.1 |
| 1 1 −2 | 3.1073 | 28.71 | 4 | 270.0 | 11.3 | 34.7 | 8.9 |
| 1 1 2 | 3.0748 | 29.02 | 4 | 265.4 | 10.6 | 35.1 | 8.9 |
| 4 0 −2 | 3.0027 | 29.73 | 2 | 635.8 | 29.0 | 106.1 | 38.9 |
| 0 2 1 | 3.0022 | 29.73 | 4 | 23.5 | 0.1 | 21.3 | 3.1 |
| 2 2 −1 | 2.9019 | 30.79 | 4 | 168.0 | 3.8 | 0.7 | 0.0 |
| 3 1 −2 | 2.8966 | 30.84 | 4 | 261.2 | 9.0 | 27.0 | 4.7 |
| 4 0 2 | 2.8903 | 30.91 | 2 | 664.6 | 29.1 | 121.9 | 47.8 |
| 2 2 1 | 2.8754 | 31.08 | 4 | 181.3 | 4.3 | 12.8 | 1.0 |
| 3 1 2 | 2.8196 | 31.71 | 4 | 256.0 | 8.2 | 27.8 | 4.8 |
| 4 2 0 | 2.8100 | 31.82 | 4 | 898.1 | 100.0 | 128.1 | 100.0 |
| 8 0 0 | 2.6493 | 33.81 | 2 | 830.8 | 37.5 | 80.7 | 17.7 |
| 7 1 −1 | 2.6002 | 34.47 | 4 | 35.8 | 0.1 | 15.0 | 1.2 |
| 4 2 1 | 2.5927 | 34.57 | 4 | 83.2 | 0.7 | 54.7 | 15.6 |
| 5 1 −2 | 2.5599 | 35.02 | 4 | 256.0 | 6.6 | 23.9 | 2.9 |
| 6 0 −2 | 2.5546 | 35.10 | 2 | 372.8 | 7.0 | 58.4 | 8.6 |
| 7 1 1 | 2.5350 | 35.38 | 4 | 63.5 | 0.4 | 14.3 | 1.0 |
| 8 0 −1 | 2.5158 | 35.66 | 2 | 6.1 | 0.0 | 26.8 | 1.8 |
| 5 1 2 | 2.4723 | 36.31 | 4 | 240.8 | 5.4 | 23.0 | 2.5 |
| 6 0 2 | 2.4512 | 36.63 | 2 | 214.0 | 2.1 | 2.8 | 0.0 |
| 8 0 1 | 2.4485 | 36.67 | 2 | 6.8 | 0.0 | 39.6 | 3.7 |
| 0 2 2 | 2.4203 | 37.12 | 4 | 521.7 | 24.1 | 11.0 | 0.6 |
| 6 2 0 | 2.4171 | 37.17 | 4 | 85.9 | 0.7 | 49.5 | 11.2 |
| 2 2 −2 | 2.3741 | 37.87 | 4 | 282.5 | 6.8 | 3.3 | 0.0 |
| 2 2 2 | 2.3452 | 38.35 | 4 | 234.5 | 4.5 | 46.9 | 9.5 |
| 2 0 −3 | 2.3255 | 38.69 | 2 | 251.5 | 2.6 | 75.0 | 12.0 |
| 6 2 −1 | 2.3076 | 39.00 | 4 | 241.0 | 4.6 | 102.0 | 43.6 |
| 2 0 3 | 2.2851 | 39.40 | 2 | 170.5 | 1.1 | 64.3 | 8.5 |
| 6 2 1 | 2.2681 | 39.71 | 4 | 155.0 | 1.8 | 32.5 | 4.3 |
| 4 2 −2 | 2.2253 | 40.50 | 4 | 102.9 | 0.8 | 21.4 | 1.8 |
| 7 1 −2 | 2.2150 | 40.70 | 4 | 240.9 | 4.2 | 28.8 | 3.2 |
| 1 1 3 | 2.2036 | 40.92 | 4 | 47.7 | 0.2 | 16.5 | 1.0 |
| 4 2 2 | 2.1784 | 41.42 | 4 | 147.7 | 1.5 | 72.9 | 20.0 |
| 8 0 −2 | 2.1649 | 41.69 | 2 | 132.1 | 0.6 | 63.6 | 7.5 |
| 7 1 2 | 2.1358 | 42.28 | 4 | 228.4 | 3.5 | 31.3 | 3.6 |
| 4 0 3 | 2.1247 | 42.51 | 2 | 71.3 | 0.2 | 50.9 | 4.7 |
| 10 0 0 | 2.1194 | 42.62 | 2 | 29.3 | 0.0 | 48.6 | 4.2 |
| 3 3 0 | 2.1089 | 42.85 | 4 | 17.3 | 0.0 | 21.1 | 1.6 |
| 3 1 3 | 2.0987 | 43.07 | 4 | 74.8 | 0.4 | 37.8 | 5.0 |
| 1 3 1 | 2.0966 | 43.11 | 4 | 68.9 | 0.3 | 39.3 | 5.4 |
| 9 1 1 | 2.0945 | 43.16 | 4 | 55.7 | 0.2 | 17.1 | 1.0 |
| 8 2 0 | 2.0695 | 43.71 | 4 | 186.2 | 2.1 | 60.7 | 12.6 |
| 6 2 −2 | 2.0234 | 44.75 | 4 | 165.0 | 1.6 | 37.6 | 4.6 |
| 3 3 1 | 2.0145 | 44.96 | 4 | 74.3 | 0.3 | 37.9 | 4.7 |
| 10 0 1 | 2.0079 | 45.12 | 2 | 157.9 | 0.7 | 66.2 | 7.1 |
| 8 2 −1 | 2.0039 | 45.21 | 4 | 44.1 | 0.1 | 21.7 | 1.5 |
| 6 0 −3 | 2.0018 | 45.26 | 2 | 48.8 | 0.1 | 99.9 | 16.1 |
| 6 2 2 | 1.9708 | 46.01 | 4 | 242.3 | 3.2 | 51.7 | 8.4 |
| 8 2 1 | 1.9694 | 46.05 | 4 | 86.2 | 0.4 | 32.4 | 3.3 |
| 5 3 0 | 1.9594 | 46.30 | 4 | 18.6 | 0.0 | 21.0 | 1.4 |
| 5 1 3 | 1.9391 | 46.81 | 4 | 84.4 | 0.4 | 33.1 | 3.3 |
| 6 0 3 | 1.9269 | 47.13 | 2 | 179.4 | 0.8 | 35.8 | 1.9 |
| 9 1 −2 | 1.9144 | 47.45 | 4 | 253.1 | 3.3 | 47.3 | 6.6 |
| 2 2 −3 | 1.9037 | 47.74 | 4 | 142.2 | 1.0 | 28.8 | 2.4 |
| 2 2 3 | 1.8813 | 48.34 | 4 | 204.6 | 2.1 | 16.9 | 0.8 |
| 1 3 −2 | 1.8711 | 48.62 | 4 | 248.9 | 3.0 | 41.9 | 5.0 |
| 1 3 2 | 1.8640 | 48.82 | 4 | 238.4 | 2.7 | 33.1 | 3.1 |
| 9 1 2 | 1.8485 | 49.26 | 4 | 235.0 | 2.6 | 53.1 | 7.9 |
| 4 2 −3 | 1.8277 | 49.85 | 4 | 85.8 | 0.3 | 22.6 | 1.4 |
| 3 3 −2 | 1.8220 | 50.02 | 4 | 229.5 | 2.4 | 39.9 | 4.3 |
| 8 2 −2 | 1.8125 | 50.30 | 4 | 564.6 | 14.3 | 137.1 | 50.6 |
| 3 3 2 | 1.8024 | 50.60 | 4 | 207.1 | 1.9 | 16.1 | 0.7 |
| 11 1 1 | 1.7731 | 51.50 | 4 | 69.6 | 0.2 | 25.2 | 1.6 |
| 0 0 4 | 1.7712 | 51.56 | 2 | 795.7 | 13.4 | 181.7 | 42.6 |
| 8 2 2 | 1.7623 | 51.84 | 4 | 619.5 | 16.1 | 178.4 | 81.5 |
| 2 0 −4 | 1.7588 | 51.95 | 2 | 136.3 | 0.4 | 60.5 | 4.7 |
| 10 2 −1 | 1.7459 | 52.36 | 4 | 170.0 | 1.2 | 3.5 | 0.0 |
| 12 0 −1 | 1.7306 | 52.86 | 2 | 114.3 | 0.3 | 36.7 | 1.7 |
| 5 3 −2 | 1.7286 | 52.92 | 4 | 234.8 | 2.2 | 43.3 | 4.6 |
| 8 0 3 | 1.7278 | 52.95 | 2 | 111.5 | 0.2 | 55.3 | 3.8 |
| 10 2 1 | 1.7174 | 53.30 | 4 | 215.6 | 1.8 | 23.1 | 1.3 |
| 4 0 −4 | 1.7011 | 53.85 | 2 | 173.7 | 0.6 | 38.4 | 1.8 |
| 5 3 2 | 1.7009 | 53.86 | 4 | 202.3 | 1.6 | 16.7 | 0.7 |
| 11 1 −2 | 1.6673 | 55.03 | 4 | 236.4 | 2.0 | 49.1 | 5.6 |
| 4 0 4 | 1.6594 | 55.32 | 2 | 167.4 | 0.5 | 73.2 | 6.2 |
| 0 4 0 | 1.6573 | 55.40 | 2 | 858.2 | 13.2 | 265.2 | 80.9 |
| 2 4 0 | 1.6374 | 56.13 | 4 | 26.8 | 0.0 | 26.3 | 1.6 |
| 10 2 −2 | 1.6173 | 56.89 | 4 | 388.1 | 5.1 | 123.6 | 33.7 |
| 11 1 2 | 1.6139 | 57.02 | 4 | 213.9 | 1.5 | 47.9 | 5.0 |
| 6 0 −4 | 1.6102 | 57.16 | 2 | 139.6 | 0.3 | 40.9 | 1.8 |
| 7 3 −2 | 1.6098 | 57.18 | 4 | 248.4 | 2.1 | 62.3 | 8.5 |
| 12 0 −2 | 1.6073 | 57.27 | 2 | 545.8 | 5.0 | 163.7 | 29.2 |
| 8 2 −3 | 1.5819 | 58.28 | 4 | 75.8 | 0.2 | 30.3 | 2.0 |
| 4 4 0 | 1.5817 | 58.29 | 4 | 147.8 | 0.7 | 30.5 | 2.0 |
| 7 3 2 | 1.5786 | 58.41 | 4 | 229.8 | 1.7 | 54.8 | 6.4 |
| 10 2 2 | 1.5727 | 58.66 | 4 | 261.4 | 2.2 | 76.3 | 12.3 |
| 12 2 0 | 1.5587 | 59.23 | 4 | 720.3 | 16.0 | 123.6 | 31.7 |
| 12 0 2 | 1.5552 | 59.38 | 2 | 545.1 | 4.6 | 109.9 | 12.5 |
| 2 2 4 | 1.5374 | 60.14 | 4 | 96.8 | 0.3 | 41.1 | 3.4 |
| 4 2 −4 | 1.5134 | 61.19 | 4 | 731.9 | 15.4 | 172.4 | 58.7 |
| 8 0 −4 | 1.5014 | 61.74 | 2 | 692.1 | 6.8 | 123.5 | 14.9 |
| 4 2 4 | 1.4838 | 62.55 | 4 | 699.8 | 13.4 | 131.5 | 33.0 |
| 2 4 2 | 1.4827 | 62.60 | 4 | 249.3 | 1.7 | 57.8 | 6.4 |
| 9 3 −2 | 1.4826 | 62.60 | 4 | 242.2 | 1.6 | 63.7 | 7.7 |
| 13 1 −2 | 1.4675 | 63.33 | 4 | 233.5 | 1.5 | 56.7 | 6.0 |
| 7 1 4 | 1.4649 | 63.45 | 4 | 39.7 | 0.0 | 26.1 | 1.3 |
| 9 3 2 | 1.4514 | 64.11 | 4 | 234.2 | 1.4 | 82.3 | 12.5 |
| 4 4 −2 | 1.4509 | 64.13 | 4 | 497.8 | 6.4 | 104.8 | 20.2 |
| 12 2 −2 | 1.4463 | 64.36 | 4 | 27.9 | 0.0 | 33.1 | 2.0 |
| 8 0 4 | 1.4451 | 64.42 | 2 | 677.6 | 5.9 | 118.1 | 12.8 |
| 4 4 2 | 1.4377 | 64.80 | 4 | 511.6 | 6.6 | 108.1 | 21.2 |
| 13 1 2 | 1.4243 | 65.48 | 4 | 194.6 | 0.9 | 37.3 | 2.5 |
| 11 3 1 | 1.4140 | 66.02 | 4 | 79.7 | 0.2 | 28.7 | 1.5 |
| 14 0 −2 | 1.4133 | 66.05 | 2 | 330.2 | 1.3 | 36.9 | 1.2 |
| 12 2 2 | 1.4079 | 66.34 | 4 | 33.3 | 0.0 | 24.3 | 1.0 |
| 8 4 0 | 1.4050 | 66.49 | 4 | 669.5 | 10.8 | 81.4 | 11.6 |
| 10 2 3 | 1.4011 | 66.71 | 4 | 170.4 | 0.7 | 47.3 | 3.9 |
| 6 4 −2 | 1.3903 | 67.29 | 4 | 291.6 | 2.0 | 52.0 | 4.7 |
| 1 3 −4 | 1.3820 | 67.75 | 4 | 20.0 | 0.0 | 29.3 | 1.5 |
| 14 2 0 | 1.3770 | 68.03 | 4 | 122.0 | 0.3 | 49.3 | 4.1 |
| 8 4 1 | 1.3724 | 68.29 | 4 | 8.5 | 0.0 | 27.3 | 1.3 |
| 14 0 2 | 1.3718 | 68.32 | 2 | 248.6 | 0.7 | 57.9 | 2.8 |
| 3 3 −4 | 1.3646 | 68.73 | 4 | 38.1 | 0.0 | 52.6 | 4.6 |
| 14 2 −1 | 1.3614 | 68.92 | 4 | 69.2 | 0.1 | 31.0 | 1.6 |
| 11 3 −2 | 1.3586 | 69.08 | 4 | 197.1 | 0.9 | 38.2 | 2.4 |
| 2 4 −3 | 1.3496 | 69.61 | 4 | 192.0 | 0.8 | 65.8 | 7.1 |

### Limits

Texture, absorption, anomalous scattering and diffuse scattering are left out. The neutron pattern is the nuclei's alone, with no magnetic lines. Neutrons are strongly absorbed by natural Ir, and that absorption is left out. No separate long-range electric term is added to the phonons, so the splitting of longitudinal from transverse optical modes is missing at Γ and rough near it.

## Optical properties of Ga2Ir3Pb3O12 in polymorph S4

It is one ordered structure, in space group C2/m.

#### Set-up

The cell has 40 atoms, and these vectors in Å, which fix the axes x, y and z and all fractional coordinates: a₁ = (0.0000, 6.6134, 0.0000); a₂ = (-0.3278, 0.0000, 7.0543); a₃ = (10.5663, -3.3067, 0.0319). The ground state is that of r²SCAN+rVV10 in VASP, at 600 eV on a 5×5×3 mesh, with 394 valence electrons. No Hubbard U is added. The spins are collinear, with opposed sublattices, as in the relaxation, which need not be the lowest order.

```
       N       E                     dE             d eps       ncg     rms          rms(c)
DAV:   1     0.107603456582E+05    0.10760E+05   -0.18761E+05 43920   0.303E+03
DAV:   2     0.227299737280E+04   -0.84873E+04   -0.79746E+04 43288   0.125E+03
DAV:   3    -0.440862947934E+03   -0.27139E+04   -0.25619E+04 45056   0.685E+02
DAV:   4    -0.102597039950E+04   -0.58511E+03   -0.55293E+03 63248   0.364E+02
DAV:   5    -0.108592223928E+04   -0.59952E+02   -0.55543E+02 65544   0.118E+02
DAV:   6    -0.109198760288E+04   -0.60654E+01   -0.56212E+01 67280   0.308E+01    0.144E+02
DAV:   7    -0.883349121134E+03    0.20864E+03   -0.13155E+02 59752   0.458E+01    0.106E+02
DAV:   8    -0.881663972339E+03    0.16851E+01   -0.64670E+01 67088   0.309E+01    0.770E+01
DAV:   9    -0.882705217290E+03   -0.10412E+01   -0.82985E+00 62616   0.120E+01    0.524E+01
DAV:  10    -0.882410576131E+03    0.29464E+00   -0.76517E+00 61136   0.982E+00    0.224E+01
DAV:  11    -0.882208316863E+03    0.20226E+00   -0.64933E+00 64184   0.727E+00    0.106E+01
DAV:  12    -0.882127717445E+03    0.80599E-01   -0.24910E+00 61968   0.404E+00    0.545E+00
DAV:  13    -0.882118494450E+03    0.92230E-02   -0.27888E-01 62120   0.181E+00    0.327E+00
DAV:  14    -0.882133483779E+03   -0.14989E-01   -0.57648E-02 65696   0.695E-01    0.282E+00
DAV:  15    -0.882139285857E+03   -0.58021E-02   -0.16215E-02 64888   0.440E-01    0.223E+00
DAV:  16    -0.882145691744E+03   -0.64059E-02   -0.54974E-02 56336   0.606E-01    0.941E-01
DAV:  17    -0.882148831825E+03   -0.31401E-02   -0.17613E-02 61768   0.337E-01    0.566E-01
DAV:  18    -0.882150053842E+03   -0.12220E-02   -0.40328E-03 64896   0.180E-01    0.597E-01
DAV:  19    -0.882150414211E+03   -0.36037E-03   -0.15684E-03 57936   0.960E-02    0.477E-01
DAV:  20    -0.882150928549E+03   -0.51434E-03   -0.58495E-03 56600   0.167E-01    0.250E-01
DAV:  21    -0.882151270774E+03   -0.34223E-03   -0.10158E-03 59368   0.114E-01    0.220E-01
DAV:  22    -0.882151454575E+03   -0.18380E-03   -0.18274E-03 52264   0.918E-02    0.152E-01
DAV:  23    -0.882151576935E+03   -0.12236E-03   -0.13315E-03 54816   0.848E-02    0.117E-01
DAV:  24    -0.882151708686E+03   -0.13175E-03   -0.15969E-04 49648   0.439E-02    0.765E-02
DAV:  25    -0.882151725353E+03   -0.16668E-04   -0.96619E-05 38016   0.357E-02    0.544E-02
DAV:  26    -0.882151732489E+03   -0.71356E-05   -0.29883E-04 51904   0.471E-02    0.479E-02
DAV:  27    -0.882151750741E+03   -0.18252E-04   -0.24637E-05 29360   0.238E-02    0.427E-02
DAV:  28    -0.882151795237E+03   -0.44496E-04   -0.22814E-04 43936   0.349E-02    0.459E-02
DAV:  29    -0.882151809393E+03   -0.14156E-04   -0.90960E-05 35960   0.274E-02    0.406E-02
DAV:  30    -0.882151801029E+03    0.83644E-05   -0.10157E-04 39728   0.296E-02
   1 F= -.88215180E+03 E0= -.88211770E+03  d E =-.682098E-01  mag=     0.3599
```

Its density was then held while many empty bands were found on other meshes. ε₂ is the sum of the squared dipoles of all the vertical transitions at each energy, broadened by Gaussians of 0.2 eV, and ε₁ follows from it by the Kramers–Kronig relation. This treats electrons and holes as independent, so it has no excitons, no local fields and no transitions that need a phonon. These are the optical run's main settings.

```
ENCUT = 600
NBANDS = 345
ISMEAR = 0
SIGMA = 0.2
ISPIN = 2
METAGGA = R2SCAN
LUSE_VDW = True
BPARAM = 11.95
CPARAM = 0.0093
ICHARG = 11
LOPTICS = True
OMEGAMAX = 120
NEDOS = 12001
CSHIFT = 0.01
```

#### Convergence

Bands cross the Fermi level, so there is no gap, and the free electrons screen light with a plasma energy ωp, which their velocities at the Fermi level set. A run is complete up to its top band's lowest level, measured from the Fermi level, and VASP rounds the number of bands up to suit its processors.

On the 2×2×2 mesh VASP gives this tensor of ωp², in eV²:

```
 plasma frequency squared (from intraband transitions)
       0.000      -0.000      -0.000
      -0.000       0.000       0.000
      -0.000       0.000       0.000
```

On the 3×2×2 mesh VASP gives this tensor of ωp², in eV²:

```
 plasma frequency squared (from intraband transitions)
       0.244       0.000       0.094
       0.000       0.997       0.000
       0.094       0.000       0.311
```

On the 3×3×2 mesh VASP gives this tensor of ωp², in eV²:

```
 plasma frequency squared (from intraband transitions)
       1.283       0.000       0.664
       0.000       1.015       0.000
       0.664       0.000       2.334
```

| Mesh | Distinct points | Bands | Complete to (eV) | ωp² along x (eV²) | Along y | Along z |
| --- | --- | --- | --- | --- | --- | --- |
| 2×2×2 | 6 | 352 | 23.15 | 0.00 | 0.00 | 0.00 |
| 3×2×2 | 8 | 352 | 22.91 | 0.24 | 1.00 | 0.31 |
| 3×3×2 | 10 | 352 | 23.08 | 1.28 | 1.01 | 2.33 |

A metal's sums are rough, so the meshes are averaged. Symmetry cancels the velocity at every point of the 2×2×2 mesh, so its ωp² is left out of the mean, and it takes the others'. The free electrons add −ωp² / (ω (ω + iγ)) to the tensor, with an assumed damping γ of 0.1 eV. VASP's mean ωp² is 1.031 eV², whose root is 1.02 eV. That is rough, and its filling is smeared by 0.2 eV. The calculation of the carriers, which interpolates the bands to a far denser mesh, gave principal plasma energies of 1.029, 1.058 and 1.339 eV. Those are used from here on, along their own axes: 1.029 eV along (0.00, 1.00, 0.00), 1.058 eV along (0.95, 0.00, -0.31) and 1.339 eV along (0.31, 0.00, 0.95).

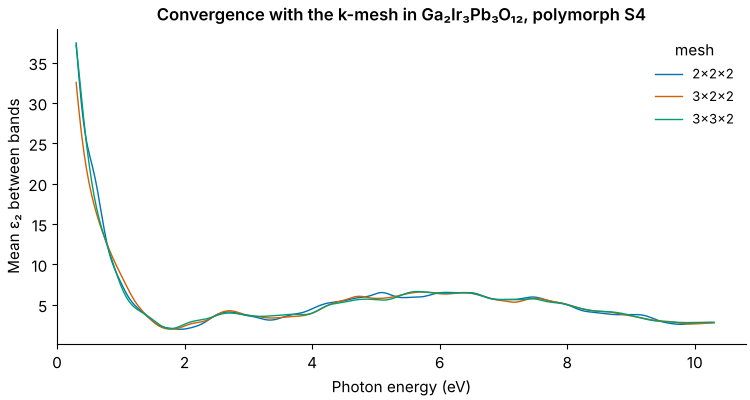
The mean ε₂ of transitions between bands on each k-mesh, as calculated, with no shift and no further smoothing.

#### The spectrum

These are rows of VASP's imaginary part, every 0.1 eV and then every 0.5, on the 3×3×2 mesh, which has only the transitions between bands.

```
  frequency dependent IMAGINARY DIELECTRIC FUNCTION (independent particle, no local field effects) density-density
     E(ev)      X         Y         Z        XY        YZ        ZX
    0.100000   27.204227   33.570817   24.223447    0.000000    0.000000    6.681365
    0.200000   38.748999   45.720344   36.079670    0.000000    0.000000    8.129100
    0.300000   35.796921   39.511474   36.142410    0.000000    0.000000    5.900111
    0.400000   28.557156   28.304157   31.382790    0.000000    0.000000    4.083690
    0.500000   22.340823   19.123920   26.334761    0.000000    0.000000    3.857205
    0.600000   17.595186   13.466684   22.104835    0.000000    0.000000    4.031418
    0.700000   14.114745   10.937117   18.394287    0.000000    0.000000    3.724981
    0.800000   11.266846    9.914215   14.898640    0.000000    0.000000    3.015603
    0.900000    8.541696    8.728602   11.594405    0.000000    0.000000    2.219379
    1.000000    6.289033    7.112430    8.773942    0.000000    0.000000    1.506736
    1.100000    4.975126    5.585300    6.707724    0.000000    0.000000    0.957158
    1.200000    4.542040    4.401372    5.379268    0.000000    0.000000    0.516588
    1.300000    4.497763    3.548663    4.548277    0.000000    0.000000    0.053147
    1.400000    4.301053    2.930712    3.917915   -0.000000    0.000000   -0.353139
    1.500000    3.783076    2.408364    3.261527   -0.000000    0.000000   -0.495523
    1.600000    3.169237    1.975953    2.519566   -0.000000    0.000000   -0.390092
    1.700000    2.745922    1.808069    1.843469   -0.000000    0.000000   -0.232743
    1.800000    2.663476    2.011583    1.422454   -0.000000    0.000000   -0.148177
    1.900000    2.908567    2.467826    1.317146   -0.000000    0.000000   -0.126796
    2.000000    3.298136    2.949533    1.471332   -0.000000    0.000000   -0.114246
    2.100000    3.609150    3.294068    1.708893   -0.000000    0.000000   -0.065076
    2.200000    3.787788    3.510173    1.826727    0.000000    0.000000    0.045654
    2.300000    3.923835    3.762216    1.825457    0.000000    0.000000    0.172315
    2.400000    4.068757    4.193209    1.862858    0.000000    0.000000    0.231445
    2.500000    4.236471    4.704144    2.016128    0.000000    0.000000    0.211017
    2.600000    4.413102    4.968364    2.261788    0.000000    0.000000    0.163303
    2.700000    4.495703    4.819353    2.570525    0.000000    0.000000    0.137778
    2.800000    4.420652    4.389489    2.925720    0.000000    0.000000    0.144875
    2.900000    4.245161    3.849222    3.312054    0.000000    0.000000    0.117062
    3.000000    3.997366    3.342134    3.693761   -0.000000    0.000000   -0.023078
    3.100000    3.707879    3.004540    4.023213   -0.000000    0.000000   -0.222193
    3.200000    3.517986    2.877762    4.254364   -0.000000    0.000000   -0.344729
    3.300000    3.503045    2.918654    4.327925   -0.000000    0.000000   -0.347932
    3.400000    3.563826    3.127500    4.213049   -0.000000    0.000000   -0.286565
    3.500000    3.599899    3.556748    3.928411   -0.000000    0.000000   -0.178968
    3.600000    3.644818    4.100878    3.557424   -0.000000    0.000000   -0.010876
    3.700000    3.762867    4.415749    3.253672    0.000000    0.000000    0.153878
    3.800000    3.923262    4.291970    3.142867    0.000000    0.000000    0.230542
    3.900000    4.099273    3.975044    3.270149    0.000000    0.000000    0.221437
    4.000000    4.365406    3.877326    3.624249    0.000000    0.000000    0.152855
    4.100000    4.794366    4.112969    4.100388    0.000000    0.000000    0.066417
    4.200000    5.301489    4.452205    4.522167    0.000000    0.000000    0.066050
    4.300000    5.650306    4.643830    4.823331    0.000000    0.000000    0.181163
    4.400000    5.747540    4.719493    5.081710    0.000000    0.000000    0.286694
    4.500000    5.716622    4.949922    5.296029    0.000000    0.000000    0.265913
    4.600000    5.617430    5.441008    5.383971    0.000000    0.000000    0.131504
    4.700000    5.427003    5.961750    5.430563   -0.000000    0.000000   -0.048237
    4.800000    5.157745    6.264659    5.602108   -0.000000    0.000000   -0.224609
    4.900000    4.854676    6.336746    5.831355   -0.000000    0.000000   -0.324442
    5.000000    4.614593    6.357807    5.866080   -0.000000    0.000000   -0.266710
    5.100000    4.538075    6.528572    5.628155   -0.000000    0.000000   -0.083098
    5.200000    4.667417    6.893438    5.340864    0.000000    0.000000    0.077918
    5.300000    4.998416    7.357374    5.237788    0.000000    0.000000    0.107912
    5.400000    5.447226    7.784682    5.320181    0.000000    0.000000    0.052506
    5.500000    5.868219    8.071852    5.446878    0.000000    0.000000    0.020928
    5.600000    6.153997    8.195876    5.475091   -0.000000    0.000000    0.037552
    5.700000    6.263527    8.231074    5.338856   -0.000000    0.000000    0.032234
    5.800000    6.196322    8.321719    5.117223   -0.000000    0.000000   -0.040505
    5.900000    5.995875    8.508337    4.950771   -0.000000    0.000000   -0.136034
    6.000000    5.768533    8.678489    4.873926   -0.000000    0.000000   -0.204944
    6.100000    5.637015    8.764839    4.841635   -0.000000    0.000000   -0.241454
    6.200000    5.674922    8.789737    4.828322   -0.000000    0.000000   -0.231597
    6.300000    5.863154    8.756235    4.819550   -0.000000    0.000000   -0.177841
    6.400000    6.043917    8.624659    4.836626   -0.000000    0.000000   -0.158021
    6.500000    6.061285    8.317563    4.909080   -0.000000    0.000000   -0.217519
    6.600000    5.961163    7.766610    4.987589   -0.000000    0.000000   -0.277720
    6.700000    5.857043    7.050549    5.026854   -0.000000    0.000000   -0.277761
    6.800000    5.740147    6.441538    5.078392   -0.000000    0.000000   -0.240266
    6.900000    5.593608    6.126795    5.224458   -0.000000    0.000000   -0.147019
    7.000000    5.492644    5.933174    5.479774    0.000000    0.000000    0.018843
    7.100000    5.509481    5.631454    5.731366    0.000000    0.000000    0.160496
    7.200000    5.646801    5.287552    5.882631    0.000000    0.000000    0.189500
    7.300000    5.894242    5.047228    5.992993    0.000000    0.000000    0.158661
    7.400000    6.183739    4.896787    6.086448    0.000000    0.000000    0.122184
    7.500000    6.306574    4.750474    6.045105    0.000000    0.000000    0.042628
    7.600000    6.152366    4.565445    5.878747   -0.000000    0.000000   -0.062597
    7.700000    5.925813    4.358107    5.780571   -0.000000    0.000000   -0.130948
    7.800000    5.852699    4.190457    5.747482   -0.000000    0.000000   -0.187539
    7.900000    5.853395    4.070961    5.562323   -0.000000    0.000000   -0.260627
    8.000000    5.725386    3.933663    5.239267   -0.000000    0.000000   -0.304012
    8.100000    5.439906    3.775661    5.006538   -0.000000    0.000000   -0.303550
    8.200000    5.090837    3.650695    4.910072   -0.000000    0.000000   -0.290534
    8.300000    4.754979    3.569703    4.827142   -0.000000    0.000000   -0.256446
    8.400000    4.508327    3.527625    4.715561   -0.000000    0.000000   -0.193551
    8.500000    4.425904    3.537243    4.576987   -0.000000    0.000000   -0.140569
    8.600000    4.505375    3.588190    4.345523   -0.000000    0.000000   -0.107800
    8.700000    4.637180    3.630515    4.016498   -0.000000    0.000000   -0.055393
    8.800000    4.647568    3.616285    3.729494    0.000000    0.000000    0.034254
    8.900000    4.429742    3.521657    3.602924    0.000000    0.000000    0.128108
    9.000000    4.063605    3.330342    3.596272    0.000000    0.000000    0.185994
    9.100000    3.713816    3.078893    3.581191    0.000000    0.000000    0.201375
    9.200000    3.438664    2.865859    3.483463    0.000000    0.000000    0.188723
    9.300000    3.200507    2.750107    3.338450    0.000000    0.000000    0.153090
    9.400000    2.991488    2.712405    3.220069    0.000000    0.000000    0.094154
    9.500000    2.839282    2.700189    3.167299    0.000000    0.000000    0.029420
    9.600000    2.743028    2.665878    3.174305   -0.000000    0.000000   -0.007944
    9.700000    2.676732    2.605487    3.188596   -0.000000    0.000000   -0.002047
    9.800000    2.619565    2.573160    3.174066    0.000000    0.000000    0.027273
    9.900000    2.560798    2.609129    3.166291    0.000000    0.000000    0.053097
   10.000000    2.508672    2.670543    3.194010    0.000000    0.000000    0.064724
   10.100000    2.500030    2.716207    3.204619    0.000000    0.000000    0.056945
   10.200000    2.551902    2.783562    3.121536    0.000000    0.000000    0.025684
   10.300000    2.605715    2.876739    2.953818   -0.000000    0.000000   -0.015626
   10.500000    2.512964    2.904824    2.662259   -0.000000    0.000000   -0.021967
   11.000000    2.283388    2.599177    2.244775    0.000000    0.000000    0.084376
   11.500000    2.306340    2.352902    2.306836    0.000000    0.000000    0.147824
   12.000000    2.223293    2.430882    2.147374    0.000000    0.000000    0.153812
   12.500000    2.261935    2.276667    2.277476    0.000000    0.000000    0.088340
   13.000000    2.307585    2.405826    2.383466   -0.000000    0.000000   -0.086280
   13.500000    2.330748    2.270084    2.252988   -0.000000    0.000000   -0.245803
   14.000000    2.224255    2.044799    2.297657   -0.000000    0.000000   -0.215575
   14.500000    2.104550    2.087306    2.343407   -0.000000    0.000000   -0.134260
   15.000000    1.977286    1.988069    2.163895   -0.000000    0.000000   -0.010613
   15.500000    1.866397    1.944602    2.053068   -0.000000    0.000000   -0.073173
   16.000000    1.737472    1.865428    1.890596   -0.000000    0.000000   -0.068697
   16.500000    1.705567    1.860209    1.916608   -0.000000    0.000000   -0.045426
   17.000000    1.635416    1.629706    1.749655   -0.000000    0.000000   -0.070515
   17.500000    1.503162    1.505000    1.737193   -0.000000    0.000000   -0.044644
   18.000000    1.476011    1.295704    1.543416   -0.000000    0.000000   -0.046123
   18.500000    1.358003    1.155391    1.509213    0.000000    0.000000    0.032785
   19.000000    1.426313    1.317453    1.495507    0.000000    0.000000    0.064420
   19.500000    1.467533    1.366385    1.527130    0.000000    0.000000    0.078581
   20.000000    1.429876    1.333880    1.380961    0.000000    0.000000    0.051129
   20.500000    1.423042    1.389030    1.345648    0.000000    0.000000    0.034721
   21.000000    1.396451    1.479577    1.309152    0.000000    0.000000    0.036333
   21.500000    1.311333    1.443567    1.252183   -0.000000    0.000000   -0.001706
   22.000000    1.355924    1.244405    1.207555    0.000000    0.000000    0.022369
   22.500000    1.150523    1.247122    1.153596   -0.000000    0.000000   -0.030051
```

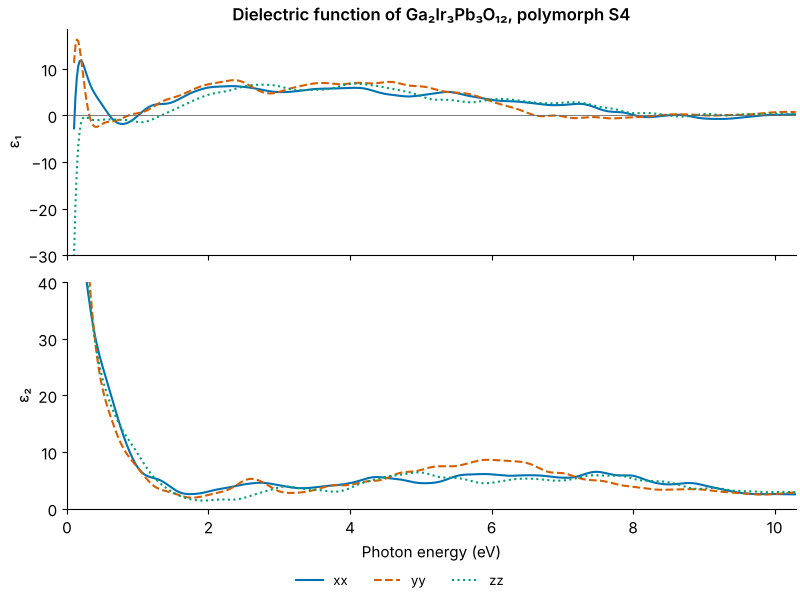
The real (top) and imaginary (bottom) diagonal parts of the dielectric tensor from independent transitions in r²SCAN+rVV10, with the free electrons' term. It is drawn from 0.1 eV, with the scales cut.

The table gives the tensor that results, in the axes above, each value as a mean over 0.02 eV. The complex index is n + ik = √ε, the absorption coefficient is α = 4πk/λ, and the reflectance face on is |(√ε − 1)/(√ε + 1)|². In the table n, k and α are those of the mean of the tensor's diagonal, and R is the mean over its three principal polarisations.

| Energy (eV) | ε₁ xx | ε₁ yy | ε₁ zz | ε₁ xz | ε₂ xx | ε₂ yy | ε₂ zz | ε₂ xz | n | k | α (1/µm) | R (%) |
| --- | --- | --- | --- | --- | --- | --- | --- | --- | --- | --- | --- | --- |
| 0.2 | 11.80 | 12.26 | -1.60 | 0.56 | 48.59 | 58.46 | 55.30 | 17.69 | 5.573 | 4.855 | 9.84 | 65.9 |
| 0.3 | 7.77 | 1.13 | -0.57 | -3.17 | 37.99 | 43.02 | 39.35 | 10.53 | 4.636 | 4.327 | 13.16 | 62.6 |
| 0.4 | 4.49 | -2.44 | -1.02 | -1.99 | 30.31 | 29.38 | 29.38 | 6.42 | 3.875 | 3.831 | 15.53 | 59.4 |
| 0.5 | 2.23 | -1.82 | -0.90 | -1.06 | 25.24 | 21.36 | 23.10 | 6.04 | 3.397 | 3.420 | 17.33 | 55.8 |
| 0.6 | 0.01 | -1.33 | -0.84 | -2.10 | 21.04 | 16.88 | 18.99 | 6.06 | 3.022 | 3.138 | 19.09 | 52.6 |
| 0.7 | -1.47 | -1.11 | -0.90 | -3.38 | 16.77 | 13.36 | 15.93 | 4.81 | 2.668 | 2.878 | 20.42 | 49.7 |
| 0.8 | -1.81 | -0.47 | -0.95 | -3.64 | 12.86 | 10.60 | 13.56 | 3.23 | 2.378 | 2.594 | 21.03 | 46.6 |
| 0.9 | -1.25 | 0.16 | -1.14 | -3.44 | 9.64 | 8.76 | 11.64 | 2.18 | 2.156 | 2.322 | 21.18 | 43.2 |
| 1.0 | -0.08 | 0.48 | -1.42 | -3.28 | 7.31 | 7.24 | 9.73 | 1.36 | 1.969 | 2.054 | 20.82 | 39.5 |
| 1.1 | 1.24 | 0.88 | -1.39 | -2.95 | 6.02 | 5.67 | 7.73 | 0.56 | 1.833 | 1.765 | 19.68 | 35.4 |
| 1.2 | 2.13 | 1.67 | -0.90 | -2.46 | 5.50 | 4.32 | 5.98 | 0.00 | 1.778 | 1.481 | 18.01 | 30.8 |
| 1.3 | 2.42 | 2.63 | -0.20 | -1.97 | 5.12 | 3.51 | 4.67 | -0.34 | 1.780 | 1.245 | 16.41 | 26.5 |
| 1.4 | 2.51 | 3.35 | 0.49 | -1.46 | 4.42 | 3.12 | 3.68 | -0.56 | 1.791 | 1.044 | 14.82 | 22.3 |
| 1.5 | 2.89 | 3.82 | 1.16 | -0.98 | 3.53 | 2.76 | 2.88 | -0.55 | 1.824 | 0.838 | 12.73 | 17.5 |
| 1.6 | 3.64 | 4.32 | 1.87 | -0.67 | 2.86 | 2.33 | 2.24 | -0.40 | 1.921 | 0.645 | 10.45 | 14.6 |
| 1.7 | 4.44 | 4.99 | 2.59 | -0.54 | 2.60 | 2.01 | 1.80 | -0.27 | 2.067 | 0.517 | 8.91 | 14.5 |
| 1.8 | 5.10 | 5.69 | 3.27 | -0.46 | 2.61 | 1.96 | 1.54 | -0.20 | 2.214 | 0.460 | 8.39 | 15.8 |
| 1.9 | 5.62 | 6.28 | 3.91 | -0.39 | 2.76 | 2.14 | 1.43 | -0.19 | 2.340 | 0.451 | 8.69 | 17.4 |
| 2.0 | 5.99 | 6.69 | 4.45 | -0.29 | 3.04 | 2.44 | 1.48 | -0.18 | 2.436 | 0.476 | 9.65 | 18.8 |
| 2.1 | 6.16 | 6.96 | 4.81 | -0.16 | 3.34 | 2.73 | 1.61 | -0.13 | 2.498 | 0.512 | 10.91 | 19.9 |
| 2.2 | 6.23 | 7.22 | 5.06 | -0.06 | 3.57 | 3.03 | 1.64 | -0.01 | 2.542 | 0.540 | 12.04 | 20.7 |
| 2.3 | 6.29 | 7.50 | 5.37 | -0.05 | 3.80 | 3.49 | 1.60 | 0.15 | 2.591 | 0.571 | 13.32 | 21.5 |
| 2.4 | 6.26 | 7.54 | 5.80 | -0.13 | 4.07 | 4.21 | 1.66 | 0.26 | 2.633 | 0.629 | 15.30 | 22.5 |
| 2.5 | 6.12 | 7.08 | 6.22 | -0.25 | 4.29 | 4.95 | 1.91 | 0.30 | 2.640 | 0.704 | 17.84 | 23.3 |
| 2.6 | 5.94 | 6.23 | 6.48 | -0.37 | 4.46 | 5.27 | 2.29 | 0.25 | 2.609 | 0.768 | 20.24 | 23.6 |
| 2.7 | 5.68 | 5.39 | 6.59 | -0.41 | 4.58 | 5.05 | 2.69 | 0.15 | 2.556 | 0.803 | 21.99 | 23.4 |
| 2.8 | 5.36 | 4.84 | 6.59 | -0.38 | 4.55 | 4.44 | 3.06 | 0.08 | 2.499 | 0.804 | 22.81 | 22.8 |
| 2.9 | 5.12 | 4.74 | 6.51 | -0.37 | 4.37 | 3.68 | 3.43 | 0.05 | 2.462 | 0.777 | 22.84 | 21.9 |
| 3.0 | 5.02 | 5.06 | 6.26 | -0.37 | 4.14 | 3.08 | 3.78 | -0.01 | 2.451 | 0.748 | 22.74 | 21.4 |
| 3.1 | 5.02 | 5.54 | 5.86 | -0.33 | 3.91 | 2.82 | 3.92 | -0.07 | 2.449 | 0.725 | 22.77 | 21.2 |
| 3.2 | 5.14 | 5.96 | 5.52 | -0.26 | 3.72 | 2.79 | 3.79 | -0.11 | 2.455 | 0.699 | 22.68 | 21.1 |
| 3.3 | 5.32 | 6.31 | 5.41 | -0.19 | 3.63 | 2.87 | 3.56 | -0.13 | 2.478 | 0.677 | 22.65 | 21.1 |
| 3.4 | 5.51 | 6.63 | 5.45 | -0.11 | 3.65 | 3.04 | 3.43 | -0.12 | 2.513 | 0.671 | 23.14 | 21.5 |
| 3.5 | 5.67 | 6.88 | 5.48 | -0.02 | 3.77 | 3.33 | 3.36 | -0.07 | 2.545 | 0.684 | 24.28 | 21.9 |
| 3.6 | 5.74 | 6.98 | 5.51 | 0.01 | 3.92 | 3.69 | 3.24 | 0.05 | 2.564 | 0.705 | 25.74 | 22.3 |
| 3.7 | 5.76 | 6.90 | 5.68 | -0.05 | 4.05 | 4.02 | 3.07 | 0.17 | 2.575 | 0.721 | 27.03 | 22.5 |
| 3.8 | 5.80 | 6.74 | 6.03 | -0.16 | 4.15 | 4.15 | 3.01 | 0.20 | 2.592 | 0.727 | 28.01 | 22.8 |
| 3.9 | 5.87 | 6.72 | 6.47 | -0.27 | 4.31 | 4.14 | 3.20 | 0.17 | 2.626 | 0.739 | 29.21 | 23.4 |
| 4.0 | 5.92 | 6.87 | 6.77 | -0.36 | 4.52 | 4.21 | 3.65 | 0.06 | 2.668 | 0.774 | 31.36 | 24.1 |
| 4.1 | 5.92 | 7.00 | 6.83 | -0.36 | 4.82 | 4.47 | 4.19 | -0.11 | 2.697 | 0.833 | 34.61 | 24.9 |
| 4.2 | 5.79 | 6.96 | 6.69 | -0.20 | 5.20 | 4.75 | 4.65 | -0.24 | 2.700 | 0.901 | 38.37 | 25.6 |
| 4.3 | 5.42 | 6.88 | 6.50 | 0.00 | 5.52 | 4.90 | 5.00 | -0.20 | 2.681 | 0.958 | 41.77 | 26.0 |
| 4.4 | 4.96 | 6.96 | 6.28 | 0.09 | 5.59 | 4.99 | 5.33 | -0.03 | 2.658 | 0.997 | 44.47 | 26.2 |
| 4.5 | 4.62 | 7.16 | 6.00 | 0.02 | 5.47 | 5.29 | 5.61 | 0.13 | 2.644 | 1.032 | 47.05 | 26.4 |
| 4.6 | 4.41 | 7.17 | 5.70 | -0.13 | 5.33 | 5.84 | 5.81 | 0.17 | 2.630 | 1.076 | 50.15 | 26.7 |
| 4.7 | 4.22 | 6.86 | 5.41 | -0.23 | 5.18 | 6.31 | 5.98 | 0.07 | 2.598 | 1.120 | 53.37 | 26.8 |
| 4.8 | 4.08 | 6.50 | 5.11 | -0.19 | 4.94 | 6.50 | 6.17 | -0.05 | 2.558 | 1.147 | 55.81 | 26.7 |
| 4.9 | 4.13 | 6.32 | 4.70 | -0.08 | 4.67 | 6.59 | 6.36 | -0.06 | 2.529 | 1.161 | 57.66 | 26.6 |
| 5.0 | 4.32 | 6.24 | 4.15 | -0.02 | 4.52 | 6.83 | 6.41 | 0.03 | 2.509 | 1.180 | 59.79 | 26.7 |
| 5.1 | 4.54 | 6.01 | 3.63 | -0.08 | 4.51 | 7.19 | 6.16 | 0.12 | 2.483 | 1.199 | 61.99 | 26.8 |
| 5.2 | 4.77 | 5.62 | 3.38 | -0.18 | 4.61 | 7.44 | 5.77 | 0.12 | 2.459 | 1.208 | 63.66 | 26.7 |
| 5.3 | 4.99 | 5.23 | 3.37 | -0.23 | 4.88 | 7.50 | 5.53 | 0.03 | 2.452 | 1.218 | 65.40 | 26.8 |
| 5.4 | 5.04 | 4.99 | 3.33 | -0.18 | 5.32 | 7.48 | 5.47 | -0.04 | 2.449 | 1.243 | 68.05 | 27.1 |
| 5.5 | 4.82 | 4.90 | 3.16 | -0.11 | 5.76 | 7.55 | 5.43 | -0.02 | 2.436 | 1.281 | 71.43 | 27.5 |
| 5.6 | 4.45 | 4.79 | 2.94 | -0.09 | 5.99 | 7.79 | 5.26 | 0.05 | 2.408 | 1.317 | 74.78 | 27.7 |
| 5.7 | 4.14 | 4.54 | 2.82 | -0.14 | 6.05 | 8.14 | 4.95 | 0.11 | 2.374 | 1.343 | 77.60 | 27.7 |
| 5.8 | 3.89 | 4.10 | 2.93 | -0.23 | 6.10 | 8.45 | 4.63 | 0.12 | 2.345 | 1.363 | 80.13 | 27.7 |
| 5.9 | 3.62 | 3.55 | 3.19 | -0.30 | 6.12 | 8.62 | 4.49 | 0.08 | 2.317 | 1.384 | 82.78 | 27.8 |
| 6.0 | 3.35 | 2.99 | 3.42 | -0.36 | 6.07 | 8.62 | 4.58 | 0.03 | 2.286 | 1.405 | 85.42 | 28.0 |
| 6.1 | 3.16 | 2.52 | 3.53 | -0.42 | 5.94 | 8.54 | 4.77 | -0.07 | 2.257 | 1.422 | 87.94 | 28.3 |
| 6.2 | 3.07 | 2.10 | 3.51 | -0.42 | 5.84 | 8.46 | 5.00 | -0.21 | 2.231 | 1.442 | 90.63 | 28.5 |
| 6.3 | 3.03 | 1.68 | 3.37 | -0.35 | 5.83 | 8.39 | 5.19 | -0.33 | 2.202 | 1.469 | 93.78 | 28.9 |
| 6.4 | 2.93 | 1.18 | 3.17 | -0.25 | 5.87 | 8.30 | 5.29 | -0.39 | 2.163 | 1.500 | 97.27 | 29.3 |
| 6.5 | 2.77 | 0.61 | 2.97 | -0.16 | 5.91 | 8.07 | 5.32 | -0.43 | 2.108 | 1.526 | 100.51 | 29.7 |
| 6.6 | 2.59 | 0.09 | 2.78 | -0.05 | 5.90 | 7.60 | 5.27 | -0.47 | 2.042 | 1.533 | 102.54 | 29.8 |
| 6.7 | 2.40 | -0.16 | 2.64 | 0.09 | 5.85 | 6.98 | 5.18 | -0.47 | 1.981 | 1.515 | 102.86 | 29.6 |
| 6.8 | 2.25 | -0.09 | 2.58 | 0.24 | 5.72 | 6.51 | 5.05 | -0.42 | 1.944 | 1.482 | 102.11 | 28.9 |
| 6.9 | 2.20 | -0.01 | 2.63 | 0.39 | 5.57 | 6.35 | 4.95 | -0.28 | 1.931 | 1.456 | 101.84 | 28.5 |
| 7.0 | 2.25 | -0.18 | 2.75 | 0.43 | 5.47 | 6.29 | 4.97 | -0.06 | 1.925 | 1.449 | 102.81 | 28.5 |
| 7.1 | 2.36 | -0.48 | 2.83 | 0.35 | 5.48 | 6.00 | 5.13 | 0.13 | 1.914 | 1.446 | 104.05 | 28.7 |
| 7.2 | 2.48 | -0.57 | 2.82 | 0.21 | 5.66 | 5.55 | 5.38 | 0.24 | 1.914 | 1.444 | 105.41 | 29.0 |
| 7.3 | 2.43 | -0.47 | 2.66 | 0.05 | 6.03 | 5.21 | 5.67 | 0.29 | 1.922 | 1.467 | 108.53 | 29.4 |
| 7.4 | 2.08 | -0.36 | 2.33 | -0.12 | 6.40 | 5.06 | 5.89 | 0.26 | 1.909 | 1.515 | 113.64 | 30.0 |
| 7.5 | 1.52 | -0.39 | 1.95 | -0.24 | 6.51 | 4.99 | 5.91 | 0.13 | 1.860 | 1.560 | 118.61 | 30.7 |
| 7.6 | 1.04 | -0.54 | 1.68 | -0.25 | 6.32 | 4.83 | 5.84 | -0.02 | 1.794 | 1.578 | 121.57 | 31.1 |
| 7.7 | 0.80 | -0.63 | 1.47 | -0.20 | 6.03 | 4.53 | 5.83 | -0.10 | 1.737 | 1.572 | 122.71 | 31.1 |
| 7.8 | 0.71 | -0.57 | 1.14 | -0.16 | 5.89 | 4.22 | 5.85 | -0.14 | 1.697 | 1.566 | 123.83 | 30.9 |
| 7.9 | 0.52 | -0.45 | 0.73 | -0.11 | 5.90 | 4.02 | 5.66 | -0.20 | 1.653 | 1.571 | 125.79 | 30.9 |
| 8.0 | 0.12 | -0.38 | 0.51 | -0.02 | 5.82 | 3.88 | 5.30 | -0.21 | 1.594 | 1.568 | 127.15 | 30.8 |
| 8.1 | -0.24 | -0.33 | 0.50 | 0.04 | 5.46 | 3.71 | 5.02 | -0.15 | 1.535 | 1.542 | 126.61 | 30.4 |
| 8.2 | -0.37 | -0.24 | 0.52 | 0.02 | 4.99 | 3.54 | 4.93 | -0.11 | 1.493 | 1.503 | 124.88 | 29.7 |
| 8.3 | -0.29 | -0.09 | 0.42 | 0.00 | 4.62 | 3.40 | 4.90 | -0.11 | 1.470 | 1.465 | 123.22 | 28.8 |
| 8.4 | -0.13 | 0.08 | 0.24 | 0.00 | 4.38 | 3.35 | 4.83 | -0.15 | 1.458 | 1.436 | 122.27 | 28.0 |
| 8.5 | 0.03 | 0.20 | 0.02 | 0.03 | 4.30 | 3.37 | 4.68 | -0.19 | 1.449 | 1.420 | 122.30 | 27.5 |
| 8.6 | 0.14 | 0.24 | -0.18 | 0.10 | 4.34 | 3.42 | 4.40 | -0.21 | 1.436 | 1.412 | 123.05 | 27.4 |
| 8.7 | 0.09 | 0.23 | -0.25 | 0.20 | 4.47 | 3.45 | 4.02 | -0.18 | 1.415 | 1.406 | 123.98 | 27.4 |
| 8.8 | -0.14 | 0.20 | -0.12 | 0.26 | 4.54 | 3.45 | 3.67 | -0.09 | 1.391 | 1.398 | 124.70 | 27.4 |
| 8.9 | -0.45 | 0.13 | 0.12 | 0.25 | 4.41 | 3.44 | 3.51 | 0.03 | 1.364 | 1.388 | 125.20 | 27.2 |
| 9.0 | -0.65 | 0.02 | 0.30 | 0.18 | 4.13 | 3.36 | 3.55 | 0.10 | 1.337 | 1.377 | 125.59 | 27.3 |
| 9.1 | -0.73 | -0.03 | 0.28 | 0.10 | 3.84 | 3.20 | 3.66 | 0.11 | 1.306 | 1.365 | 125.89 | 27.3 |
| 9.2 | -0.75 | 0.01 | 0.12 | 0.05 | 3.57 | 3.05 | 3.62 | 0.09 | 1.267 | 1.346 | 125.55 | 27.2 |
| 9.3 | -0.73 | 0.06 | 0.03 | 0.03 | 3.29 | 2.96 | 3.42 | 0.05 | 1.228 | 1.313 | 123.74 | 26.7 |
| 9.4 | -0.64 | 0.09 | 0.08 | 0.03 | 3.03 | 2.87 | 3.22 | 0.02 | 1.202 | 1.265 | 120.55 | 25.6 |
| 9.5 | -0.50 | 0.13 | 0.20 | 0.06 | 2.83 | 2.77 | 3.13 | 0.00 | 1.194 | 1.218 | 117.32 | 24.4 |
| 9.6 | -0.34 | 0.19 | 0.25 | 0.09 | 2.69 | 2.67 | 3.11 | 0.01 | 1.194 | 1.181 | 114.90 | 23.3 |
| 9.7 | -0.18 | 0.29 | 0.24 | 0.10 | 2.60 | 2.57 | 3.05 | 0.04 | 1.196 | 1.145 | 112.61 | 22.2 |
| 9.8 | -0.02 | 0.43 | 0.28 | 0.10 | 2.57 | 2.51 | 2.96 | 0.07 | 1.208 | 1.109 | 110.17 | 21.0 |
| 9.9 | 0.07 | 0.58 | 0.37 | 0.09 | 2.59 | 2.52 | 2.92 | 0.09 | 1.232 | 1.086 | 108.98 | 20.1 |
| 10.0 | 0.11 | 0.68 | 0.41 | 0.08 | 2.59 | 2.59 | 2.96 | 0.11 | 1.254 | 1.081 | 109.58 | 19.9 |
| 10.1 | 0.15 | 0.75 | 0.38 | 0.05 | 2.56 | 2.68 | 2.99 | 0.14 | 1.265 | 1.084 | 110.95 | 19.9 |
| 10.2 | 0.20 | 0.77 | 0.31 | 0.00 | 2.54 | 2.80 | 2.96 | 0.14 | 1.270 | 1.089 | 112.62 | 20.0 |
| 10.5 | 0.25 | 0.48 | 0.21 | -0.03 | 2.49 | 2.90 | 2.72 | 0.06 | 1.232 | 1.097 | 116.71 | 20.4 |
| 11.0 | 0.43 | 0.20 | 0.47 | -0.02 | 2.31 | 2.62 | 2.41 | 0.05 | 1.192 | 1.026 | 114.38 | 18.6 |
| 11.5 | 0.53 | 0.47 | 0.52 | -0.07 | 2.28 | 2.39 | 2.27 | 0.09 | 1.199 | 0.964 | 112.31 | 16.8 |
| 12.0 | 0.59 | 0.55 | 0.70 | -0.10 | 2.33 | 2.38 | 2.11 | 0.14 | 1.218 | 0.933 | 113.53 | 15.9 |
| 12.5 | 0.53 | 0.51 | 0.76 | -0.20 | 2.27 | 2.29 | 2.28 | 0.09 | 1.217 | 0.938 | 118.88 | 16.1 |
| 13.0 | 0.68 | 0.44 | 0.78 | -0.22 | 2.20 | 2.49 | 2.34 | -0.14 | 1.237 | 0.948 | 124.89 | 16.3 |
| 13.5 | 0.40 | 0.31 | 0.71 | -0.12 | 2.36 | 2.25 | 2.42 | -0.24 | 1.196 | 0.979 | 133.93 | 17.4 |
| 14.0 | 0.38 | 0.37 | 0.39 | -0.03 | 2.21 | 2.08 | 2.33 | -0.20 | 1.144 | 0.964 | 136.80 | 17.2 |
| 14.5 | 0.31 | 0.38 | 0.43 | 0.09 | 2.16 | 2.13 | 2.23 | -0.11 | 1.136 | 0.956 | 140.57 | 17.0 |
| 15.0 | 0.28 | 0.20 | 0.28 | 0.08 | 2.06 | 2.04 | 2.15 | -0.01 | 1.084 | 0.960 | 145.97 | 17.7 |
| 15.5 | 0.22 | 0.11 | 0.30 | -0.06 | 1.85 | 1.95 | 2.00 | -0.05 | 1.038 | 0.931 | 146.25 | 17.3 |
| 16.0 | 0.10 | 0.18 | 0.19 | 0.08 | 1.84 | 1.75 | 1.95 | -0.07 | 1.002 | 0.921 | 149.38 | 17.5 |
| 16.5 | 0.20 | 0.28 | 0.13 | 0.04 | 1.64 | 1.89 | 1.86 | -0.05 | 1.002 | 0.896 | 149.88 | 16.7 |
| 17.0 | 0.20 | -0.02 | 0.28 | -0.02 | 1.65 | 1.74 | 1.70 | -0.06 | 0.963 | 0.880 | 151.66 | 16.8 |
| 17.5 | 0.12 | -0.01 | 0.13 | 0.09 | 1.49 | 1.45 | 1.72 | -0.08 | 0.905 | 0.859 | 152.36 | 17.2 |
| 18.0 | 0.21 | 0.02 | 0.12 | 0.09 | 1.46 | 1.25 | 1.59 | -0.04 | 0.882 | 0.814 | 148.43 | 16.2 |
| 18.5 | 0.27 | 0.30 | 0.22 | 0.11 | 1.34 | 1.17 | 1.59 | 0.02 | 0.910 | 0.751 | 140.73 | 13.5 |
| 19.0 | 0.35 | 0.34 | 0.13 | 0.09 | 1.41 | 1.36 | 1.43 | 0.05 | 0.921 | 0.759 | 146.18 | 13.8 |
| 19.5 | 0.28 | 0.30 | 0.15 | 0.02 | 1.51 | 1.31 | 1.48 | 0.10 | 0.921 | 0.778 | 153.70 | 14.2 |
| 20.0 | 0.25 | 0.33 | 0.10 | -0.03 | 1.44 | 1.28 | 1.37 | 0.07 | 0.897 | 0.761 | 154.27 | 14.1 |
| 20.5 | 0.19 | 0.38 | 0.12 | 0.01 | 1.41 | 1.39 | 1.34 | 0.03 | 0.902 | 0.764 | 158.67 | 14.2 |
| 21.0 | 0.07 | 0.22 | 0.08 | -0.02 | 1.42 | 1.54 | 1.32 | 0.01 | 0.883 | 0.809 | 172.15 | 16.0 |
| 21.5 | 0.04 | 0.05 | 0.03 | -0.03 | 1.32 | 1.44 | 1.27 | 0.02 | 0.833 | 0.807 | 175.84 | 16.9 |
| 22.0 | -0.03 | -0.12 | 0.01 | -0.03 | 1.34 | 1.29 | 1.19 | 0.02 | 0.782 | 0.813 | 181.28 | 18.5 |
| 22.5 | -0.21 | -0.08 | -0.08 | -0.02 | 1.17 | 1.22 | 1.18 | -0.05 | 0.732 | 0.812 | 185.15 | 20.0 |

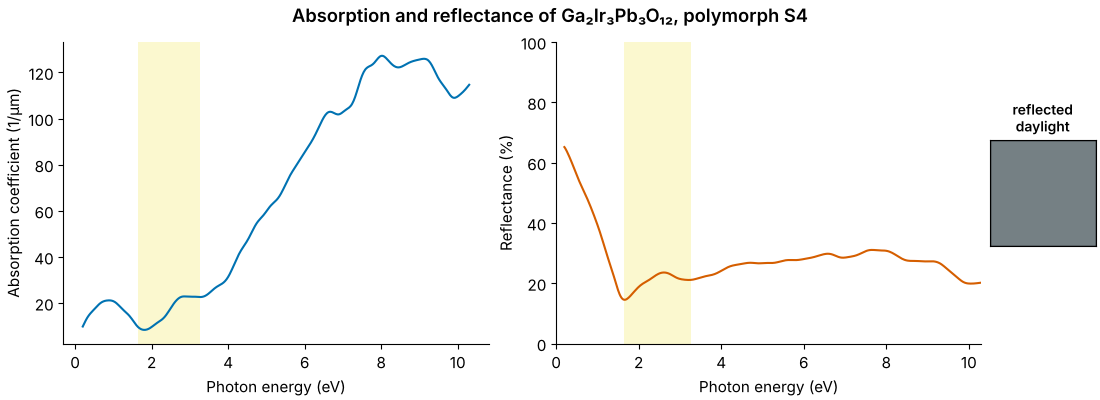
The absorption coefficient of the mean permittivity (left), and the reflectance face on as a mean over polarisations, smoothed by 0.05 eV (middle). Yellow marks the visible range. The square is the colour of reflected daylight.

Reflected daylight has the CIELAB coordinates L* 53, a* -3, b* -4, which is grey.

These are the most prominent peaks of the mean ε₂ between bands below 10 eV, after smoothing by 0.1 eV.

| Energy (eV) | ε₂ |
| --- | --- |
| 6.34 | 6.46 |

#### Energy loss and films

A fast electron loses energy in proportion to −Im(1/ε), which peaks at a plasmon, where ε₁ passes through zero. A peak at which ε₁ stays far from zero comes from transitions between bands, and the main plasmon can lie above the range shown. Local fields, which are left out, move such peaks. The curve is highest near the end of its range, and isn't reliable there, since local fields can damp such a rise strongly and the calculated bands are running out.

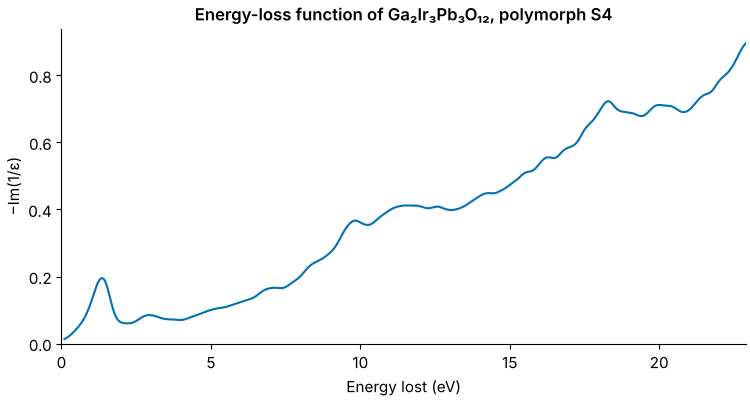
The loss function of the mean permittivity, as fast electrons would see it at small angles, smoothed by 0.1 eV.

| Peak (eV) | −Im(1/ε) | ε₁ there | ε₂ there |
| --- | --- | --- | --- |
| 1.36 | 0.20 | 1.93 | 4.01 |

A free-standing film of thickness d passes the share |(1 − r²) e^(iδ) / (1 − r² e^(2iδ))|² of the light, with r = (√ε − 1)/(√ε + 1) and δ = 2π √ε d/λ. The table gives it in %, for the mean permittivity.

| Wavelength (nm) | 5 nm | 20 nm | 50 nm |
| --- | --- | --- | --- |
| 193 | 42.9 | 9.7 | 0.5 |
| 248 | 51.7 | 17.0 | 3.4 |
| 355 | 72.7 | 34.0 | 20.1 |
| 405 | 75.5 | 37.7 | 20.5 |
| 486 | 77.2 | 39.3 | 21.3 |
| 589 | 86.3 | 54.4 | 30.9 |
| 656 | 89.9 | 63.5 | 38.0 |
| 1064 | 85.2 | 56.2 | 29.3 |
| 1550 | 79.0 | 44.2 | 19.0 |
| 2500 | 76.0 | 39.6 | 16.2 |

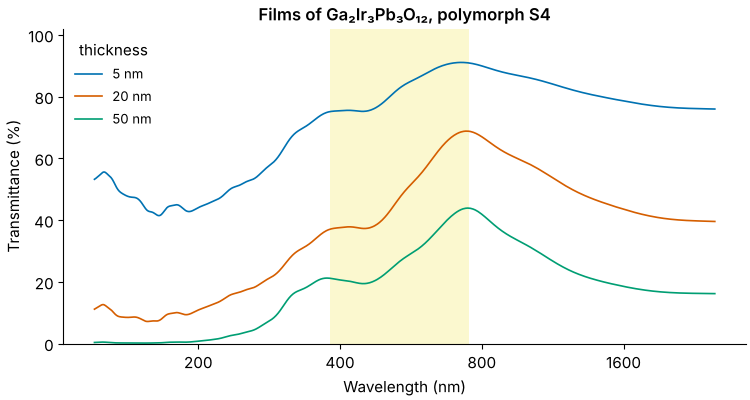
The transmittance of free-standing films of fine grains. Yellow marks the visible range.

#### Error bars

Each value was found again on each mesh alone. Its error bar is their standard deviation. The meshes are close to each other, and all have the same count along a₃, so that covers only part of the sampling's error, and not the smearing, the functional or the assumed damping. Every mesh has the carriers' plasma energies, whose own error is left out.

|  | Value | 2×2×2 | 3×2×2 | 3×3×2 | ± |
| --- | --- | --- | --- | --- | --- |
| Plasma edge along x, where ε₁ first rises through zero (eV) | 0.11 | 0.10 | 0.12 | 0.11 | 0.01 |
| Plasma edge along z, where ε₁ first rises through zero (eV) | 1.33 | 0.47 | 0.78 | 0.17 | 0.30 |
| Reflectance at 193 nm (%) | 29.4 | 29.4 | 29.4 | 29.4 | 0.0 |
| Reflectance at 450 nm (%) | 23.1 | 23.1 | 23.4 | 22.8 | 0.3 |
| Reflectance at 589 nm (%) | 20.0 | 19.1 | 20.2 | 20.6 | 0.8 |
| Reflectance at 1550 nm (%) | 46.6 | 50.6 | 44.1 | 46.4 | 3.3 |

#### Limits

n, k, α, the loss function and the films use the plain mean of ε, which is rough wherever ε₁ has unlike signs along the axes.



Further known sources of error: the limited number of empty bands.

## Fermi surface and conduction of Ga2Ir3Pb3O12 (S4)

The bands are VASP's, in r²SCAN, with a Hubbard U where the polymorph has one.

The values are those of state S4, which stands for the polymorph.

The cell, in Å, is the one relaxed in r²SCAN+rVV10, with 40 atoms. Tensors are in its Cartesian frame.

```
    0.0000     6.6134     0.0000
   -0.3278     0.0000     7.0543
   10.5663    -3.3067     0.0319
```

The density was found in r²SCAN, in VASP, with plane waves to 500 eV on a 5×5×5 mesh. 1 atom starts with a moment, and on the density's mesh the cell ends with 0.54 μB. The moments are kept fully ordered at every temperature. The levels were then calculated on a 12×10×12 mesh, at 398 distinct points, and BoltzTraP2's Fourier series carried them to a 77×75×45 one. All that took 7273 s on 60 CPUs (AMD EPYC). These are the levels of the 8 bands that come nearest to the Fermi level, in eV from VASP's value of it, at the 120 points where one is nearest.

| k | Band 196↑ | Band 197↑ | Band 198↑ | Band 199↑ | Band 195↓ | Band 196↓ | Band 197↓ | Band 198↓ |
| --- | --- | --- | --- | --- | --- | --- | --- | --- |
| (0, 0.1, 0) | −0.269 | −0.018 | 0.000 | 0.500 | −0.308 | −0.132 | −0.056 | 0.209 |
| (0.167, 0.2, 0) | −0.195 | −0.103 | 0.000 | 0.247 | −0.240 | −0.209 | −0.067 | 0.224 |
| (0.083, 0.3, 0.167) | −0.291 | −0.024 | 0.050 | 0.075 | −0.310 | −0.073 | 0.000 | 0.126 |
| (0.167, −0.3, 0.25) | −0.207 | −0.163 | 0.131 | 0.217 | −0.227 | −0.133 | 0.000 | 0.078 |
| (0.25, 0.4, 0) | −0.174 | −0.039 | 0.068 | 0.197 | −0.170 | −0.090 | 0.001 | 0.190 |
| (−0.25, 0.1, 0.083) | −0.293 | −0.114 | 0.001 | 0.358 | −0.321 | −0.189 | −0.137 | 0.249 |
| (−0.417, 0.5, 0.083) | −0.213 | −0.071 | −0.027 | 0.200 | −0.214 | −0.097 | 0.001 | 0.075 |
| (0.25, 0.1, 0.167) | −0.248 | −0.209 | 0.001 | 0.103 | −0.295 | −0.268 | −0.098 | 0.169 |
| (0.333, 0.4, 0.167) | −0.148 | −0.072 | 0.001 | 0.201 | −0.190 | −0.080 | −0.001 | 0.044 |
| (0, 0.5, 0.167) | −0.265 | 0.062 | 0.198 | 0.233 | −0.266 | 0.001 | 0.149 | 0.168 |
| (0.333, 0.5, 0.25) | −0.141 | −0.081 | 0.065 | 0.213 | −0.139 | −0.104 | 0.001 | 0.057 |
| (0, −0.2, 0.417) | −0.217 | −0.141 | −0.001 | 0.095 | −0.251 | −0.241 | −0.138 | 0.033 |
| (−0.25, 0.1, 0) | −0.307 | −0.105 | 0.002 | 0.289 | −0.345 | −0.204 | −0.108 | 0.221 |
| (−0.25, 0.2, 0) | −0.232 | −0.087 | −0.002 | 0.306 | −0.264 | −0.199 | −0.080 | 0.189 |
| (0.167, 0.3, 0) | −0.267 | −0.054 | 0.047 | 0.204 | −0.275 | −0.150 | −0.002 | 0.223 |
| (0.333, 0.2, 0.083) | −0.239 | −0.164 | 0.002 | 0.116 | −0.287 | −0.226 | −0.131 | 0.113 |
| (0.167, 0.4, 0.083) | −0.211 | −0.002 | 0.104 | 0.177 | −0.190 | −0.062 | 0.030 | 0.228 |
| (0.083, −0.1, 0.083) | −0.291 | −0.023 | 0.002 | 0.386 | −0.326 | −0.140 | −0.055 | 0.177 |
| (0.5, −0.2, 0.167) | −0.331 | −0.228 | 0.087 | 0.157 | −0.399 | −0.289 | −0.032 | −0.002 |
| (0.167, −0.1, 0.167) | −0.321 | −0.064 | 0.002 | 0.175 | −0.366 | −0.181 | −0.059 | 0.117 |
| (0.083, 0, 0.25) | −0.297 | −0.096 | 0.002 | 0.089 | −0.340 | −0.157 | −0.077 | 0.038 |
| (0.083, −0.1, 0.25) | −0.320 | −0.042 | 0.002 | 0.128 | −0.363 | −0.152 | −0.056 | 0.029 |
| (0.167, −0.1, 0.25) | −0.330 | −0.085 | 0.002 | 0.082 | −0.381 | −0.198 | −0.052 | 0.065 |
| (0, 0.1, 0.333) | −0.177 | −0.097 | −0.093 | 0.002 | −0.227 | −0.134 | −0.131 | −0.050 |
| (0.083, 0.5, 0.333) | −0.201 | 0.002 | 0.250 | 0.333 | −0.156 | −0.045 | 0.127 | 0.190 |
| (0, 0.5, 0.417) | −0.218 | 0.002 | 0.302 | 0.332 | −0.220 | −0.042 | 0.144 | 0.245 |
| (0, 0.5, 0.5) | −0.212 | −0.002 | 0.330 | 0.340 | −0.215 | −0.045 | 0.141 | 0.253 |
| (0.417, 0.4, 0) | −0.179 | −0.112 | −0.003 | 0.184 | −0.237 | −0.081 | −0.017 | 0.043 |
| (−0.25, −0.1, 0.083) | −0.282 | −0.131 | 0.003 | 0.313 | −0.306 | −0.181 | −0.158 | 0.252 |
| (−0.333, 0.4, 0.167) | −0.168 | −0.061 | −0.005 | 0.241 | −0.200 | −0.111 | −0.003 | 0.116 |
| (0.417, 0.5, 0.25) | −0.207 | −0.101 | 0.003 | 0.165 | −0.177 | −0.149 | −0.040 | 0.105 |
| (0.25, −0.3, 0.333) | −0.221 | −0.091 | −0.003 | 0.171 | −0.227 | −0.163 | −0.026 | 0.044 |
| (0.083, 0.5, 0.083) | −0.247 | 0.068 | 0.156 | 0.235 | −0.220 | −0.004 | 0.090 | 0.208 |
| (0, −0.4, 0.083) | −0.290 | −0.004 | 0.216 | 0.280 | −0.294 | −0.066 | 0.137 | 0.177 |
| (0.25, −0.4, 0.167) | −0.144 | −0.113 | 0.141 | 0.261 | −0.166 | −0.055 | 0.004 | 0.073 |
| (0.333, −0.2, 0.167) | −0.308 | −0.085 | −0.004 | 0.133 | −0.366 | −0.228 | −0.075 | 0.089 |
| (0.083, 0.2, 0.25) | −0.159 | −0.095 | −0.048 | −0.004 | −0.236 | −0.143 | −0.099 | 0.045 |
| (0.25, 0.4, 0.333) | −0.148 | −0.044 | 0.033 | 0.252 | −0.121 | −0.093 | 0.004 | 0.056 |
| (0.333, 0.5, 0.333) | −0.140 | −0.085 | 0.074 | 0.206 | −0.131 | −0.112 | −0.004 | 0.057 |
| (0, −0.1, 0.417) | −0.271 | −0.088 | −0.040 | 0.004 | −0.309 | −0.140 | −0.101 | −0.089 |
| (0.25, 0.1, 0) | −0.273 | −0.154 | 0.005 | 0.232 | −0.299 | −0.205 | −0.145 | 0.237 |
| (0.25, 0.1, 0.083) | −0.261 | −0.181 | 0.005 | 0.158 | −0.296 | −0.236 | −0.123 | 0.205 |
| (−0.417, −0.3, 0.083) | −0.216 | −0.133 | 0.005 | 0.151 | −0.291 | −0.162 | −0.044 | 0.038 |
| (0.417, 0.5, 0.167) | −0.206 | −0.096 | −0.005 | 0.172 | −0.193 | −0.132 | −0.033 | 0.101 |
| (0.25, 0.4, 0.25) | −0.150 | −0.035 | 0.012 | 0.237 | −0.137 | −0.089 | −0.005 | 0.094 |
| (0.083, −0.2, 0.25) | −0.278 | −0.128 | 0.105 | 0.173 | −0.305 | −0.227 | −0.005 | 0.054 |
| (0, −0.1, 0.25) | −0.310 | −0.023 | 0.005 | 0.197 | −0.351 | −0.136 | −0.050 | 0.054 |
| (−0.083, 0.1, 0) | −0.278 | −0.021 | −0.006 | 0.510 | −0.312 | −0.137 | −0.063 | 0.207 |
| (−0.083, 0.2, 0) | −0.215 | −0.127 | 0.076 | 0.453 | −0.246 | −0.233 | 0.006 | 0.198 |
| (0.083, 0.4, 0.083) | −0.265 | 0.062 | 0.120 | 0.153 | −0.250 | −0.006 | 0.053 | 0.183 |
| (−0.333, 0.4, 0.083) | −0.166 | −0.085 | 0.009 | 0.269 | −0.202 | −0.122 | −0.006 | 0.116 |
| (−0.25, 0.5, 0.083) | −0.163 | −0.006 | 0.073 | 0.245 | −0.153 | −0.038 | 0.007 | 0.174 |
| (0.083, −0.1, 0.167) | −0.305 | −0.030 | 0.006 | 0.254 | −0.344 | −0.144 | −0.052 | 0.111 |
| (0.167, 0, 0.25) | −0.305 | −0.157 | −0.006 | 0.078 | −0.344 | −0.227 | −0.054 | 0.086 |
| (0.333, −0.3, 0.25) | −0.228 | −0.095 | 0.006 | 0.156 | −0.237 | −0.187 | −0.073 | 0.077 |
| (0, 0.1, 0.417) | −0.162 | −0.162 | −0.113 | −0.006 | −0.217 | −0.146 | −0.130 | −0.112 |
| (0, 0.4, 0.417) | −0.239 | 0.006 | 0.097 | 0.282 | −0.245 | −0.040 | 0.036 | 0.200 |
| (0.167, 0.4, 0.417) | −0.167 | −0.041 | 0.102 | 0.286 | −0.107 | −0.063 | −0.006 | 0.115 |
| (0, 0.1, 0.5) | −0.211 | −0.156 | −0.077 | −0.006 | −0.254 | −0.138 | −0.125 | −0.120 |
| (0, 0.2, 0.5) | −0.172 | −0.157 | −0.081 | 0.065 | −0.227 | −0.194 | −0.187 | 0.006 |
| (0.25, 0.4, 0.083) | −0.164 | −0.058 | 0.071 | 0.190 | −0.168 | −0.075 | −0.007 | 0.168 |
| (0.25, −0.1, 0.083) | −0.324 | −0.108 | 0.007 | 0.207 | −0.375 | −0.221 | −0.080 | 0.179 |
| (0.083, 0.4, 0.167) | −0.253 | 0.034 | 0.099 | 0.178 | −0.238 | −0.007 | 0.057 | 0.173 |
| (0.167, 0.5, 0.167) | −0.178 | 0.007 | 0.144 | 0.300 | −0.120 | −0.058 | 0.058 | 0.185 |
| (0.417, −0.3, 0.25) | −0.231 | −0.114 | −0.007 | 0.157 | −0.261 | −0.185 | −0.100 | 0.079 |
| (0, 0.3, 0.333) | −0.311 | −0.107 | 0.007 | 0.126 | −0.320 | −0.048 | −0.041 | 0.057 |
| (0.167, 0.4, 0.333) | −0.174 | −0.014 | 0.052 | 0.270 | −0.116 | −0.082 | 0.007 | 0.139 |
| (0.083, 0.5, 0.417) | −0.191 | −0.007 | 0.279 | 0.348 | −0.141 | −0.051 | 0.130 | 0.180 |
| (−0.167, 0.4, 0.083) | −0.221 | 0.008 | 0.097 | 0.251 | −0.188 | −0.092 | 0.046 | 0.223 |
| (0.167, −0.1, 0.083) | −0.305 | −0.048 | −0.008 | 0.285 | −0.340 | −0.166 | −0.072 | 0.175 |
| (−0.417, 0.5, 0.167) | −0.217 | −0.065 | −0.030 | 0.204 | −0.214 | −0.093 | 0.008 | 0.066 |
| (−0.333, 0.5, 0.167) | −0.159 | −0.048 | 0.025 | 0.240 | −0.185 | −0.041 | 0.008 | 0.091 |
| (0.25, 0.1, 0.25) | −0.254 | −0.216 | −0.008 | 0.072 | −0.302 | −0.291 | −0.074 | 0.138 |
| (0.25, −0.1, 0.333) | −0.324 | −0.167 | 0.008 | 0.054 | −0.365 | −0.271 | −0.045 | 0.112 |
| (0.333, 0.2, 0) | −0.226 | −0.162 | −0.009 | 0.157 | −0.271 | −0.224 | −0.147 | 0.136 |
| (−0.083, 0.4, 0) | −0.269 | 0.009 | 0.167 | 0.261 | −0.247 | −0.064 | 0.091 | 0.201 |
| (0.25, 0.5, 0) | −0.158 | −0.009 | 0.071 | 0.260 | −0.144 | −0.049 | 0.013 | 0.162 |
| (0, 0.2, 0.083) | −0.168 | −0.128 | 0.052 | 0.263 | −0.238 | −0.205 | −0.009 | 0.172 |
| (−0.25, −0.3, 0.083) | −0.218 | −0.081 | 0.009 | 0.239 | −0.246 | −0.179 | −0.035 | 0.212 |
| (0.417, 0.3, 0.25) | −0.219 | −0.128 | 0.009 | 0.139 | −0.273 | −0.169 | −0.093 | 0.067 |
| (0.25, 0.1, 0.333) | −0.289 | −0.194 | −0.009 | 0.059 | −0.334 | −0.284 | −0.055 | 0.119 |
| (0.083, 0.2, 0.333) | −0.211 | −0.132 | −0.059 | 0.009 | −0.235 | −0.163 | −0.120 | 0.010 |
| (−0.333, 0.3, 0) | −0.189 | −0.122 | 0.010 | 0.243 | −0.260 | −0.144 | −0.089 | 0.130 |
| (0.167, 0.1, 0.083) | −0.254 | −0.100 | −0.010 | 0.196 | −0.285 | −0.171 | −0.113 | 0.204 |
| (−0.333, −0.4, 0.083) | −0.165 | −0.070 | 0.016 | 0.210 | −0.203 | −0.084 | −0.010 | 0.107 |
| (0, −0.1, 0.083) | −0.281 | −0.019 | 0.010 | 0.470 | −0.321 | −0.133 | −0.048 | 0.195 |
| (0.25, 0.4, 0.167) | −0.154 | −0.057 | 0.042 | 0.212 | −0.157 | −0.076 | −0.010 | 0.133 |
| (0, 0, 0.25) | −0.295 | −0.064 | 0.010 | 0.142 | −0.341 | −0.112 | −0.097 | 0.057 |
| (0, 0.3, 0.25) | −0.297 | −0.050 | 0.042 | 0.076 | −0.350 | −0.012 | 0.010 | 0.032 |
| (0.083, 0.3, 0.25) | −0.282 | −0.098 | 0.030 | 0.100 | −0.290 | −0.084 | −0.010 | 0.093 |
| (0.167, 0.3, 0.25) | −0.222 | −0.139 | 0.010 | 0.122 | −0.241 | −0.146 | −0.039 | 0.133 |
| (0.333, 0.3, 0.25) | −0.227 | −0.094 | −0.010 | 0.118 | −0.269 | −0.142 | −0.068 | 0.055 |
| (0.333, 0.4, 0.25) | −0.155 | −0.048 | −0.020 | 0.212 | −0.171 | −0.109 | −0.010 | 0.045 |
| (0.167, 0.5, 0.25) | −0.165 | −0.010 | 0.174 | 0.321 | −0.092 | −0.065 | 0.063 | 0.153 |
| (0.25, −0.4, 0.25) | −0.143 | −0.099 | 0.125 | 0.252 | −0.153 | −0.032 | −0.010 | 0.041 |
| (0.25, −0.3, 0.25) | −0.211 | −0.122 | 0.059 | 0.184 | −0.230 | −0.152 | −0.010 | 0.043 |
| (0, 0.3, 0.5) | −0.279 | −0.083 | −0.010 | 0.205 | −0.265 | −0.149 | −0.122 | 0.133 |
| (0.25, 0.3, 0) | −0.212 | −0.059 | −0.011 | 0.173 | −0.216 | −0.192 | −0.047 | 0.211 |
| (0.417, 0.5, 0) | −0.209 | −0.079 | −0.024 | 0.192 | −0.212 | −0.105 | −0.011 | 0.086 |
| (−0.417, −0.4, 0.083) | −0.198 | −0.099 | −0.011 | 0.192 | −0.239 | −0.089 | −0.013 | 0.048 |
| (−0.25, −0.4, 0.083) | −0.179 | −0.022 | 0.045 | 0.233 | −0.164 | −0.113 | 0.011 | 0.191 |
| (0, 0.3, 0.167) | −0.296 | 0.011 | 0.056 | 0.085 | −0.365 | −0.049 | 0.023 | 0.104 |
| (0.333, 0.3, 0.167) | −0.198 | −0.114 | 0.011 | 0.102 | −0.264 | −0.120 | −0.081 | 0.064 |
| (0.333, 0.5, 0.167) | −0.143 | −0.071 | 0.045 | 0.229 | −0.153 | −0.091 | 0.011 | 0.061 |
| (0.25, −0.3, 0.167) | −0.197 | −0.152 | 0.099 | 0.209 | −0.248 | −0.135 | −0.011 | 0.073 |
| (0.167, −0.2, 0.167) | −0.264 | −0.115 | 0.074 | 0.210 | −0.287 | −0.207 | −0.011 | 0.096 |
| (0, 0.2, 0.25) | −0.138 | −0.078 | −0.019 | −0.011 | −0.234 | −0.126 | −0.061 | 0.019 |
| (0.167, 0.4, 0.25) | −0.185 | −0.011 | 0.047 | 0.242 | −0.149 | −0.073 | 0.019 | 0.168 |
| (0.167, −0.4, 0.333) | −0.163 | −0.068 | 0.159 | 0.288 | −0.118 | −0.051 | 0.011 | 0.098 |
| (0.083, 0.1, 0) | −0.266 | −0.027 | −0.012 | 0.412 | −0.300 | −0.137 | −0.073 | 0.209 |
| (0.167, 0.1, 0) | −0.267 | −0.074 | −0.012 | 0.309 | −0.293 | −0.153 | −0.115 | 0.227 |
| (0.333, 0.3, 0) | −0.179 | −0.107 | −0.012 | 0.145 | −0.245 | −0.148 | −0.080 | 0.113 |
| (−0.333, 0.5, 0.083) | −0.157 | −0.048 | 0.023 | 0.244 | −0.183 | −0.047 | 0.012 | 0.088 |
| (0, −0.1, 0.167) | −0.294 | −0.020 | 0.012 | 0.335 | −0.335 | −0.134 | −0.045 | 0.142 |
| (0, 0.4, 0.25) | −0.269 | 0.054 | 0.070 | 0.200 | −0.275 | 0.012 | 0.096 | 0.120 |
| (0.083, 0.3, 0.333) | −0.268 | −0.115 | −0.012 | 0.149 | −0.259 | −0.123 | −0.038 | 0.096 |
| (0.333, 0.3, 0.333) | −0.239 | −0.085 | −0.012 | 0.137 | −0.260 | −0.165 | −0.067 | 0.062 |
| (0.25, −0.2, 0.333) | −0.314 | −0.091 | −0.012 | 0.061 | −0.369 | −0.192 | −0.080 | 0.080 |
| (0, −0.1, 0.333) | −0.319 | −0.034 | −0.012 | 0.070 | −0.357 | −0.137 | −0.065 | −0.038 |
| (0, 0.2, 0) | −0.200 | −0.128 | 0.076 | 0.404 | −0.240 | −0.234 | 0.013 | 0.194 |

For the density VASP printed:

```
       N       E                     dE             d eps       ncg     rms          rms(c)
DAV:   1     0.817927952278E+04    0.81793E+04   -0.18585E+05 54990   0.247E+03
DAV:   2     0.128213706577E+04   -0.68971E+04   -0.63120E+04 50205   0.102E+03
DAV:   3    -0.707928288773E+03   -0.19901E+04   -0.18307E+04 49935   0.506E+02
DAV:   4    -0.108526370561E+04   -0.37734E+03   -0.36284E+03 69810   0.280E+02
DAV:   5    -0.110550496243E+04   -0.20241E+02   -0.19404E+02 69630   0.666E+01
DAV:   6    -0.110649158350E+04   -0.98662E+00   -0.96720E+00 77775   0.130E+01    0.140E+02
DAV:   7    -0.896890907857E+03    0.20960E+03   -0.85711E+01 64845   0.402E+01    0.107E+02
DAV:   8    -0.893902146454E+03    0.29888E+01   -0.70301E+01 74430   0.275E+01    0.794E+01
DAV:   9    -0.893628738657E+03    0.27341E+00   -0.78346E+00 63330   0.111E+01    0.539E+01
DAV:  10    -0.893302977711E+03    0.32576E+00   -0.52903E+00 68310   0.105E+01    0.154E+01
DAV:  11    -0.893171848960E+03    0.13113E+00   -0.47203E+00 68250   0.573E+00    0.102E+01
DAV:  12    -0.892844120848E+03    0.32773E+00   -0.45332E-01 66000   0.273E+00    0.576E+00
DAV:  13    -0.892816785825E+03    0.27335E-01   -0.31559E-01 73815   0.201E+00    0.390E+00
DAV:  14    -0.892828691250E+03   -0.11905E-01   -0.14105E-01 64125   0.115E+00    0.242E+00
DAV:  15    -0.892817234835E+03    0.11456E-01   -0.62941E-02 65955   0.840E-01    0.146E+00
DAV:  16    -0.892815145161E+03    0.20897E-02   -0.19200E-02 66000   0.437E-01    0.824E-01
DAV:  17    -0.892815758737E+03   -0.61358E-03   -0.10232E-02 71235   0.427E-01    0.633E-01
DAV:  18    -0.892815207692E+03    0.55105E-03   -0.23052E-03 69780   0.201E-01    0.380E-01
DAV:  19    -0.892814937670E+03    0.27002E-03   -0.13914E-03 61770   0.167E-01    0.214E-01
DAV:  20    -0.892814656839E+03    0.28083E-03   -0.53114E-04 48915   0.886E-02    0.117E-01
DAV:  21    -0.892814776768E+03   -0.11993E-03   -0.14274E-04 35670   0.735E-02    0.103E-01
DAV:  22    -0.892814685880E+03    0.90887E-04   -0.94615E-05 33870   0.489E-02    0.625E-02
DAV:  23    -0.892814675562E+03    0.10318E-04   -0.15744E-04 34395   0.554E-02    0.434E-02
DAV:  24    -0.892814687058E+03   -0.11495E-04   -0.73903E-05 31950   0.474E-02    0.400E-02
DAV:  25    -0.892814685371E+03    0.16863E-05   -0.61046E-05 30825   0.427E-02
   1 F= -.89281469E+03 E0= -.89278060E+03  d E =-.681649E-01  mag=     0.5210
```

### The Fermi surface

Counting the electrons on the fine mesh at 300 K puts the Fermi level −2 meV from VASP's. The sheets are:

| Band | Share of the zone filled | States per eV and cell | Speed (10⁶ m/s) | Width (eV) |
| --- | --- | --- | --- | --- |
| 197↑ | 0.900 | 1.91 | 0.14 | 0.51 |
| 198↑ | 0.323 | 4.69 | 0.14 | 0.48 |
| 199↑ | 0.021 | 0.605 | 0.15 | 0.58 |
| 196↓ | 0.967 | 0.889 | 0.13 | 0.47 |
| 197↓ | 0.724 | 3.64 | 0.13 | 0.35 |
| 198↓ | 0.066 | 1.48 | 0.15 | 0.39 |

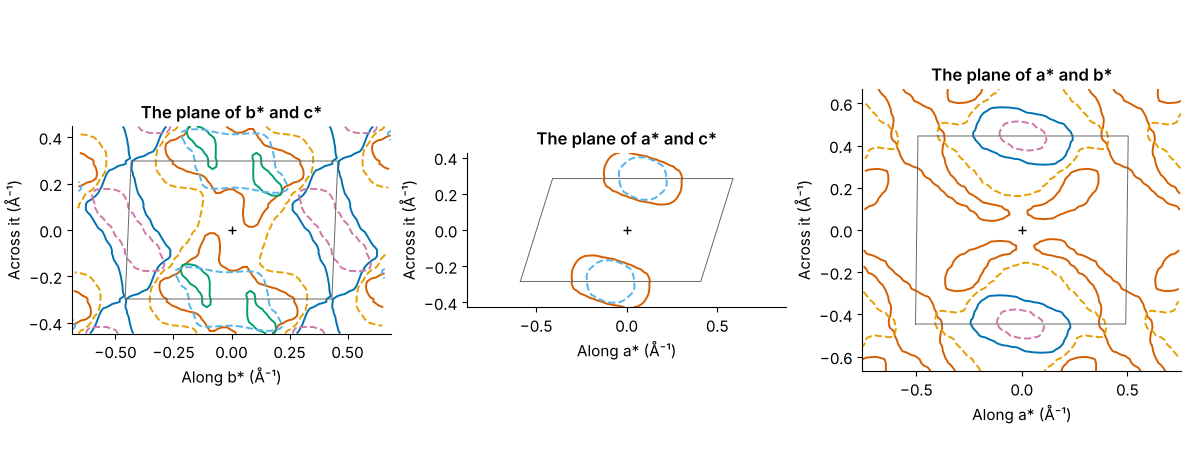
The Fermi surface of Ga2Ir3Pb3O12 (S4), cut by three planes through Γ, which the cross marks. The grey outline is one cell of the reciprocal lattice, whose a*, b* and c* lie along the Cartesian directions (0.30, 0.95, 0.01), (0.00, 0.00, 1.00) and (1.00, 0.00, 0.05). Colours tell the bands apart. Dashed lines are those of spin ↓, the minority.

### Conduction

With one time τ between collisions, σ/τ = e² ∑ vv (−∂f/∂E) over a unit volume. At 300 K, in 10¹⁹ S/(m s), it is:

```
    2.421     0.000     0.410
    0.000     2.165     0.000
    0.410     0.000     3.530
```

Each principal value gives a plasma energy ħ√(σ/τε₀). With one free path λ instead, σ/λ is the same sum with each term over its speed. In 10¹⁴ S/m² it is:

```
    1.428     0.000     0.121
    0.000     1.613     0.000
    0.121     0.000     2.270
```

6 bands cross the Fermi level, with 0.33 states per eV and atom and a root mean square speed of 0.14×10⁶ m/s. The unscreened plasma energies along the principal axes are 1.0, 1.1 and 1.3 eV. The product of the resistivity and the free path is 56×10⁻¹⁶ Ω m², the inverse of the mean σ/λ, which is for grains side by side.

| T (K) | Fermi level (meV) | States per eV and atom | σ/τ (S/(m s)) | σ/τ on the coarser mesh | S (μV/K) | S on the coarser mesh |
| --- | --- | --- | --- | --- | --- | --- |
| 300 | −2 | 0.332 | 2.71×10¹⁹ | 2.12×10¹⁹ | −2.6 | −9.8 |
| 600 | +2 | 0.336 | 2.81×10¹⁹ | 2.21×10¹⁹ | +0.1 | −7.4 |
| 900 | +7 | 0.329 | 2.80×10¹⁹ | 2.22×10¹⁹ | +5.5 | −3.1 |

### Limits

With the bands that adjoin them, those at the Fermi level span at least 2.0 eV. A large cell folds its bands, so one band's width doesn't show that the electrons are localised. Two bands touch within 0.1 eV of the Fermi level. The Fourier series rounds that crossing, which tends to make the density of states too high and the speeds too low. Spin–orbit coupling, which is strong on Ir and Pb, may split bands and reshape the sheets. A mesh twice as coarse, on the same density, changes the mean σ/τ by 22%, and a Fourier series smooths the places where bands cross. Spin–orbit coupling is left out. The time between collisions wasn't calculated, since that needs the coupling to phonons, so no resistivity is predicted. One time for all carriers often gives a metal's Seebeck coefficient the wrong sign.

## Molecular dynamics of Ga2Ir3Pb3O12, polymorph S4

Classical molecular dynamics in a learned interatomic potential, by velocity Verlet with stochastic rescaling of the velocities and of the cell, which sample the constant-temperature, constant-pressure ensemble. It asks whether the structure survives heat, where it melts, and how its atoms move. The nuclei are classical, which overstates the heat capacity and the expansion of light or stiffly bound atoms near room temperature, and understates their motion. The potential has no explicit electrons or spins. The runs last tens of picoseconds in small boxes, so surviving them shows that nothing happens quickly, and says nothing of slow decomposition.

### The box

Relaxed again in the learned potential, the cell has 40 atoms, with a = 6.580, b = 7.057 and c = 11.021 Å, α = 92.7°, β = 107.4° and γ = 90.0°. Its volume is 12.195 Å³ per atom, 1.1% less than in r²SCAN+rVV10. This is the smallest cell with its shortest edges, and all directions below refer to it.

| Atom | Element | x | y | z |
| --- | --- | --- | --- | --- |
| 1 | O | 0.7050 | 0.7449 | 0.4099 |
| 2 | O | 0.2950 | 0.2551 | 0.5901 |
| 3 | O | 0.4457 | 0.4458 | 0.3841 |
| 4 | O | 0.0569 | 0.9496 | 0.6097 |
| 5 | O | 0.9431 | 0.0504 | 0.3903 |
| 6 | O | 0.5543 | 0.5542 | 0.6159 |
| 7 | O | 0.5419 | 0.7540 | 0.0837 |
| 8 | O | 0.4581 | 0.2460 | 0.9163 |
| 9 | O | 0.0617 | 0.5542 | 0.6159 |
| 10 | O | 0.4472 | 0.0504 | 0.3903 |
| 11 | O | 0.5528 | 0.9496 | 0.6097 |
| 12 | O | 0.9383 | 0.4458 | 0.3841 |
| 13 | O | 0.1042 | 0.1811 | 0.2084 |
| 14 | O | 0.6534 | 0.5658 | 0.8745 |
| 15 | O | 0.3466 | 0.4342 | 0.1255 |
| 16 | O | 0.8958 | 0.8189 | 0.7916 |
| 17 | O | 0.4054 | 0.8902 | 0.8109 |
| 18 | O | 0.5946 | 0.1098 | 0.1891 |
| 19 | O | 0.2115 | 0.0000 | 0.0000 |
| 20 | O | 0.2210 | 0.5658 | 0.8745 |
| 21 | O | 0.7790 | 0.4342 | 0.1255 |
| 22 | O | 0.7885 | 0.0000 | 0.0000 |
| 23 | O | 0.7894 | 0.2556 | 0.5789 |
| 24 | O | 0.2106 | 0.7444 | 0.4211 |
| 25 | Ga | 0.8662 | 0.2395 | 0.2583 |
| 26 | Ga | 0.6079 | 0.7605 | 0.7417 |
| 27 | Ga | 0.3921 | 0.2395 | 0.2583 |
| 28 | Ga | 0.1338 | 0.7605 | 0.7417 |
| 29 | Ir | 0.2503 | 0.4984 | 0.5006 |
| 30 | Ir | 0.7497 | 0.9999 | 0.4993 |
| 31 | Ir | 0.2503 | 0.0001 | 0.5007 |
| 32 | Ir | 0.7497 | 0.5016 | 0.4994 |
| 33 | Ir | 0.5000 | 0.5000 | 0.0000 |
| 34 | Ir | 0.5000 | 0.0000 | 0.0000 |
| 35 | Pb | 0.3766 | 0.7358 | 0.2574 |
| 36 | Pb | 0.1191 | 0.2642 | 0.7426 |
| 37 | Pb | 0.8809 | 0.7358 | 0.2574 |
| 38 | Pb | 0.6234 | 0.2642 | 0.7426 |
| 39 | Pb | 0.0054 | 0.2648 | 0.0109 |
| 40 | Pb | 0.9946 | 0.7352 | 0.9891 |

It was repeated 2×2×2 times, which gives 320 atoms and a box 12.6 Å wide at its narrowest. The time step was 2 fs, set by the lightest atom.

### Heating until it flows

Three independent runs began at 100 K and were heated at 20 K/ps at zero pressure, with the cell free to change size and shape. The first run's table has every element. Each row is a mean over 2 ps. An element's order is the projection of its 20 strongest Bragg amplitudes on those of the crystal at rest, Re Σ F(hkl) F₀(hkl)* / Σ |F₀(hkl)|². Vibration lowers it gently, and melting takes it to 0. Its move is the mean squared shift, in Å², of its atoms' mean positions since two rows before. The order counts as lost from where its mean over the atoms stays under 0.25, which sliding layers or turning groups can bring about too. The box flows from where every element's move stays over 1.5 Å².

| T (K) | Enthalpy (meV/atom) | V (Å³/atom) | O order | Ga order | Ir order | Pb order | Mean order | O move | Ga move | Ir move | Pb move |
| --- | --- | --- | --- | --- | --- | --- | --- | --- | --- | --- | --- |
| 120 | 0.0 | 12.225 | 0.99 | 1.00 | 1.00 | 0.99 | 0.99 | 0.00 | 0.00 | 0.00 | 0.00 |
| 160 | 10.8 | 12.246 | 0.99 | 1.00 | 1.00 | 0.99 | 0.99 | 0.00 | 0.00 | 0.00 | 0.00 |
| 200 | 21.3 | 12.263 | 0.98 | 1.00 | 1.00 | 0.98 | 0.99 | 0.00 | 0.00 | 0.00 | 0.00 |
| 240 | 31.9 | 12.283 | 0.98 | 1.00 | 0.99 | 0.98 | 0.99 | 0.00 | 0.00 | 0.00 | 0.00 |
| 280 | 40.6 | 12.271 | 0.98 | 0.99 | 0.99 | 0.98 | 0.98 | 0.00 | 0.00 | 0.00 | 0.00 |
| 320 | 51.5 | 12.289 | 0.98 | 0.99 | 0.99 | 0.97 | 0.98 | 0.00 | 0.00 | 0.00 | 0.00 |
| 360 | 61.6 | 12.331 | 0.98 | 0.99 | 0.99 | 0.98 | 0.98 | 0.00 | 0.00 | 0.00 | 0.00 |
| 400 | 70.8 | 12.329 | 0.97 | 0.99 | 0.99 | 0.98 | 0.98 | 0.00 | 0.00 | 0.00 | 0.00 |
| 440 | 87.1 | 12.346 | 0.97 | 0.99 | 0.99 | 0.97 | 0.97 | 0.00 | 0.00 | 0.00 | 0.00 |
| 480 | 98.7 | 12.354 | 0.96 | 0.99 | 0.99 | 0.96 | 0.97 | 0.00 | 0.00 | 0.00 | 0.00 |
| 520 | 101.8 | 12.377 | 0.96 | 0.99 | 0.99 | 0.96 | 0.97 | 0.00 | 0.00 | 0.00 | 0.00 |
| 560 | 115.0 | 12.414 | 0.95 | 0.99 | 0.98 | 0.95 | 0.96 | 0.00 | 0.00 | 0.00 | 0.00 |
| 600 | 127.2 | 12.407 | 0.95 | 0.98 | 0.98 | 0.95 | 0.96 | 0.00 | 0.00 | 0.00 | 0.00 |
| 640 | 138.4 | 12.430 | 0.95 | 0.98 | 0.98 | 0.95 | 0.96 | 0.00 | 0.00 | 0.00 | 0.00 |
| 680 | 151.5 | 12.459 | 0.94 | 0.98 | 0.98 | 0.94 | 0.95 | 0.00 | 0.00 | 0.00 | 0.00 |
| 720 | 160.4 | 12.466 | 0.94 | 0.98 | 0.98 | 0.94 | 0.95 | 0.00 | 0.00 | 0.00 | 0.00 |
| 760 | 174.1 | 12.424 | 0.94 | 0.98 | 0.98 | 0.93 | 0.95 | 0.00 | 0.00 | 0.00 | 0.00 |
| 800 | 179.7 | 12.497 | 0.93 | 0.97 | 0.98 | 0.93 | 0.94 | 0.00 | 0.00 | 0.00 | 0.00 |
| 840 | 193.6 | 12.486 | 0.93 | 0.97 | 0.97 | 0.92 | 0.94 | 0.00 | 0.00 | 0.00 | 0.00 |
| 880 | 203.6 | 12.500 | 0.93 | 0.97 | 0.98 | 0.93 | 0.94 | 0.00 | 0.00 | 0.00 | 0.00 |
| 920 | 211.6 | 12.544 | 0.93 | 0.97 | 0.98 | 0.93 | 0.94 | 0.00 | 0.00 | 0.00 | 0.00 |
| 960 | 222.1 | 12.523 | 0.93 | 0.97 | 0.98 | 0.93 | 0.94 | 0.00 | 0.00 | 0.00 | 0.00 |
| 1000 | 238.9 | 12.546 | 0.92 | 0.97 | 0.97 | 0.92 | 0.93 | 0.00 | 0.00 | 0.00 | 0.00 |
| 1040 | 239.3 | 12.599 | 0.91 | 0.97 | 0.97 | 0.91 | 0.93 | 0.00 | 0.00 | 0.00 | 0.00 |
| 1080 | 250.3 | 12.565 | 0.92 | 0.97 | 0.98 | 0.92 | 0.93 | 0.00 | 0.00 | 0.00 | 0.00 |
| 1120 | 258.9 | 12.572 | 0.91 | 0.96 | 0.97 | 0.91 | 0.92 | 0.00 | 0.00 | 0.00 | 0.00 |
| 1160 | 282.8 | 12.636 | 0.91 | 0.97 | 0.97 | 0.91 | 0.92 | 0.00 | 0.00 | 0.00 | 0.00 |
| 1200 | 297.1 | 12.713 | 0.90 | 0.96 | 0.96 | 0.89 | 0.91 | 0.00 | 0.00 | 0.00 | 0.00 |
| 1240 | 303.3 | 12.664 | 0.89 | 0.95 | 0.96 | 0.88 | 0.91 | 0.00 | 0.00 | 0.00 | 0.01 |
| 1280 | 315.6 | 12.708 | 0.89 | 0.96 | 0.96 | 0.88 | 0.91 | 0.00 | 0.00 | 0.00 | 0.01 |
| 1320 | 321.5 | 12.699 | 0.89 | 0.95 | 0.96 | 0.91 | 0.91 | 0.00 | 0.00 | 0.00 | 0.01 |
| 1360 | 334.9 | 12.729 | 0.88 | 0.95 | 0.96 | 0.87 | 0.90 | 0.00 | 0.00 | 0.00 | 0.01 |
| 1400 | 356.3 | 12.737 | 0.88 | 0.96 | 0.96 | 0.86 | 0.89 | 0.00 | 0.00 | 0.00 | 0.01 |
| 1440 | 360.6 | 12.753 | 0.88 | 0.95 | 0.96 | 0.87 | 0.90 | 0.00 | 0.00 | 0.00 | 0.01 |
| 1480 | 370.9 | 12.768 | 0.86 | 0.95 | 0.95 | 0.87 | 0.89 | 0.00 | 0.00 | 0.00 | 0.01 |
| 1520 | 379.3 | 12.769 | 0.86 | 0.94 | 0.95 | 0.85 | 0.88 | 0.01 | 0.00 | 0.00 | 0.01 |
| 1560 | 393.0 | 12.813 | 0.87 | 0.95 | 0.95 | 0.85 | 0.88 | 0.00 | 0.00 | 0.00 | 0.01 |
| 1600 | 409.0 | 12.831 | 0.85 | 0.93 | 0.95 | 0.82 | 0.87 | 0.01 | 0.01 | 0.00 | 0.02 |
| 1640 | 425.2 | 12.858 | 0.85 | 0.94 | 0.95 | 0.83 | 0.87 | 0.01 | 0.01 | 0.00 | 0.02 |
| 1680 | 443.7 | 12.896 | 0.84 | 0.92 | 0.94 | 0.83 | 0.86 | 0.01 | 0.01 | 0.00 | 0.01 |
| 1720 | 449.8 | 12.904 | 0.84 | 0.93 | 0.93 | 0.83 | 0.86 | 0.01 | 0.01 | 0.00 | 0.01 |
| 1760 | 464.7 | 12.905 | 0.83 | 0.93 | 0.94 | 0.83 | 0.85 | 0.01 | 0.01 | 0.00 | 0.01 |
| 1800 | 476.7 | 13.014 | 0.83 | 0.92 | 0.93 | 0.82 | 0.85 | 0.01 | 0.01 | 0.00 | 0.02 |
| 1840 | 487.6 | 12.998 | 0.82 | 0.91 | 0.93 | 0.80 | 0.84 | 0.01 | 0.01 | 0.00 | 0.01 |
| 1880 | 500.6 | 13.021 | 0.82 | 0.90 | 0.93 | 0.82 | 0.84 | 0.16 | 0.01 | 0.00 | 0.01 |
| 1920 | 514.4 | 13.099 | 0.80 | 0.90 | 0.92 | 0.79 | 0.83 | 0.18 | 0.01 | 0.01 | 0.02 |
| 1960 | 527.6 | 13.083 | 0.80 | 0.91 | 0.93 | 0.80 | 0.83 | 0.01 | 0.01 | 0.00 | 0.02 |
| 2000 | 532.0 | 13.034 | 0.79 | 0.90 | 0.92 | 0.79 | 0.82 | 0.01 | 0.01 | 0.00 | 0.01 |
| 2040 | 533.7 | 13.075 | 0.80 | 0.90 | 0.93 | 0.80 | 0.83 | 0.01 | 0.01 | 0.00 | 0.02 |
| 2080 | 553.1 | 13.151 | 0.80 | 0.90 | 0.93 | 0.78 | 0.82 | 0.01 | 0.01 | 0.00 | 0.02 |
| 2120 | 559.3 | 13.174 | 0.76 | 0.86 | 0.91 | 0.75 | 0.79 | 0.01 | 0.02 | 0.01 | 0.03 |
| 2160 | 601.8 | 13.317 | 0.71 | 0.85 | 0.89 | 0.71 | 0.75 | 0.14 | 0.03 | 0.01 | 0.04 |
| 2200 | 596.9 | 13.185 | 0.78 | 0.88 | 0.91 | 0.76 | 0.80 | 0.19 | 0.02 | 0.00 | 0.02 |
| 2240 | 615.8 | 13.259 | 0.75 | 0.88 | 0.90 | 0.76 | 0.79 | 0.07 | 0.03 | 0.01 | 0.03 |
| 2280 | 650.5 | 13.487 | 0.66 | 0.83 | 0.86 | 0.68 | 0.71 | 0.25 | 0.07 | 0.03 | 0.09 |
| 2320 | 721.8 | 14.074 | 0.41 | 0.72 | 0.69 | 0.52 | 0.50 | 1.10 | 0.24 | 0.28 | 0.40 |
| 2360 | 754.9 | 14.871 | 0.36 | 0.64 | 0.59 | 0.36 | 0.42 | 2.25 | 0.56 | 0.85 | 1.67 |
| 2400 | 846.6 | 15.575 | 0.22 | 0.50 | 0.41 | 0.18 | 0.27 | 3.82 | 1.09 | 1.76 | 3.61 |
| 2440 | 943.5 | 16.677 | 0.08 | 0.24 | 0.21 | 0.11 | 0.12 | 5.68 | 2.68 | 2.84 | 7.45 |
| 2480 | 1005.0 | 17.755 | 0.02 | 0.07 | 0.05 | 0.02 | 0.03 | 10.45 | 5.92 | 6.44 | 11.19 |
| 2520 | 1032.7 | 19.205 | 0.00 | 0.00 | -0.01 | -0.01 | 0.00 | 16.64 | 12.80 | 13.17 | 15.75 |
| 2560 | 1041.4 | 19.287 | 0.01 | -0.04 | 0.01 | 0.01 | 0.00 | 21.92 | 17.67 | 17.77 | 18.30 |
| 2600 | 1074.8 | 19.137 | 0.00 | 0.00 | -0.02 | -0.01 | 0.00 | 18.41 | 11.63 | 16.93 | 18.59 |

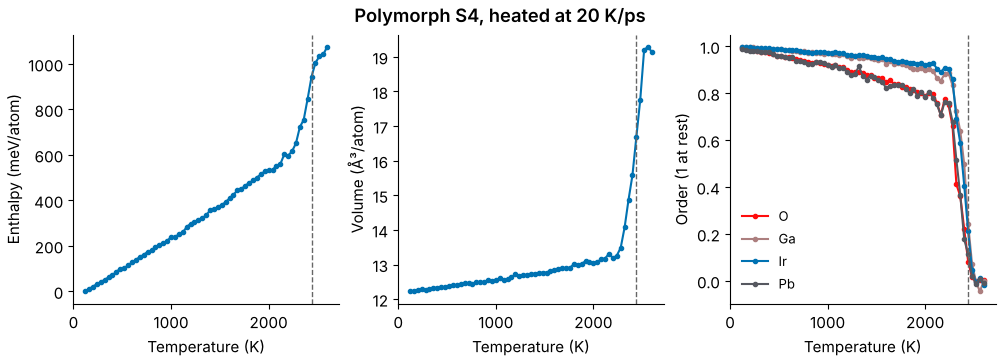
The enthalpy (from the first point), volume and each element's order as polymorph S4 is heated at 20 K/ps in the learned potential. The dashed line, at 2440 K, is where the order's mean over the atoms falls under 0.25 for good.

Heated at 20 K/ps, the crystal lost its order at about 2440 K and flowed from there. A perfect crystal with no surface superheats at this rate, so it would melt below where it flowed.

Another run, with the order's mean over the atoms, and the least move among the elements:

| T (K) | Enthalpy (meV/atom) | V (Å³/atom) | Mean order | Move |
| --- | --- | --- | --- | --- |
| 120 | 0.0 | 12.231 | 0.99 | 0.00 |
| 160 | 10.9 | 12.249 | 0.99 | 0.00 |
| 200 | 20.4 | 12.272 | 0.99 | 0.00 |
| 240 | 32.3 | 12.266 | 0.98 | 0.00 |
| 280 | 41.2 | 12.286 | 0.98 | 0.00 |
| 320 | 51.3 | 12.326 | 0.98 | 0.00 |
| 360 | 62.0 | 12.313 | 0.98 | 0.00 |
| 400 | 74.8 | 12.327 | 0.98 | 0.00 |
| 440 | 82.5 | 12.348 | 0.97 | 0.00 |
| 480 | 94.2 | 12.383 | 0.97 | 0.00 |
| 520 | 101.9 | 12.354 | 0.97 | 0.00 |
| 560 | 119.1 | 12.377 | 0.97 | 0.00 |
| 600 | 126.1 | 12.402 | 0.96 | 0.00 |
| 640 | 138.2 | 12.422 | 0.96 | 0.00 |
| 680 | 153.9 | 12.441 | 0.96 | 0.00 |
| 720 | 158.8 | 12.442 | 0.96 | 0.00 |
| 760 | 168.1 | 12.467 | 0.95 | 0.00 |
| 800 | 178.9 | 12.472 | 0.95 | 0.00 |
| 840 | 195.6 | 12.520 | 0.94 | 0.00 |
| 880 | 202.9 | 12.501 | 0.95 | 0.00 |
| 920 | 217.3 | 12.532 | 0.94 | 0.00 |
| 960 | 227.5 | 12.577 | 0.93 | 0.00 |
| 1000 | 233.4 | 12.555 | 0.93 | 0.00 |
| 1040 | 242.1 | 12.541 | 0.93 | 0.00 |
| 1080 | 257.7 | 12.555 | 0.93 | 0.00 |
| 1120 | 280.4 | 12.647 | 0.92 | 0.00 |
| 1160 | 282.1 | 12.611 | 0.92 | 0.00 |
| 1200 | 290.3 | 12.629 | 0.92 | 0.00 |
| 1240 | 303.8 | 12.661 | 0.91 | 0.00 |
| 1280 | 320.0 | 12.701 | 0.91 | 0.00 |
| 1320 | 330.6 | 12.716 | 0.91 | 0.00 |
| 1360 | 332.9 | 12.662 | 0.91 | 0.00 |
| 1400 | 345.0 | 12.710 | 0.90 | 0.00 |
| 1440 | 353.4 | 12.707 | 0.90 | 0.00 |
| 1480 | 384.3 | 12.821 | 0.88 | 0.00 |
| 1520 | 390.7 | 12.804 | 0.88 | 0.00 |
| 1560 | 395.4 | 12.836 | 0.87 | 0.00 |
| 1600 | 415.2 | 12.833 | 0.87 | 0.00 |
| 1640 | 418.7 | 12.847 | 0.88 | 0.00 |
| 1680 | 418.5 | 12.838 | 0.88 | 0.00 |
| 1720 | 453.1 | 12.886 | 0.87 | 0.00 |
| 1760 | 458.1 | 12.909 | 0.87 | 0.00 |
| 1800 | 475.2 | 12.949 | 0.86 | 0.00 |
| 1840 | 480.5 | 12.940 | 0.84 | 0.00 |
| 1880 | 490.4 | 13.009 | 0.85 | 0.00 |
| 1920 | 488.8 | 12.938 | 0.86 | 0.00 |
| 1960 | 508.5 | 12.982 | 0.84 | 0.00 |
| 2000 | 526.7 | 13.129 | 0.82 | 0.01 |
| 2040 | 563.4 | 13.143 | 0.83 | 0.00 |
| 2080 | 570.3 | 13.169 | 0.82 | 0.01 |
| 2120 | 564.9 | 13.189 | 0.82 | 0.00 |
| 2160 | 563.5 | 13.171 | 0.81 | 0.00 |
| 2200 | 598.6 | 13.227 | 0.81 | 0.01 |
| 2240 | 669.6 | 13.504 | 0.75 | 0.01 |
| 2280 | 684.5 | 14.165 | 0.62 | 0.15 |
| 2320 | 740.8 | 14.515 | 0.49 | 0.22 |
| 2360 | 775.9 | 14.999 | 0.40 | 0.33 |
| 2400 | 801.7 | 15.657 | 0.05 | 1.36 |
| 2440 | 814.4 | 16.376 | -0.05 | 2.66 |
| 2480 | 805.5 | 16.629 | 0.02 | 3.72 |
| 2520 | 876.4 | 17.042 | -0.06 | 6.22 |
| 2560 | 928.8 | 17.380 | 0.02 | 6.11 |
| 2600 | 1005.3 | 18.040 | 0.04 | 7.73 |

Another run, with the order's mean over the atoms, and the least move among the elements:

| T (K) | Enthalpy (meV/atom) | V (Å³/atom) | Mean order | Move |
| --- | --- | --- | --- | --- |
| 120 | 0.0 | 12.226 | 0.99 | 0.00 |
| 160 | 10.5 | 12.246 | 0.99 | 0.00 |
| 200 | 21.6 | 12.251 | 0.99 | 0.00 |
| 240 | 30.4 | 12.259 | 0.99 | 0.00 |
| 280 | 42.7 | 12.293 | 0.98 | 0.00 |
| 320 | 52.1 | 12.297 | 0.98 | 0.00 |
| 360 | 62.9 | 12.325 | 0.98 | 0.00 |
| 400 | 70.4 | 12.329 | 0.98 | 0.00 |
| 440 | 83.6 | 12.344 | 0.97 | 0.00 |
| 480 | 96.2 | 12.354 | 0.97 | 0.00 |
| 520 | 103.9 | 12.356 | 0.97 | 0.00 |
| 560 | 115.6 | 12.381 | 0.97 | 0.00 |
| 600 | 124.0 | 12.400 | 0.96 | 0.00 |
| 640 | 140.1 | 12.418 | 0.96 | 0.00 |
| 680 | 145.0 | 12.427 | 0.96 | 0.00 |
| 720 | 163.9 | 12.472 | 0.95 | 0.00 |
| 760 | 166.9 | 12.449 | 0.95 | 0.00 |
| 800 | 183.5 | 12.491 | 0.95 | 0.00 |
| 840 | 196.5 | 12.525 | 0.94 | 0.00 |
| 880 | 210.3 | 12.506 | 0.94 | 0.00 |
| 920 | 213.4 | 12.550 | 0.94 | 0.00 |
| 960 | 231.7 | 12.558 | 0.93 | 0.00 |
| 1000 | 249.8 | 12.579 | 0.92 | 0.00 |
| 1040 | 248.7 | 12.591 | 0.93 | 0.00 |
| 1080 | 256.1 | 12.558 | 0.92 | 0.00 |
| 1120 | 273.9 | 12.634 | 0.91 | 0.00 |
| 1160 | 289.3 | 12.661 | 0.91 | 0.00 |
| 1200 | 296.1 | 12.637 | 0.91 | 0.00 |
| 1240 | 301.5 | 12.659 | 0.91 | 0.00 |
| 1280 | 311.5 | 12.646 | 0.91 | 0.00 |
| 1320 | 325.5 | 12.734 | 0.90 | 0.00 |
| 1360 | 346.9 | 12.758 | 0.90 | 0.00 |
| 1400 | 363.2 | 12.774 | 0.90 | 0.00 |
| 1440 | 356.2 | 12.752 | 0.90 | 0.00 |
| 1480 | 371.9 | 12.750 | 0.89 | 0.00 |
| 1520 | 377.2 | 12.813 | 0.88 | 0.00 |
| 1560 | 400.4 | 12.838 | 0.88 | 0.00 |
| 1600 | 413.2 | 12.900 | 0.88 | 0.00 |
| 1640 | 432.9 | 12.881 | 0.88 | 0.00 |
| 1680 | 431.3 | 12.910 | 0.87 | 0.00 |
| 1720 | 450.0 | 12.970 | 0.86 | 0.00 |
| 1760 | 469.5 | 12.969 | 0.85 | 0.00 |
| 1800 | 479.7 | 12.930 | 0.84 | 0.00 |
| 1840 | 480.1 | 13.011 | 0.86 | 0.00 |
| 1880 | 475.9 | 12.941 | 0.85 | 0.01 |
| 1920 | 497.4 | 13.007 | 0.84 | 0.00 |
| 1960 | 509.6 | 13.037 | 0.84 | 0.00 |
| 2000 | 531.6 | 13.119 | 0.84 | 0.00 |
| 2040 | 536.8 | 13.068 | 0.83 | 0.00 |
| 2080 | 537.6 | 13.119 | 0.82 | 0.00 |
| 2120 | 591.6 | 13.209 | 0.81 | 0.01 |
| 2160 | 603.5 | 13.253 | 0.80 | 0.00 |
| 2200 | 612.2 | 13.249 | 0.78 | 0.01 |
| 2240 | 639.9 | 13.439 | 0.75 | 0.03 |
| 2280 | 642.0 | 13.351 | 0.76 | 0.02 |
| 2320 | 654.5 | 13.359 | 0.77 | 0.01 |
| 2360 | 678.1 | 13.453 | 0.74 | 0.05 |
| 2400 | 707.2 | 13.855 | 0.62 | 0.14 |
| 2440 | 740.9 | 14.413 | 0.50 | 0.52 |
| 2480 | 776.9 | 14.630 | 0.46 | 0.57 |
| 2520 | 862.1 | 15.491 | 0.26 | 0.98 |
| 2560 | 935.3 | 16.058 | 0.04 | 3.24 |
| 2600 | 1016.3 | 16.962 | 0.00 | 7.33 |
| 2640 | 1086.1 | 18.215 | 0.00 | 9.94 |
| 2680 | 1111.0 | 19.128 | 0.00 | 13.41 |
| 2720 | 1119.1 | 19.740 | -0.01 | 13.65 |

Read in the same way, the runs give:

| Run | Order lost (K) | Flows (K) |
| --- | --- | --- |
| 1 | 2440 | 2440 |
| 2 | 2400 | 2440 |
| 3 | 2560 | 2560 |

Over 3 independent heating runs the order was lost at 2467 ± 48 K. That error is the runs' scatter, and leaves out the potential's own. It is the standard error of the mean, or half the step between rows if that is larger.

### The crystal beside its own melt

A second copy of the box was melted, and cooled to 1720 K. That melt and the crystal were each followed there for 8 ps at zero pressure. The enthalpy is from the crystal at rest. Errors are from five blocks, and are doubled, since blocks so short are correlated.

|  | Enthalpy (meV/atom) | V (Å³/atom) |
| --- | --- | --- |
| Crystal | 473.1 ± 7.5 | 12.889 ± 0.015 |
| Melt | 730.0 ± 13.9 | 16.309 ± 0.248 |

So the heat of melting at that temperature is 730.0 − 473.1 = 257 ± 16 meV per atom, and the volume changes by 16.309/12.889 − 1 = 27%. A melt that is thick at that temperature may not have had time to settle, which those errors leave out.

A surface takes away the barrier to melting, so such a melt was stacked on a slab of the crystal 28.8 Å thick, cut across the b axis where that leaves the least dipole. That gave 960 atoms, 47.8 Å long, with two interfaces of 287 Å². Copies settled for 4 ps at each temperature and then ran for 40 ps at zero pressure. Melting takes up heat and freezing gives it out, so the enthalpy shows which side grows. The table has it in meV per atom, from the mean of each run's first three values.

| Time (ps) | 1370 K | 1540 K | 1710 K | 1880 K | 2050 K | 2220 K |
| --- | --- | --- | --- | --- | --- | --- |
| 1 | -1.1 | 0.3 | -0.4 | -1.1 | 3.0 | -22.3 |
| 3 | 2.1 | 7.4 | -0.8 | -0.8 | -6.2 | -5.5 |
| 5 | -1.0 | -7.6 | 1.2 | 1.8 | 3.1 | 27.8 |
| 7 | -13.0 | -5.9 | -1.9 | 13.6 | 19.5 | 44.2 |
| 9 | -15.5 | -8.1 | -3.7 | 1.9 | 24.7 | 69.7 |
| 11 | -22.6 | -1.5 | -3.1 | -11.3 | 42.1 | 73.5 |
| 13 | -17.9 | -4.5 | -16.2 | 0.6 | 34.9 | 71.6 |
| 15 | -27.3 | -15.3 | -6.5 | 11.8 | 54.4 | 78.5 |
| 17 | -22.8 | -15.8 | -1.0 | -3.7 | 45.8 | 92.3 |
| 19 | -19.1 | -19.1 | -3.7 | -16.3 | 63.4 | 91.3 |
| 21 | -14.5 | -10.0 | -7.3 | -15.1 | 66.1 | 97.0 |
| 23 | -22.0 | -13.6 | -14.4 | 1.2 | 85.4 | 108.5 |
| 25 | -18.6 | -10.0 | 3.0 | -2.6 | 65.7 | 91.7 |
| 27 | -28.3 | -10.2 | -23.9 | -0.9 | 76.1 | 105.7 |
| 29 | -35.2 | -9.4 | -13.9 | -10.1 | 82.3 | 95.1 |
| 31 | -23.7 | -7.9 | -19.1 | -5.2 | 87.8 | 96.2 |
| 33 | -28.8 | -9.6 | -17.5 | 4.1 | 81.7 | 112.8 |
| 35 | -30.6 | -14.1 | -24.8 | 18.7 | 88.8 | 122.6 |
| 37 | -28.9 | -9.9 | -21.3 | 7.6 | 104.1 | 122.4 |
| 39 | -21.2 | -11.4 | -14.9 | 2.7 | 94.6 | 102.4 |

The mean of the last three values, over the heat of melting of 257 meV per atom, is the run's rise, which is about the share of the box that melted between those times. It misses what melted sooner, so it can be small in a hot run whose slab has gone. Its error is from the scatter between successive values, taken 1.6 times since they are correlated. The table also gives the share of each element's atoms in the slab that ended within 1.5 Å of where they began, and the share of the melt's atoms within 0.7 Å of the crystal's lattice, carried on beyond its faces, at the start and at the end. A run melts if its rise is over 6% and over twice its error. If instead no element kept 30% of its places, its slab counts as gone, by melting while it settled, provided that a colder run melted. Otherwise it has only left its places, as sliding would do too. It grows if half the melt ends on the lattice, or if the enthalpy fell by 6% and the share on the lattice rose by 10 points, since a cold melt also gives out heat by relaxing.

| T (K) | Rise (%) | O kept (%) | Ga kept (%) | Ir kept (%) | Pb kept (%) | Melt on the lattice (%) | Verdict |
| --- | --- | --- | --- | --- | --- | --- | --- |
| 1370 | -10 ± 2 | 98 | 98 | 100 | 95 | 5 to 10 | steady |
| 1540 | -5 ± 2 | 94 | 95 | 98 | 89 | 9 to 6 | steady |
| 1710 | -8 ± 3 | 93 | 94 | 94 | 84 | 7 to 7 | steady |
| 1880 | 4 ± 4 | 73 | 89 | 93 | 68 | 8 to 6 | steady |
| 2050 | 37 ± 4 | 25 | 39 | 39 | 5 | 5 to 3 | melts |
| 2220 | 45 ± 5 | 5 | 3 | 9 | 0 | 5 to 7 | melts |

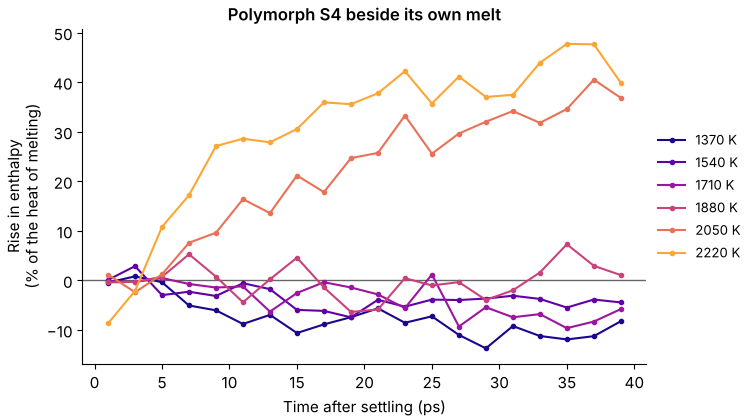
The enthalpy of a box of polymorph S4 and its melt against time, at 6 temperatures, from each run's start and as a share of the heat of melting. A rising line is melting, and a falling one is growth or a relaxing melt. A level line is a slab that neither melts nor grows, or one that has already gone.

Beside its own melt it melted from 2050 K, and at 1880 K did not clearly melt in 40 ps. It was never seen to grow, so the melting point may be well below 2050 K, and below runs in which the slab stood. A complex crystal grows far more slowly than it melts, and a slab this thin can melt a little below the bulk. This is melting to a liquid of the same composition, and a real sample may first split into other compounds, which takes longer than any of these runs.

### Runs at fixed temperatures

Independent runs began from the crystal at rest. Each settled for 10 ps and was measured for 20 ps at zero pressure, and then ran for 20 ps in its mean cell with a weak thermostat, so that the vibrations are undisturbed. The temperatures were chosen from the runs above. The enthalpy is measured from the crystal at rest, and errors are from five blocks.

| T set (K) | T found (K) | Enthalpy (meV/atom) | V (Å³/atom) | a (Å) | b (Å) | c (Å) | α (°) | β (°) | γ (°) |
| --- | --- | --- | --- | --- | --- | --- | --- | --- | --- |
| 300 | 296 | 77.5 ± 0.6 | 12.301 ± 0.002 | 6.594 ± 0.002 | 7.082 ± 0.001 | 11.054 ± 0.002 | 92.64 ± 0.05 | 107.37 ± 0.06 | 90.02 ± 0.06 |
| 700 | 699 | 185.7 ± 2.2 | 12.453 ± 0.006 | 6.603 ± 0.001 | 7.118 ± 0.003 | 11.114 ± 0.005 | 92.56 ± 0.18 | 107.32 ± 0.05 | 89.91 ± 0.08 |
| 1100 | 1103 | 297.8 ± 3.3 | 12.620 ± 0.005 | 6.616 ± 0.003 | 7.170 ± 0.008 | 11.161 ± 0.012 | 92.59 ± 0.14 | 107.33 ± 0.05 | 90.08 ± 0.17 |
| 1475 | 1461 | 400.7 ± 2.3 | 12.774 ± 0.015 | 6.635 ± 0.008 | 7.208 ± 0.006 | 11.212 ± 0.014 | 92.97 ± 0.18 | 107.33 ± 0.07 | 89.92 ± 0.08 |
| 1875 | 1879 | 527.5 ± 6.2 | 12.995 ± 0.017 | 6.644 ± 0.010 | 7.243 ± 0.011 | 11.325 ± 0.011 | 92.88 ± 0.17 | 107.22 ± 0.11 | 89.68 ± 0.16 |

A run that is still changing shows a drift. These are successive tenths of each measured stretch, as the enthalpy in meV per atom and V in Å³ per atom.

| Tenth | 300 K | 700 K | 1100 K | 1475 K | 1875 K |
| --- | --- | --- | --- | --- | --- |
| 1 | 79.2, 12.300 | 181.7, 12.452 | 313.3, 12.647 | 404.9, 12.807 | 527.1, 12.946 |
| 2 | 79.8, 12.305 | 192.4, 12.480 | 304.5, 12.625 | 411.2, 12.833 | 541.2, 12.978 |
| 3 | 80.3, 12.302 | 187.6, 12.437 | 301.5, 12.628 | 412.6, 12.850 | 528.4, 12.989 |
| 4 | 75.8, 12.299 | 185.9, 12.489 | 297.3, 12.625 | 395.3, 12.723 | 549.7, 13.029 |
| 5 | 77.2, 12.307 | 188.1, 12.453 | 297.4, 12.609 | 395.7, 12.701 | 545.4, 13.003 |
| 6 | 74.3, 12.290 | 188.9, 12.459 | 287.4, 12.608 | 397.5, 12.771 | 532.4, 13.100 |
| 7 | 78.5, 12.309 | 190.9, 12.446 | 289.7, 12.580 | 399.0, 12.759 | 524.3, 13.056 |
| 8 | 76.2, 12.308 | 187.6, 12.446 | 290.4, 12.642 | 395.0, 12.800 | 509.2, 12.935 |
| 9 | 77.7, 12.287 | 179.6, 12.443 | 296.0, 12.636 | 389.7, 12.735 | 511.2, 12.935 |
| 10 | 76.3, 12.304 | 174.4, 12.428 | 300.1, 12.599 | 406.4, 12.764 | 506.3, 12.977 |

Straight lines were put through the runs at 300, 700, 1100, 1475 and 1875 K. They take the two coldest runs, and further ones for as long as the framework stands, no element diffuses and the relaxed frame stays within 3 meV per atom of the coldest's (below). A line's slope is Σ (T − T̄) y / Σ (T − T̄)², where T is the temperature found and Σ (T − T̄)² = 1543619 K². With y = ln V, the volume's expansion is 53.124/1543619 = 34 ± 1 × 10⁻⁶/K. The same for a, b and c gives 5 ± 1, 15 ± 1 and 15 ± 1 × 10⁻⁶/K. With y the enthalpy in meV, the heat capacity is 438149/1543619 = 0.2838 meV/K per atom, or 3.29 ± 0.05 k. The errors are from the blocks' errors, or from the points' scatter about the line where that is larger. These are means over that range with classical nuclei, and a classical harmonic crystal has exactly 3 k.

### Whether it survives

The last frame of each run was relaxed at 0 K, cell and all. A crystal that only vibrated returns to its starting energy, one that gathered defects ends above it, and an end below it is a lower structure or distortion that this box can hold. The framework counts as standing if the order's mean over the atoms is over 0.2 and some element's is over 0.3.

| T (K) | O order | Ga order | Ir order | Pb order | Mean order | Relaxed energy (meV/atom) | Relaxed V (Å³/atom) | Atoms off their sites |
| --- | --- | --- | --- | --- | --- | --- | --- | --- |
| 300 | 0.98 | 0.99 | 0.99 | 0.98 | 0.98 | 0.0 | 12.195 | 0 |
| 700 | 0.95 | 0.98 | 0.98 | 0.94 | 0.95 | 0.0 | 12.195 | 0 |
| 1100 | 0.90 | 0.96 | 0.96 | 0.89 | 0.92 | 0.0 | 12.195 | 0 |
| 1475 | 0.88 | 0.95 | 0.96 | 0.87 | 0.89 | 0.0 | 12.195 | 0 |
| 1875 | 0.82 | 0.91 | 0.93 | 0.81 | 0.84 | 0.0 | 12.195 | 0 |

The framework stood for 50 ps at 300, 700, 1100, 1475 and 1875 K. Relaxed at 0 K, the last frame from 300, 700, 1100, 1475 and 1875 K returned to the starting structure. No element's own diffusion was resolved while the framework stood.

### Thermal motion

The atoms' paths were followed over the last 40 ps of each run.

The mean squared displacement of O, in Å²:

| Time (ps) | 300 K | 700 K | 1100 K | 1475 K | 1875 K |
| --- | --- | --- | --- | --- | --- |
| 0.05 | 0.028 | 0.068 | 0.114 | 0.158 | 0.218 |
| 0.10 | 0.029 | 0.072 | 0.120 | 0.168 | 0.235 |
| 0.15 | 0.032 | 0.080 | 0.137 | 0.194 | 0.274 |
| 0.25 | 0.031 | 0.080 | 0.138 | 0.198 | 0.286 |
| 0.45 | 0.030 | 0.079 | 0.134 | 0.193 | 0.279 |
| 0.75 | 0.030 | 0.076 | 0.134 | 0.194 | 0.276 |
| 1.35 | 0.028 | 0.072 | 0.122 | 0.182 | 0.272 |
| 2.30 | 0.028 | 0.076 | 0.130 | 0.190 | 0.273 |
| 4.00 | 0.030 | 0.074 | 0.128 | 0.186 | 0.267 |
| 6.00 | 0.029 | 0.077 | 0.133 | 0.183 | 0.271 |
| 8.00 | 0.029 | 0.075 | 0.129 | 0.192 | 0.271 |
| 10.00 | 0.029 | 0.076 | 0.129 | 0.181 | 0.264 |
| 12.00 | 0.029 | 0.075 | 0.129 | 0.183 | 0.269 |
| 14.00 | 0.029 | 0.073 | 0.132 | 0.190 | 0.271 |
| 16.00 | 0.029 | 0.077 | 0.131 | 0.191 | 0.271 |

The mean squared displacement of Ga, in Å²:

| Time (ps) | 300 K | 700 K | 1100 K | 1475 K | 1875 K |
| --- | --- | --- | --- | --- | --- |
| 0.05 | 0.018 | 0.042 | 0.067 | 0.091 | 0.119 |
| 0.10 | 0.028 | 0.071 | 0.119 | 0.173 | 0.239 |
| 0.15 | 0.021 | 0.057 | 0.106 | 0.166 | 0.247 |
| 0.25 | 0.027 | 0.066 | 0.114 | 0.166 | 0.254 |
| 0.45 | 0.023 | 0.061 | 0.111 | 0.169 | 0.273 |
| 0.75 | 0.022 | 0.057 | 0.103 | 0.158 | 0.247 |
| 1.35 | 0.021 | 0.054 | 0.098 | 0.155 | 0.249 |
| 2.30 | 0.020 | 0.056 | 0.102 | 0.161 | 0.249 |
| 4.00 | 0.023 | 0.057 | 0.098 | 0.155 | 0.240 |
| 6.00 | 0.021 | 0.059 | 0.104 | 0.153 | 0.248 |
| 8.00 | 0.022 | 0.057 | 0.101 | 0.151 | 0.254 |
| 10.00 | 0.021 | 0.057 | 0.102 | 0.152 | 0.232 |
| 12.00 | 0.022 | 0.057 | 0.102 | 0.156 | 0.244 |
| 14.00 | 0.023 | 0.052 | 0.105 | 0.160 | 0.243 |
| 16.00 | 0.024 | 0.055 | 0.109 | 0.156 | 0.257 |

The mean squared displacement of Ir, in Å²:

| Time (ps) | 300 K | 700 K | 1100 K | 1475 K | 1875 K |
| --- | --- | --- | --- | --- | --- |
| 0.05 | 0.007 | 0.017 | 0.028 | 0.036 | 0.048 |
| 0.10 | 0.016 | 0.038 | 0.063 | 0.085 | 0.114 |
| 0.15 | 0.016 | 0.040 | 0.069 | 0.096 | 0.135 |
| 0.25 | 0.015 | 0.038 | 0.064 | 0.089 | 0.126 |
| 0.45 | 0.014 | 0.037 | 0.059 | 0.083 | 0.117 |
| 0.75 | 0.014 | 0.034 | 0.060 | 0.087 | 0.121 |
| 1.35 | 0.013 | 0.032 | 0.053 | 0.078 | 0.117 |
| 2.30 | 0.013 | 0.035 | 0.058 | 0.082 | 0.120 |
| 4.00 | 0.014 | 0.034 | 0.055 | 0.081 | 0.119 |
| 6.00 | 0.013 | 0.035 | 0.060 | 0.079 | 0.118 |
| 8.00 | 0.013 | 0.033 | 0.059 | 0.085 | 0.119 |
| 10.00 | 0.013 | 0.034 | 0.059 | 0.080 | 0.111 |
| 12.00 | 0.013 | 0.034 | 0.058 | 0.080 | 0.127 |
| 14.00 | 0.013 | 0.032 | 0.056 | 0.085 | 0.116 |
| 16.00 | 0.013 | 0.034 | 0.063 | 0.077 | 0.117 |

The mean squared displacement of Pb, in Å²:

| Time (ps) | 300 K | 700 K | 1100 K | 1475 K | 1875 K |
| --- | --- | --- | --- | --- | --- |
| 0.05 | 0.008 | 0.019 | 0.031 | 0.040 | 0.052 |
| 0.10 | 0.027 | 0.065 | 0.104 | 0.135 | 0.176 |
| 0.15 | 0.047 | 0.113 | 0.183 | 0.237 | 0.314 |
| 0.25 | 0.064 | 0.165 | 0.270 | 0.354 | 0.484 |
| 0.45 | 0.043 | 0.132 | 0.232 | 0.301 | 0.448 |
| 0.75 | 0.045 | 0.117 | 0.212 | 0.273 | 0.374 |
| 1.35 | 0.040 | 0.101 | 0.165 | 0.236 | 0.371 |
| 2.30 | 0.035 | 0.112 | 0.198 | 0.272 | 0.391 |
| 4.00 | 0.042 | 0.121 | 0.192 | 0.258 | 0.376 |
| 6.00 | 0.046 | 0.117 | 0.198 | 0.258 | 0.390 |
| 8.00 | 0.041 | 0.109 | 0.211 | 0.266 | 0.371 |
| 10.00 | 0.040 | 0.119 | 0.212 | 0.267 | 0.350 |
| 12.00 | 0.046 | 0.115 | 0.196 | 0.248 | 0.378 |
| 14.00 | 0.041 | 0.109 | 0.202 | 0.281 | 0.381 |
| 16.00 | 0.042 | 0.117 | 0.197 | 0.241 | 0.395 |

U is the variance of an atom's position along one direction, for the atoms that kept to one site, with their mean position over each picosecond within 1 Å of it, and B = 8π²U is the thermal factor that diffraction would measure. Their errors are from the scatter among copies of one site, and from how far the run was off its temperature, and are doubled, since the copies don't move independently. The counts and the furthest move compare an atom's mean position in the last picosecond with that in the first, so they leave out vibration and fast turning. D is a sixth of the slope of the mean squared displacement, between a tenth and four tenths of the run. It is resolved if it's over three times its error, from resampling the atoms, and ten atoms went beyond 2 Å, or if it's over twice its error and five went beyond 6 Å. The element then diffuses if two went beyond 6 Å, and otherwise D is an upper limit. Short of that, it changes place if any atom went beyond 2 Å, and strays if over a quarter of its atoms didn't keep to one site. Otherwise it vibrates, off its site if half its atoms ended over 0.5 Å from any.

| T (K) | Element | Atoms | Kept one site | Median from a site (Å) | U (Å²) | B (Å²) | Over 2 Å | Over 6 Å | Furthest (Å) | D (cm²/s) | Verdict |
| --- | --- | --- | --- | --- | --- | --- | --- | --- | --- | --- | --- |
| 300 | O | 192 | 192 | 0.02 | 0.0049 ± 0.0001 | 0.39 ± 0.01 | 0 | 0 | 0.1 | not resolved | vibrates |
| 300 | Ga | 32 | 32 | 0.01 | 0.0037 ± 0.0001 | 0.29 ± 0.01 | 0 | 0 | 0.0 | not resolved | vibrates |
| 300 | Ir | 48 | 48 | 0.01 | 0.0023 ± 0.0001 | 0.18 ± 0.01 | 0 | 0 | 0.0 | not resolved | vibrates |
| 300 | Pb | 48 | 48 | 0.02 | 0.0071 ± 0.0002 | 0.56 ± 0.02 | 0 | 0 | 0.1 | not resolved | vibrates |
| 700 | O | 192 | 192 | 0.03 | 0.0126 ± 0.0001 | 1.00 ± 0.01 | 0 | 0 | 0.1 | not resolved | vibrates |
| 700 | Ga | 32 | 32 | 0.03 | 0.0095 ± 0.0002 | 0.75 ± 0.01 | 0 | 0 | 0.1 | not resolved | vibrates |
| 700 | Ir | 48 | 48 | 0.02 | 0.0058 ± 0.0001 | 0.46 ± 0.01 | 0 | 0 | 0.0 | not resolved | vibrates |
| 700 | Pb | 48 | 48 | 0.04 | 0.0193 ± 0.0004 | 1.53 ± 0.03 | 0 | 0 | 0.2 | not resolved | vibrates |
| 1100 | O | 192 | 192 | 0.05 | 0.0217 ± 0.0002 | 1.72 ± 0.02 | 0 | 0 | 0.3 | not resolved | vibrates |
| 1100 | Ga | 32 | 32 | 0.04 | 0.0172 ± 0.0004 | 1.36 ± 0.03 | 0 | 0 | 0.2 | not resolved | vibrates |
| 1100 | Ir | 48 | 48 | 0.03 | 0.0097 ± 0.0001 | 0.77 ± 0.01 | 0 | 0 | 0.1 | not resolved | vibrates |
| 1100 | Pb | 48 | 48 | 0.07 | 0.0335 ± 0.0008 | 2.65 ± 0.06 | 0 | 0 | 0.3 | not resolved | vibrates |
| 1475 | O | 192 | 192 | 0.06 | 0.0312 ± 0.0006 | 2.47 ± 0.05 | 0 | 0 | 0.3 | not resolved | vibrates |
| 1475 | Ga | 32 | 32 | 0.05 | 0.0262 ± 0.0007 | 2.07 ± 0.06 | 0 | 0 | 0.1 | not resolved | vibrates |
| 1475 | Ir | 48 | 48 | 0.03 | 0.0137 ± 0.0003 | 1.09 ± 0.02 | 0 | 0 | 0.1 | not resolved | vibrates |
| 1475 | Pb | 48 | 48 | 0.08 | 0.0445 ± 0.0013 | 3.51 ± 0.10 | 0 | 0 | 0.4 | not resolved | vibrates |
| 1875 | O | 192 | 192 | 0.07 | 0.0452 ± 0.0012 | 3.57 ± 0.09 | 0 | 0 | 0.4 | not resolved | vibrates |
| 1875 | Ga | 32 | 32 | 0.06 | 0.0412 ± 0.0009 | 3.25 ± 0.07 | 0 | 0 | 0.4 | not resolved | vibrates |
| 1875 | Ir | 48 | 48 | 0.04 | 0.0195 ± 0.0003 | 1.54 ± 0.02 | 0 | 0 | 0.2 | not resolved | vibrates |
| 1875 | Pb | 48 | 48 | 0.10 | 0.0638 ± 0.0014 | 5.04 ± 0.11 | 0 | 0 | 0.5 | not resolved | vibrates |

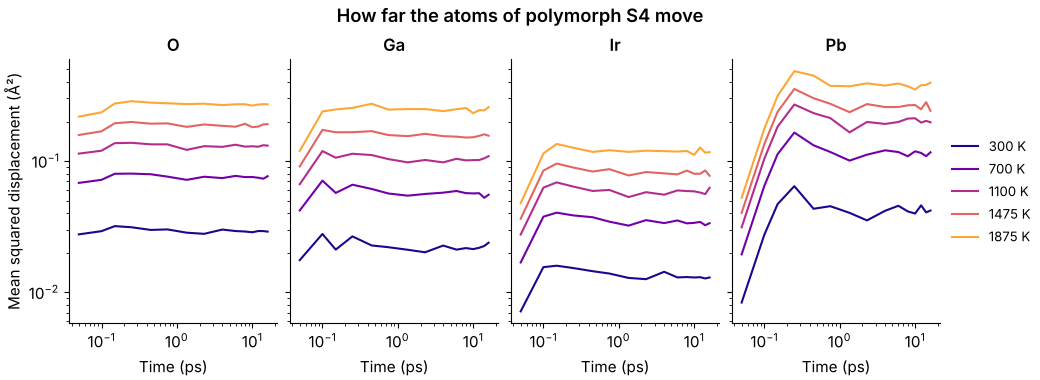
Each element's mean squared displacement against time in polymorph S4, with no defects put in. A level line is bounded motion, such as vibration or a group's turning, and one that keeps rising is hopping, diffusion or the sliding of layers or chains.

### Radial distributions

g(r) is the density of one element's atoms at a distance r from another's, over their mean density. It was gathered in the mean cell in steps of 0.05 Å, and is printed in steps of 0.1 Å from the first that isn't empty.

At 300 K:

| r (Å) | O–O | O–Ga | O–Ir | O–Pb | Ga–Ga | Ga–Ir | Ga–Pb | Ir–Ir | Ir–Pb | Pb–Pb |
| --- | --- | --- | --- | --- | --- | --- | --- | --- | --- | --- |
| 1.75 | 0 | 0.55 | 0 | 0 | 0 | 0 | 0 | 0 | 0 | 0 |
| 1.85 | 0 | 6.81 | 0.95 | 0 | 0 | 0 | 0 | 0 | 0 | 0 |
| 1.95 | 0 | 9.84 | 8.49 | 0 | 0 | 0 | 0 | 0 | 0 | 0 |
| 2.05 | 0 | 3.81 | 11.31 | 0.04 | 0 | 0 | 0 | 0 | 0 | 0 |
| 2.15 | 0 | 0.64 | 3.04 | 0.81 | 0 | 0 | 0 | 0 | 0 | 0 |
| 2.25 | 0 | 0.03 | 0.14 | 2.11 | 0 | 0 | 0 | 0 | 0 | 0 |
| 2.35 | 0.09 | 0 | 0 | 3.83 | 0 | 0 | 0 | 0 | 0 | 0 |
| 2.45 | 0.42 | 0 | 0 | 4.18 | 0 | 0 | 0 | 0 | 0 | 0 |
| 2.55 | 0.66 | 0 | 0 | 2.88 | 0 | 0 | 0 | 0 | 0 | 0 |
| 2.65 | 2.66 | 0 | 0 | 1.34 | 0 | 0 | 0 | 0 | 0 | 0 |
| 2.75 | 4.94 | 0 | 0 | 0.38 | 0 | 0 | 0 | 0 | 0 | 0 |
| 2.85 | 3.38 | 0.03 | 0 | 0.07 | 0 | 0 | 0 | 0 | 0 | 0 |
| 2.95 | 2.00 | 0.17 | 0 | 0.07 | 0.19 | 0 | 0.10 | 0 | 0 | 0 |
| 3.05 | 1.31 | 0.35 | 0 | 0.25 | 3.30 | 0 | 1.67 | 0 | 0 | 0.17 |
| 3.15 | 0.78 | 0.48 | 0 | 0.68 | 5.36 | 0 | 3.67 | 0.10 | 0 | 2.35 |
| 3.25 | 0.96 | 0.36 | 0.10 | 0.99 | 1.19 | 0.07 | 1.18 | 4.29 | 0.03 | 7.40 |
| 3.35 | 1.11 | 0.20 | 0.48 | 0.92 | 0.99 | 2.07 | 0.78 | 3.54 | 0.91 | 6.07 |
| 3.45 | 0.71 | 0.23 | 0.70 | 0.73 | 4.46 | 10.35 | 2.88 | 2.12 | 5.82 | 1.79 |
| 3.55 | 0.32 | 0.67 | 0.69 | 0.59 | 2.57 | 11.18 | 4.04 | 7.24 | 8.35 | 0.36 |
| 3.65 | 0.15 | 1.54 | 1.25 | 0.41 | 0.09 | 4.62 | 2.12 | 1.13 | 5.06 | 0.44 |
| 3.75 | 0.20 | 2.11 | 2.25 | 0.33 | 0 | 2.43 | 0.52 | 0 | 4.02 | 0.59 |
| 3.85 | 0.44 | 2.06 | 2.34 | 0.67 | 0 | 0.51 | 0.06 | 0 | 2.10 | 0.33 |
| 3.95 | 0.95 | 1.96 | 1.05 | 1.18 | 0 | 0.02 | 0.01 | 0 | 0.46 | 0.07 |
| 4.05 | 1.10 | 1.38 | 0.65 | 1.59 | 0 | 0 | 0 | 0 | 0.05 | 0.03 |
| 4.15 | 1.28 | 2.10 | 0.82 | 1.75 | 0 | 0 | 0 | 0 | 0 | 0.11 |
| 4.25 | 1.17 | 2.51 | 0.72 | 1.35 | 0 | 0 | 0 | 0 | 0 | 0.50 |
| 4.35 | 0.84 | 1.96 | 1.69 | 0.87 | 0 | 0 | 0 | 0 | 0 | 1.13 |
| 4.45 | 0.53 | 1.07 | 1.97 | 0.63 | 0 | 0 | 0.03 | 0 | 0 | 1.45 |
| 4.55 | 0.48 | 0.56 | 1.07 | 0.69 | 0 | 0 | 0.38 | 0 | 0 | 0.85 |
| 4.65 | 0.46 | 0.49 | 1.10 | 0.89 | 0 | 0 | 1.63 | 0.07 | 0 | 0.46 |
| 4.75 | 0.44 | 0.58 | 1.01 | 0.77 | 0 | 0 | 3.96 | 1.80 | 0 | 0.56 |
| 4.85 | 0.75 | 0.58 | 0.43 | 0.78 | 0 | 0 | 5.13 | 4.51 | 0 | 0.98 |
| 4.95 | 1.19 | 0.35 | 0.37 | 1.13 | 0 | 0 | 4.01 | 1.02 | 0 | 1.11 |
| 5.05 | 1.43 | 0.17 | 0.87 | 1.85 | 0 | 0 | 2.36 | 0.05 | 0 | 0.67 |
| 5.15 | 1.61 | 0.31 | 0.87 | 2.75 | 0 | 0 | 1.27 | 0.45 | 0.04 | 0.18 |
| 5.25 | 1.54 | 0.35 | 0.78 | 2.53 | 0 | 0 | 0.52 | 1.77 | 0.21 | 0.02 |
| 5.35 | 1.79 | 0.91 | 1.41 | 1.56 | 0 | 0 | 0.78 | 0.84 | 0.37 | 0.01 |
| 5.45 | 1.86 | 1.19 | 1.08 | 1.08 | 0 | 0 | 1.57 | 0.06 | 0.29 | 0.07 |
| 5.55 | 1.30 | 0.65 | 0.72 | 0.77 | 0 | 0.04 | 1.33 | 0 | 0.56 | 0.32 |
| 5.65 | 0.89 | 0.40 | 0.73 | 0.48 | 0 | 0.66 | 0.48 | 0 | 0.94 | 0.83 |
| 5.75 | 0.72 | 0.58 | 0.91 | 0.40 | 0 | 2.37 | 0.06 | 0 | 2.27 | 0.91 |
| 5.85 | 0.71 | 0.94 | 1.03 | 0.50 | 0 | 3.33 | 0.16 | 0 | 3.45 | 0.42 |
| 5.95 | 0.69 | 1.07 | 1.11 | 0.69 | 0.08 | 4.51 | 0.70 | 0.01 | 2.84 | 0.18 |

At 700 K:

| r (Å) | O–O | O–Ga | O–Ir | O–Pb | Ga–Ga | Ga–Ir | Ga–Pb | Ir–Ir | Ir–Pb | Pb–Pb |
| --- | --- | --- | --- | --- | --- | --- | --- | --- | --- | --- |
| 1.65 | 0 | 0.03 | 0 | 0 | 0 | 0 | 0 | 0 | 0 | 0 |
| 1.75 | 0 | 1.21 | 0.05 | 0 | 0 | 0 | 0 | 0 | 0 | 0 |
| 1.85 | 0 | 6.77 | 1.62 | 0 | 0 | 0 | 0 | 0 | 0 | 0 |
| 1.95 | 0 | 7.95 | 8.14 | 0 | 0 | 0 | 0 | 0 | 0 | 0 |
| 2.05 | 0 | 4.02 | 9.64 | 0.13 | 0 | 0 | 0 | 0 | 0 | 0 |
| 2.15 | 0 | 1.26 | 3.80 | 0.98 | 0 | 0 | 0 | 0 | 0 | 0 |
| 2.25 | 0.01 | 0.38 | 0.75 | 2.46 | 0 | 0 | 0 | 0 | 0 | 0 |
| 2.35 | 0.13 | 0.10 | 0.09 | 3.40 | 0 | 0 | 0 | 0 | 0 | 0 |
| 2.45 | 0.44 | 0.04 | 0.01 | 3.28 | 0 | 0 | 0 | 0 | 0 | 0 |
| 2.55 | 1.15 | 0.01 | 0 | 2.55 | 0 | 0 | 0 | 0 | 0 | 0 |
| 2.65 | 2.58 | 0.02 | 0 | 1.55 | 0 | 0 | 0 | 0 | 0 | 0 |
| 2.75 | 3.82 | 0.04 | 0 | 0.80 | 0.02 | 0 | 0 | 0 | 0 | 0 |
| 2.85 | 3.41 | 0.11 | 0 | 0.44 | 0.03 | 0 | 0.02 | 0 | 0 | 0.01 |
| 2.95 | 2.28 | 0.19 | 0 | 0.37 | 0.79 | 0 | 0.35 | 0 | 0 | 0.08 |
| 3.05 | 1.47 | 0.26 | 0 | 0.40 | 2.96 | 0 | 1.45 | 0.02 | 0.01 | 0.76 |
| 3.15 | 1.04 | 0.31 | 0.03 | 0.61 | 4.00 | 0.02 | 2.54 | 0.66 | 0.04 | 2.82 |
| 3.25 | 0.95 | 0.31 | 0.16 | 0.75 | 2.24 | 0.46 | 2.05 | 3.41 | 0.38 | 5.24 |
| 3.35 | 0.88 | 0.32 | 0.43 | 0.76 | 1.77 | 2.91 | 1.77 | 3.46 | 2.01 | 5.16 |
| 3.45 | 0.71 | 0.44 | 0.59 | 0.70 | 3.30 | 7.79 | 2.34 | 2.73 | 4.69 | 3.05 |
| 3.55 | 0.43 | 0.82 | 0.86 | 0.55 | 2.47 | 9.47 | 2.67 | 5.16 | 6.55 | 0.99 |
| 3.65 | 0.28 | 1.39 | 1.34 | 0.51 | 0.66 | 6.55 | 1.89 | 2.73 | 5.45 | 0.56 |
| 3.75 | 0.28 | 1.82 | 1.94 | 0.51 | 0.07 | 2.74 | 1.31 | 0.32 | 3.97 | 0.49 |
| 3.85 | 0.50 | 1.97 | 1.98 | 0.79 | 0 | 1.04 | 0.48 | 0.01 | 2.32 | 0.34 |
| 3.95 | 0.84 | 1.86 | 1.36 | 1.11 | 0 | 0.28 | 0.13 | 0 | 1.02 | 0.18 |
| 4.05 | 1.05 | 1.64 | 0.79 | 1.41 | 0 | 0.06 | 0.03 | 0 | 0.40 | 0.17 |
| 4.15 | 1.13 | 1.89 | 0.70 | 1.43 | 0 | 0 | 0.01 | 0 | 0.08 | 0.31 |
| 4.25 | 1.07 | 2.16 | 0.94 | 1.26 | 0 | 0 | 0.03 | 0 | 0.01 | 0.46 |
| 4.35 | 0.89 | 1.94 | 1.41 | 1.01 | 0 | 0 | 0.10 | 0 | 0 | 0.69 |
| 4.45 | 0.67 | 1.35 | 1.71 | 0.84 | 0 | 0 | 0.36 | 0 | 0 | 0.89 |
| 4.55 | 0.52 | 0.79 | 1.37 | 0.77 | 0 | 0 | 0.97 | 0.02 | 0 | 0.97 |
| 4.65 | 0.49 | 0.58 | 1.10 | 0.84 | 0 | 0 | 2.04 | 0.40 | 0 | 0.85 |
| 4.75 | 0.56 | 0.55 | 0.89 | 0.83 | 0 | 0 | 2.95 | 1.76 | 0 | 0.83 |
| 4.85 | 0.78 | 0.54 | 0.64 | 0.93 | 0 | 0 | 3.62 | 2.94 | 0 | 0.83 |
| 4.95 | 1.05 | 0.43 | 0.57 | 1.27 | 0 | 0 | 3.42 | 1.87 | 0 | 0.69 |
| 5.05 | 1.28 | 0.28 | 0.79 | 1.75 | 0 | 0 | 2.70 | 0.52 | 0.01 | 0.60 |
| 5.15 | 1.50 | 0.29 | 0.86 | 2.24 | 0 | 0 | 1.84 | 0.38 | 0.05 | 0.39 |
| 5.25 | 1.67 | 0.43 | 0.84 | 2.22 | 0 | 0 | 1.17 | 1.10 | 0.16 | 0.24 |
| 5.35 | 1.75 | 0.71 | 1.13 | 1.74 | 0 | 0 | 0.96 | 1.09 | 0.28 | 0.17 |
| 5.45 | 1.66 | 0.95 | 1.11 | 1.25 | 0 | 0.02 | 1.23 | 0.46 | 0.38 | 0.20 |
| 5.55 | 1.41 | 0.80 | 0.79 | 0.85 | 0 | 0.23 | 1.10 | 0.06 | 0.67 | 0.32 |
| 5.65 | 1.01 | 0.60 | 0.75 | 0.66 | 0 | 0.85 | 0.76 | 0 | 1.27 | 0.62 |
| 5.75 | 0.77 | 0.62 | 0.88 | 0.54 | 0 | 1.95 | 0.35 | 0 | 2.09 | 0.67 |
| 5.85 | 0.69 | 0.85 | 1.04 | 0.56 | 0.02 | 3.03 | 0.34 | 0 | 2.80 | 0.53 |
| 5.95 | 0.68 | 0.99 | 1.05 | 0.66 | 0.21 | 4.02 | 0.62 | 0.04 | 2.83 | 0.44 |

At 1100 K:

| r (Å) | O–O | O–Ga | O–Ir | O–Pb | Ga–Ga | Ga–Ir | Ga–Pb | Ir–Ir | Ir–Pb | Pb–Pb |
| --- | --- | --- | --- | --- | --- | --- | --- | --- | --- | --- |
| 1.65 | 0 | 0.07 | 0 | 0 | 0 | 0 | 0 | 0 | 0 | 0 |
| 1.75 | 0 | 1.98 | 0.12 | 0 | 0 | 0 | 0 | 0 | 0 | 0 |
| 1.85 | 0 | 6.15 | 2.11 | 0 | 0 | 0 | 0 | 0 | 0 | 0 |
| 1.95 | 0 | 6.91 | 7.59 | 0.03 | 0 | 0 | 0 | 0 | 0 | 0 |
| 2.05 | 0 | 3.96 | 8.57 | 0.33 | 0 | 0 | 0 | 0 | 0 | 0 |
| 2.15 | 0 | 1.62 | 4.24 | 1.29 | 0 | 0 | 0 | 0 | 0 | 0 |
| 2.25 | 0.03 | 0.70 | 1.27 | 2.37 | 0 | 0 | 0 | 0 | 0 | 0 |
| 2.35 | 0.18 | 0.24 | 0.27 | 3.04 | 0 | 0 | 0 | 0 | 0 | 0 |
| 2.45 | 0.60 | 0.12 | 0.06 | 2.86 | 0 | 0 | 0 | 0 | 0 | 0 |
| 2.55 | 1.32 | 0.09 | 0.01 | 2.18 | 0 | 0 | 0 | 0 | 0 | 0 |
| 2.65 | 2.36 | 0.07 | 0 | 1.58 | 0 | 0 | 0 | 0 | 0 | 0 |
| 2.75 | 3.30 | 0.07 | 0 | 1.11 | 0.02 | 0 | 0.02 | 0 | 0 | 0 |
| 2.85 | 3.14 | 0.12 | 0 | 0.73 | 0.26 | 0 | 0.04 | 0 | 0 | 0.03 |
| 2.95 | 2.46 | 0.16 | 0 | 0.59 | 0.97 | 0 | 0.49 | 0.01 | 0 | 0.35 |
| 3.05 | 1.69 | 0.20 | 0.01 | 0.54 | 2.43 | 0 | 1.33 | 0.13 | 0.03 | 1.10 |
| 3.15 | 1.20 | 0.29 | 0.05 | 0.56 | 3.05 | 0.15 | 2.19 | 0.96 | 0.21 | 2.89 |
| 3.25 | 1.00 | 0.31 | 0.17 | 0.61 | 2.87 | 0.98 | 2.26 | 2.71 | 0.97 | 4.20 |
| 3.35 | 0.84 | 0.37 | 0.38 | 0.65 | 2.75 | 3.32 | 2.12 | 3.39 | 2.35 | 4.23 |
| 3.45 | 0.67 | 0.54 | 0.61 | 0.61 | 2.64 | 6.41 | 1.98 | 2.87 | 4.44 | 2.99 |
| 3.55 | 0.48 | 0.82 | 0.91 | 0.57 | 2.07 | 8.16 | 2.15 | 4.06 | 5.28 | 1.80 |
| 3.65 | 0.37 | 1.30 | 1.30 | 0.59 | 1.02 | 6.11 | 1.71 | 3.20 | 4.72 | 0.93 |
| 3.75 | 0.36 | 1.74 | 1.70 | 0.66 | 0.35 | 3.70 | 1.28 | 1.11 | 3.78 | 0.55 |
| 3.85 | 0.54 | 1.84 | 1.84 | 0.84 | 0.03 | 1.71 | 0.80 | 0.12 | 2.55 | 0.38 |
| 3.95 | 0.77 | 1.81 | 1.39 | 1.10 | 0 | 0.61 | 0.44 | 0.01 | 1.55 | 0.26 |
| 4.05 | 0.97 | 1.75 | 1.02 | 1.24 | 0 | 0.20 | 0.16 | 0 | 0.74 | 0.32 |
| 4.15 | 1.05 | 1.75 | 0.84 | 1.29 | 0 | 0.08 | 0.12 | 0 | 0.32 | 0.35 |
| 4.25 | 0.98 | 1.95 | 0.92 | 1.18 | 0 | 0.02 | 0.16 | 0 | 0.11 | 0.49 |
| 4.35 | 0.87 | 1.84 | 1.26 | 1.05 | 0 | 0.01 | 0.34 | 0 | 0.03 | 0.56 |
| 4.45 | 0.75 | 1.46 | 1.48 | 0.95 | 0 | 0 | 0.65 | 0.01 | 0.01 | 0.84 |
| 4.55 | 0.61 | 1.04 | 1.43 | 0.84 | 0 | 0 | 1.12 | 0.08 | 0 | 0.77 |
| 4.65 | 0.57 | 0.73 | 1.18 | 0.86 | 0 | 0 | 1.81 | 0.50 | 0 | 0.83 |
| 4.75 | 0.62 | 0.58 | 0.95 | 0.94 | 0 | 0 | 2.45 | 1.52 | 0 | 0.78 |
| 4.85 | 0.78 | 0.51 | 0.74 | 1.05 | 0 | 0 | 2.86 | 2.20 | 0 | 0.71 |
| 4.95 | 0.98 | 0.44 | 0.70 | 1.30 | 0 | 0 | 2.99 | 2.03 | 0 | 0.67 |
| 5.05 | 1.22 | 0.37 | 0.80 | 1.67 | 0 | 0 | 2.66 | 1.05 | 0.02 | 0.56 |
| 5.15 | 1.41 | 0.37 | 0.86 | 1.94 | 0 | 0 | 2.10 | 0.67 | 0.06 | 0.45 |
| 5.25 | 1.60 | 0.45 | 0.83 | 1.92 | 0 | 0 | 1.60 | 0.86 | 0.12 | 0.38 |
| 5.35 | 1.70 | 0.64 | 0.94 | 1.68 | 0 | 0.01 | 1.25 | 0.88 | 0.28 | 0.35 |
| 5.45 | 1.62 | 0.82 | 1.04 | 1.34 | 0 | 0.09 | 1.13 | 0.60 | 0.44 | 0.33 |
| 5.55 | 1.40 | 0.81 | 0.93 | 1.01 | 0 | 0.33 | 1.00 | 0.21 | 0.76 | 0.40 |
| 5.65 | 1.14 | 0.73 | 0.84 | 0.79 | 0 | 0.83 | 0.83 | 0.04 | 1.28 | 0.53 |
| 5.75 | 0.87 | 0.67 | 0.83 | 0.67 | 0.02 | 1.87 | 0.60 | 0.01 | 1.94 | 0.56 |
| 5.85 | 0.73 | 0.78 | 0.93 | 0.63 | 0.10 | 2.79 | 0.55 | 0.02 | 2.55 | 0.48 |
| 5.95 | 0.70 | 0.91 | 1.00 | 0.64 | 0.32 | 3.52 | 0.67 | 0.12 | 2.63 | 0.55 |

At 1475 K:

| r (Å) | O–O | O–Ga | O–Ir | O–Pb | Ga–Ga | Ga–Ir | Ga–Pb | Ir–Ir | Ir–Pb | Pb–Pb |
| --- | --- | --- | --- | --- | --- | --- | --- | --- | --- | --- |
| 1.65 | 0 | 0.21 | 0 | 0 | 0 | 0 | 0 | 0 | 0 | 0 |
| 1.75 | 0 | 2.44 | 0.19 | 0 | 0 | 0 | 0 | 0 | 0 | 0 |
| 1.85 | 0 | 5.94 | 2.46 | 0 | 0 | 0 | 0 | 0 | 0 | 0 |
| 1.95 | 0 | 6.12 | 6.98 | 0.05 | 0 | 0 | 0 | 0 | 0 | 0 |
| 2.05 | 0 | 3.80 | 8.02 | 0.41 | 0 | 0 | 0 | 0 | 0 | 0 |
| 2.15 | 0.01 | 1.70 | 4.47 | 1.32 | 0 | 0 | 0 | 0 | 0 | 0 |
| 2.25 | 0.04 | 0.91 | 1.62 | 2.31 | 0 | 0 | 0 | 0 | 0 | 0 |
| 2.35 | 0.22 | 0.43 | 0.46 | 2.81 | 0 | 0 | 0 | 0 | 0 | 0 |
| 2.45 | 0.68 | 0.24 | 0.12 | 2.70 | 0 | 0 | 0 | 0 | 0 | 0 |
| 2.55 | 1.44 | 0.15 | 0.04 | 2.14 | 0.02 | 0 | 0 | 0 | 0 | 0 |
| 2.65 | 2.29 | 0.12 | 0.01 | 1.61 | 0.02 | 0 | 0 | 0 | 0 | 0 |
| 2.75 | 2.88 | 0.12 | 0 | 1.15 | 0.03 | 0 | 0.03 | 0 | 0 | 0.01 |
| 2.85 | 2.99 | 0.14 | 0 | 0.82 | 0.20 | 0 | 0.22 | 0 | 0 | 0.10 |
| 2.95 | 2.49 | 0.15 | 0.01 | 0.68 | 0.90 | 0.01 | 0.57 | 0 | 0.01 | 0.43 |
| 3.05 | 1.81 | 0.20 | 0.03 | 0.60 | 2.01 | 0.09 | 1.40 | 0.22 | 0.07 | 1.37 |
| 3.15 | 1.33 | 0.27 | 0.08 | 0.55 | 3.35 | 0.31 | 1.97 | 1.05 | 0.35 | 2.71 |
| 3.25 | 1.03 | 0.30 | 0.19 | 0.61 | 2.97 | 1.23 | 1.96 | 2.44 | 1.17 | 3.63 |
| 3.35 | 0.87 | 0.36 | 0.38 | 0.63 | 2.73 | 3.30 | 2.19 | 3.06 | 2.46 | 3.74 |
| 3.45 | 0.67 | 0.55 | 0.61 | 0.61 | 2.44 | 5.91 | 1.90 | 2.86 | 3.93 | 2.77 |
| 3.55 | 0.50 | 0.86 | 0.93 | 0.61 | 2.04 | 7.10 | 1.97 | 3.77 | 4.86 | 2.15 |
| 3.65 | 0.42 | 1.23 | 1.25 | 0.62 | 1.21 | 5.69 | 1.65 | 3.28 | 4.55 | 1.18 |
| 3.75 | 0.41 | 1.58 | 1.59 | 0.70 | 0.43 | 3.96 | 1.43 | 1.47 | 3.57 | 0.78 |
| 3.85 | 0.55 | 1.78 | 1.63 | 0.86 | 0.15 | 2.12 | 0.81 | 0.42 | 2.73 | 0.44 |
| 3.95 | 0.73 | 1.81 | 1.41 | 1.05 | 0.02 | 1.09 | 0.59 | 0.07 | 1.68 | 0.49 |
| 4.05 | 0.93 | 1.78 | 1.10 | 1.19 | 0 | 0.46 | 0.34 | 0.01 | 1.01 | 0.34 |
| 4.15 | 0.97 | 1.77 | 0.91 | 1.22 | 0 | 0.20 | 0.17 | 0 | 0.48 | 0.35 |
| 4.25 | 0.97 | 1.81 | 0.95 | 1.14 | 0 | 0.06 | 0.26 | 0 | 0.24 | 0.54 |
| 4.35 | 0.87 | 1.77 | 1.16 | 1.05 | 0 | 0.03 | 0.41 | 0 | 0.09 | 0.54 |
| 4.45 | 0.76 | 1.44 | 1.38 | 0.92 | 0 | 0 | 0.69 | 0.03 | 0.02 | 0.70 |
| 4.55 | 0.67 | 1.12 | 1.44 | 0.92 | 0 | 0 | 1.14 | 0.13 | 0.01 | 0.78 |
| 4.65 | 0.63 | 0.81 | 1.19 | 0.92 | 0 | 0 | 1.72 | 0.49 | 0 | 0.72 |
| 4.75 | 0.67 | 0.64 | 0.99 | 0.96 | 0 | 0 | 2.21 | 1.23 | 0 | 0.76 |
| 4.85 | 0.76 | 0.56 | 0.81 | 1.09 | 0 | 0 | 2.51 | 2.04 | 0 | 0.70 |
| 4.95 | 0.96 | 0.49 | 0.80 | 1.34 | 0 | 0 | 2.69 | 1.92 | 0.01 | 0.70 |
| 5.05 | 1.17 | 0.45 | 0.83 | 1.62 | 0 | 0 | 2.48 | 1.35 | 0.03 | 0.58 |
| 5.15 | 1.35 | 0.39 | 0.83 | 1.76 | 0 | 0 | 2.37 | 0.79 | 0.09 | 0.45 |
| 5.25 | 1.54 | 0.47 | 0.85 | 1.78 | 0 | 0 | 1.68 | 0.78 | 0.15 | 0.46 |
| 5.35 | 1.61 | 0.60 | 0.90 | 1.61 | 0 | 0.03 | 1.42 | 0.81 | 0.26 | 0.37 |
| 5.45 | 1.57 | 0.73 | 0.95 | 1.38 | 0 | 0.11 | 1.26 | 0.62 | 0.46 | 0.36 |
| 5.55 | 1.42 | 0.77 | 0.96 | 1.13 | 0 | 0.37 | 1.03 | 0.35 | 0.74 | 0.41 |
| 5.65 | 1.19 | 0.76 | 0.86 | 0.88 | 0.02 | 0.91 | 0.85 | 0.12 | 1.31 | 0.52 |
| 5.75 | 0.98 | 0.73 | 0.85 | 0.75 | 0.06 | 1.73 | 0.71 | 0.03 | 1.88 | 0.50 |
| 5.85 | 0.80 | 0.79 | 0.92 | 0.69 | 0.15 | 2.61 | 0.69 | 0.04 | 2.18 | 0.53 |
| 5.95 | 0.74 | 0.87 | 0.97 | 0.64 | 0.35 | 3.28 | 0.69 | 0.15 | 2.46 | 0.62 |

At 1875 K:

| r (Å) | O–O | O–Ga | O–Ir | O–Pb | Ga–Ga | Ga–Ir | Ga–Pb | Ir–Ir | Ir–Pb | Pb–Pb |
| --- | --- | --- | --- | --- | --- | --- | --- | --- | --- | --- |
| 1.65 | 0 | 0.37 | 0.01 | 0 | 0 | 0 | 0 | 0 | 0 | 0 |
| 1.75 | 0 | 2.75 | 0.42 | 0 | 0 | 0 | 0 | 0 | 0 | 0 |
| 1.85 | 0 | 5.90 | 2.88 | 0.01 | 0 | 0 | 0 | 0 | 0 | 0 |
| 1.95 | 0 | 5.40 | 6.42 | 0.10 | 0 | 0 | 0 | 0 | 0 | 0 |
| 2.05 | 0 | 3.32 | 7.28 | 0.58 | 0 | 0 | 0 | 0 | 0 | 0 |
| 2.15 | 0.03 | 1.96 | 4.33 | 1.37 | 0 | 0 | 0 | 0 | 0 | 0 |
| 2.25 | 0.10 | 1.06 | 2.04 | 2.20 | 0 | 0 | 0 | 0 | 0 | 0 |
| 2.35 | 0.32 | 0.57 | 0.79 | 2.57 | 0 | 0 | 0 | 0 | 0 | 0 |
| 2.45 | 0.79 | 0.38 | 0.24 | 2.47 | 0 | 0 | 0 | 0 | 0 | 0 |
| 2.55 | 1.42 | 0.20 | 0.10 | 1.98 | 0 | 0 | 0 | 0 | 0 | 0 |
| 2.65 | 2.19 | 0.20 | 0.04 | 1.57 | 0.02 | 0 | 0.01 | 0 | 0 | 0.01 |
| 2.75 | 2.64 | 0.15 | 0.02 | 1.26 | 0.08 | 0 | 0.05 | 0 | 0 | 0.05 |
| 2.85 | 2.68 | 0.14 | 0.02 | 1.01 | 0.33 | 0.01 | 0.21 | 0 | 0.01 | 0.26 |
| 2.95 | 2.40 | 0.18 | 0.01 | 0.79 | 0.90 | 0.07 | 0.62 | 0.06 | 0.08 | 0.59 |
| 3.05 | 1.91 | 0.21 | 0.05 | 0.72 | 1.69 | 0.23 | 1.12 | 0.31 | 0.15 | 1.59 |
| 3.15 | 1.47 | 0.25 | 0.12 | 0.62 | 2.68 | 0.58 | 1.80 | 1.17 | 0.57 | 2.23 |
| 3.25 | 1.16 | 0.32 | 0.20 | 0.62 | 3.05 | 1.53 | 1.97 | 2.28 | 1.30 | 3.18 |
| 3.35 | 0.93 | 0.43 | 0.36 | 0.56 | 3.08 | 3.22 | 2.13 | 2.81 | 2.59 | 3.14 |
| 3.45 | 0.71 | 0.60 | 0.62 | 0.61 | 2.69 | 4.98 | 1.92 | 3.06 | 3.58 | 2.82 |
| 3.55 | 0.53 | 0.89 | 0.91 | 0.60 | 2.12 | 5.69 | 2.03 | 3.20 | 4.14 | 2.22 |
| 3.65 | 0.46 | 1.16 | 1.23 | 0.66 | 1.24 | 5.50 | 1.66 | 3.07 | 4.15 | 1.56 |
| 3.75 | 0.45 | 1.48 | 1.45 | 0.76 | 0.49 | 4.21 | 1.27 | 1.76 | 3.37 | 0.97 |
| 3.85 | 0.56 | 1.68 | 1.51 | 0.87 | 0.22 | 2.50 | 0.93 | 0.81 | 2.68 | 0.64 |
| 3.95 | 0.75 | 1.69 | 1.39 | 0.95 | 0.07 | 1.47 | 0.73 | 0.24 | 1.85 | 0.49 |
| 4.05 | 0.86 | 1.74 | 1.16 | 1.09 | 0 | 0.88 | 0.46 | 0.05 | 1.28 | 0.45 |
| 4.15 | 0.91 | 1.77 | 1.00 | 1.12 | 0 | 0.40 | 0.42 | 0.01 | 0.79 | 0.46 |
| 4.25 | 0.89 | 1.78 | 1.00 | 1.11 | 0 | 0.21 | 0.47 | 0 | 0.46 | 0.56 |
| 4.35 | 0.85 | 1.58 | 1.10 | 1.04 | 0 | 0.11 | 0.64 | 0.01 | 0.23 | 0.52 |
| 4.45 | 0.80 | 1.42 | 1.27 | 0.97 | 0 | 0.07 | 0.84 | 0.07 | 0.11 | 0.61 |
| 4.55 | 0.72 | 1.22 | 1.32 | 0.97 | 0 | 0.02 | 1.21 | 0.25 | 0.04 | 0.67 |
| 4.65 | 0.70 | 0.90 | 1.21 | 0.98 | 0 | 0.01 | 1.51 | 0.56 | 0.03 | 0.80 |
| 4.75 | 0.70 | 0.72 | 1.08 | 1.05 | 0 | 0.01 | 1.89 | 1.20 | 0.01 | 0.62 |
| 4.85 | 0.82 | 0.63 | 0.94 | 1.14 | 0 | 0 | 2.28 | 1.67 | 0.01 | 0.68 |
| 4.95 | 0.94 | 0.55 | 0.85 | 1.31 | 0 | 0 | 2.26 | 1.63 | 0.01 | 0.57 |
| 5.05 | 1.12 | 0.53 | 0.86 | 1.49 | 0 | 0 | 2.21 | 1.34 | 0.02 | 0.56 |
| 5.15 | 1.29 | 0.47 | 0.87 | 1.64 | 0 | 0 | 2.06 | 1.00 | 0.08 | 0.51 |
| 5.25 | 1.46 | 0.53 | 0.85 | 1.67 | 0 | 0.02 | 1.90 | 0.79 | 0.17 | 0.48 |
| 5.35 | 1.52 | 0.60 | 0.85 | 1.58 | 0 | 0.07 | 1.54 | 0.73 | 0.28 | 0.47 |
| 5.45 | 1.52 | 0.69 | 0.89 | 1.36 | 0.01 | 0.20 | 1.34 | 0.62 | 0.50 | 0.46 |
| 5.55 | 1.41 | 0.72 | 0.89 | 1.18 | 0.02 | 0.49 | 1.07 | 0.47 | 0.81 | 0.45 |
| 5.65 | 1.23 | 0.75 | 0.89 | 0.98 | 0.03 | 0.90 | 1.03 | 0.26 | 1.25 | 0.53 |
| 5.75 | 1.04 | 0.76 | 0.87 | 0.85 | 0.09 | 1.63 | 0.82 | 0.14 | 1.70 | 0.44 |
| 5.85 | 0.88 | 0.80 | 0.90 | 0.78 | 0.21 | 2.38 | 0.79 | 0.12 | 2.08 | 0.59 |
| 5.95 | 0.78 | 0.87 | 0.93 | 0.71 | 0.39 | 2.96 | 0.82 | 0.20 | 2.26 | 0.61 |

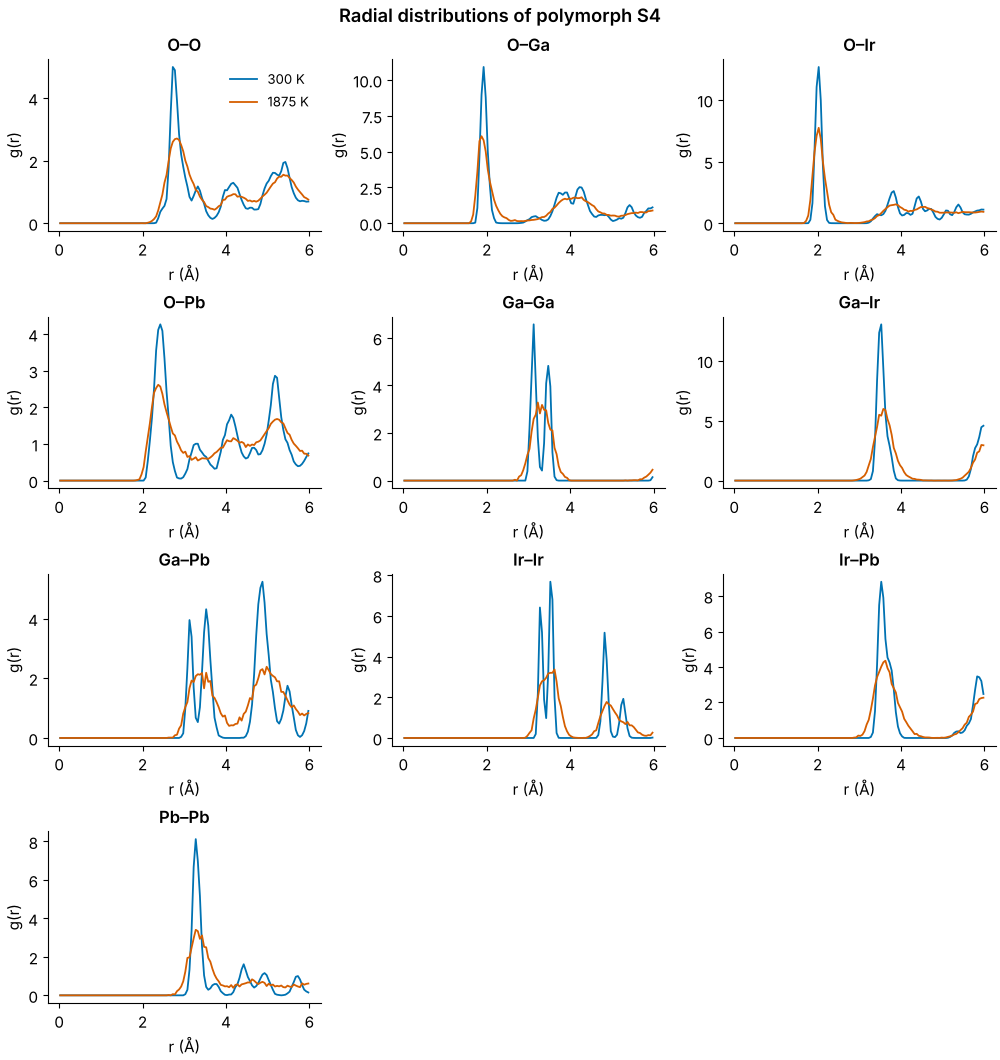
The radial distribution of each pair of elements in polymorph S4, at 300 and 1875 K.

The number of neighbours is the integral of 4πr²ρ g(r) out to the minimum after the first peak, on the finer steps. A peak under 0.8 doesn't count, and a pair is left out unless g(r), smoothed, then falls to under 1 and under 0.6 of the peak within the range gathered.

| T (K) | Pair | Peak (Å) | Height | Minimum (Å) | Of the second round the first | Of the first round the second |
| --- | --- | --- | --- | --- | --- | --- |
| 300 | O–O | 2.73 | 5.0 | 3.70 | 10.13 | 10.13 |
| 700 | O–O | 2.78 | 3.9 | 3.70 | 10.10 | 10.10 |
| 1100 | O–O | 2.78 | 3.4 | 3.70 | 10.05 | 10.05 |
| 1475 | O–O | 2.83 | 3.0 | 3.70 | 10.00 | 10.00 |
| 1875 | O–O | 2.83 | 2.7 | 3.70 | 9.90 | 9.90 |
| 300 | O–Ga | 1.93 | 10.9 | 2.50 | 0.83 | 5.00 |
| 700 | O–Ga | 1.93 | 8.8 | 2.60 | 0.83 | 5.01 |
| 1100 | O–Ga | 1.93 | 7.6 | 2.70 | 0.84 | 5.04 |
| 1475 | O–Ga | 1.93 | 6.7 | 2.75 | 0.85 | 5.09 |
| 1875 | O–Ga | 1.88 | 6.1 | 2.85 | 0.85 | 5.13 |
| 300 | O–Ir | 2.02 | 12.7 | 2.55 | 1.50 | 6.00 |
| 700 | O–Ir | 2.02 | 10.8 | 2.75 | 1.50 | 6.00 |
| 1100 | O–Ir | 2.02 | 9.4 | 2.80 | 1.50 | 6.00 |
| 1475 | O–Ir | 2.02 | 8.6 | 2.80 | 1.50 | 6.00 |
| 1875 | O–Ir | 2.02 | 7.7 | 2.90 | 1.50 | 6.00 |
| 300 | O–Pb | 2.43 | 4.3 | 2.95 | 1.42 | 5.69 |
| 700 | O–Pb | 2.38 | 3.5 | 3.00 | 1.46 | 5.83 |
| 1100 | O–Pb | 2.38 | 3.1 | 3.10 | 1.54 | 6.16 |
| 1475 | O–Pb | 2.43 | 2.9 | 3.20 | 1.61 | 6.43 |
| 1875 | O–Pb | 2.38 | 2.6 | 3.35 | 1.74 | 6.98 |
| 1100 | Ga–Ga | 3.23 | 3.3 | 4.00 | 2.00 | 2.00 |
| 1475 | Ga–Ga | 3.18 | 3.5 | 4.15 | 2.00 | 2.00 |
| 1875 | Ga–Ga | 3.23 | 3.3 | 4.15 | 2.00 | 2.00 |
| 300 | Ga–Ir | 3.53 | 13.0 | 4.15 | 6.00 | 4.00 |
| 700 | Ga–Ir | 3.53 | 10.0 | 4.30 | 6.00 | 4.00 |
| 1100 | Ga–Ir | 3.53 | 8.3 | 4.60 | 6.00 | 4.00 |
| 1475 | Ga–Ir | 3.58 | 7.2 | 4.70 | 6.00 | 4.00 |
| 1875 | Ga–Ir | 3.58 | 6.0 | 4.90 | 6.00 | 4.00 |
| 300 | Ga–Pb | 3.12 | 4.0 | 3.35 | 1.05 | 0.70 |
| 1100 | Ga–Pb | 3.18 | 2.5 | 4.20 | 3.01 | 2.01 |
| 1475 | Ga–Pb | 3.33 | 2.4 | 4.20 | 3.01 | 2.01 |
| 1875 | Ga–Pb | 3.43 | 2.2 | 4.15 | 2.98 | 1.98 |
| 300 | Ir–Ir | 3.53 | 7.7 | 3.90 | 3.33 | 3.33 |
| 700 | Ir–Ir | 3.53 | 5.2 | 4.00 | 3.33 | 3.33 |
| 1100 | Ir–Ir | 3.58 | 4.5 | 4.15 | 3.33 | 3.33 |
| 1475 | Ir–Ir | 3.53 | 4.0 | 4.25 | 3.33 | 3.33 |
| 1875 | Ir–Ir | 3.62 | 3.4 | 4.30 | 3.33 | 3.33 |
| 300 | Ir–Pb | 3.53 | 8.8 | 4.25 | 5.33 | 5.33 |
| 700 | Ir–Pb | 3.58 | 6.7 | 4.50 | 5.33 | 5.33 |
| 1100 | Ir–Pb | 3.58 | 5.4 | 4.70 | 5.33 | 5.33 |
| 1475 | Ir–Pb | 3.58 | 5.0 | 4.80 | 5.33 | 5.33 |
| 1875 | Ir–Pb | 3.62 | 4.4 | 4.85 | 5.33 | 5.33 |
| 300 | Pb–Pb | 3.28 | 8.1 | 4.05 | 3.33 | 3.33 |
| 700 | Pb–Pb | 3.33 | 5.9 | 4.00 | 3.33 | 3.33 |
| 1100 | Pb–Pb | 3.28 | 4.5 | 4.00 | 3.32 | 3.32 |
| 1475 | Pb–Pb | 3.28 | 3.9 | 4.10 | 3.41 | 3.41 |
| 1875 | Pb–Pb | 3.28 | 3.4 | 5.45 | 5.93 | 5.93 |

### Vibrational spectra

Each element's spectrum is the power of the Fourier transform of its velocities, in overlapping windows of 4 ps, with the frequencies corrected for the time step. For comparison the 960 harmonic modes of the same box were found at 0 K by finite displacements, up to 22.7 THz, and none is imaginary beyond 0.3i THz. The difference between the two is from expansion and anharmonic motion.

The spectrum of O in 1/THz, smoothed by a Gaussian of σ = 0.30 THz, up to 25.8 THz and without the empty rows:

| THz | Harmonic | 300 K | 700 K | 1100 K | 1475 K | 1875 K |
| --- | --- | --- | --- | --- | --- | --- |
| 0.25 | 0.001 | 0.000 | 0.000 | 0.000 | 0.000 | 0.000 |
| 0.75 | 0.001 | 0.001 | 0.001 | 0.002 | 0.001 | 0.002 |
| 1.25 | 0.002 | 0.002 | 0.004 | 0.003 | 0.004 | 0.005 |
| 1.75 | 0.004 | 0.005 | 0.006 | 0.006 | 0.008 | 0.009 |
| 2.25 | 0.006 | 0.007 | 0.007 | 0.010 | 0.011 | 0.013 |
| 2.75 | 0.009 | 0.011 | 0.010 | 0.012 | 0.014 | 0.015 |
| 3.25 | 0.011 | 0.012 | 0.013 | 0.015 | 0.016 | 0.017 |
| 3.75 | 0.012 | 0.014 | 0.016 | 0.018 | 0.018 | 0.020 |
| 4.25 | 0.018 | 0.022 | 0.020 | 0.021 | 0.021 | 0.022 |
| 4.75 | 0.025 | 0.022 | 0.021 | 0.021 | 0.022 | 0.023 |
| 5.25 | 0.018 | 0.018 | 0.019 | 0.020 | 0.023 | 0.026 |
| 5.75 | 0.021 | 0.023 | 0.024 | 0.025 | 0.028 | 0.029 |
| 6.25 | 0.026 | 0.026 | 0.027 | 0.027 | 0.031 | 0.033 |
| 6.75 | 0.024 | 0.023 | 0.027 | 0.028 | 0.033 | 0.037 |
| 7.25 | 0.024 | 0.023 | 0.029 | 0.033 | 0.036 | 0.043 |
| 7.75 | 0.026 | 0.028 | 0.035 | 0.039 | 0.043 | 0.051 |
| 8.25 | 0.036 | 0.038 | 0.044 | 0.050 | 0.054 | 0.061 |
| 8.75 | 0.041 | 0.048 | 0.056 | 0.061 | 0.065 | 0.068 |
| 9.25 | 0.053 | 0.061 | 0.067 | 0.069 | 0.069 | 0.073 |
| 9.75 | 0.076 | 0.071 | 0.067 | 0.069 | 0.068 | 0.075 |
| 10.25 | 0.066 | 0.064 | 0.061 | 0.068 | 0.069 | 0.077 |
| 10.75 | 0.052 | 0.056 | 0.064 | 0.070 | 0.074 | 0.080 |
| 11.25 | 0.045 | 0.063 | 0.072 | 0.075 | 0.079 | 0.083 |
| 11.75 | 0.073 | 0.081 | 0.083 | 0.081 | 0.083 | 0.083 |
| 12.25 | 0.088 | 0.086 | 0.087 | 0.085 | 0.088 | 0.082 |
| 12.75 | 0.088 | 0.085 | 0.087 | 0.086 | 0.084 | 0.080 |
| 13.25 | 0.083 | 0.083 | 0.085 | 0.084 | 0.079 | 0.077 |
| 13.75 | 0.083 | 0.085 | 0.083 | 0.081 | 0.079 | 0.071 |
| 14.25 | 0.083 | 0.084 | 0.080 | 0.078 | 0.073 | 0.065 |
| 14.75 | 0.079 | 0.081 | 0.079 | 0.071 | 0.064 | 0.060 |
| 15.25 | 0.083 | 0.079 | 0.070 | 0.063 | 0.059 | 0.056 |
| 15.75 | 0.090 | 0.070 | 0.059 | 0.058 | 0.054 | 0.052 |
| 16.25 | 0.055 | 0.057 | 0.056 | 0.053 | 0.051 | 0.050 |
| 16.75 | 0.047 | 0.057 | 0.052 | 0.048 | 0.049 | 0.052 |
| 17.25 | 0.068 | 0.052 | 0.045 | 0.048 | 0.052 | 0.054 |
| 17.75 | 0.046 | 0.043 | 0.043 | 0.053 | 0.057 | 0.054 |
| 18.25 | 0.035 | 0.044 | 0.052 | 0.063 | 0.061 | 0.049 |
| 18.75 | 0.048 | 0.057 | 0.068 | 0.066 | 0.056 | 0.040 |
| 19.25 | 0.069 | 0.072 | 0.072 | 0.057 | 0.042 | 0.032 |
| 19.75 | 0.087 | 0.075 | 0.061 | 0.038 | 0.029 | 0.026 |
| 20.25 | 0.070 | 0.060 | 0.039 | 0.024 | 0.022 | 0.022 |
| 20.75 | 0.058 | 0.033 | 0.019 | 0.019 | 0.020 | 0.019 |
| 21.25 | 0.016 | 0.010 | 0.016 | 0.018 | 0.018 | 0.016 |
| 21.75 | 0.002 | 0.012 | 0.019 | 0.017 | 0.015 | 0.013 |
| 22.25 | 0.019 | 0.023 | 0.015 | 0.013 | 0.012 | 0.011 |
| 22.75 | 0.028 | 0.014 | 0.009 | 0.009 | 0.009 | 0.010 |
| 23.25 | 0.004 | 0.004 | 0.005 | 0.007 | 0.007 | 0.008 |
| 23.75 | 0.000 | 0.002 | 0.004 | 0.005 | 0.006 | 0.006 |
| 24.25 | 0.000 | 0.002 | 0.003 | 0.004 | 0.005 | 0.005 |
| 24.75 | 0.000 | 0.001 | 0.002 | 0.004 | 0.004 | 0.005 |
| 25.25 | 0.000 | 0.001 | 0.002 | 0.003 | 0.003 | 0.004 |
| 25.75 | 0.000 | 0.001 | 0.002 | 0.002 | 0.003 | 0.003 |

The spectrum of Ga in 1/THz, smoothed by a Gaussian of σ = 0.30 THz, up to 25.8 THz and without the empty rows:

| THz | Harmonic | 300 K | 700 K | 1100 K | 1475 K | 1875 K |
| --- | --- | --- | --- | --- | --- | --- |
| 0.25 | 0.003 | 0.000 | 0.001 | 0.001 | 0.001 | 0.002 |
| 0.75 | 0.003 | 0.003 | 0.005 | 0.007 | 0.007 | 0.012 |
| 1.25 | 0.010 | 0.012 | 0.015 | 0.018 | 0.020 | 0.028 |
| 1.75 | 0.019 | 0.019 | 0.023 | 0.027 | 0.033 | 0.041 |
| 2.25 | 0.024 | 0.026 | 0.027 | 0.039 | 0.046 | 0.057 |
| 2.75 | 0.028 | 0.033 | 0.036 | 0.054 | 0.064 | 0.086 |
| 3.25 | 0.042 | 0.045 | 0.062 | 0.082 | 0.095 | 0.117 |
| 3.75 | 0.072 | 0.073 | 0.097 | 0.110 | 0.130 | 0.138 |
| 4.25 | 0.093 | 0.111 | 0.126 | 0.135 | 0.167 | 0.154 |
| 4.75 | 0.127 | 0.131 | 0.155 | 0.152 | 0.171 | 0.165 |
| 5.25 | 0.135 | 0.148 | 0.177 | 0.179 | 0.182 | 0.189 |
| 5.75 | 0.219 | 0.242 | 0.243 | 0.228 | 0.204 | 0.192 |
| 6.25 | 0.296 | 0.288 | 0.251 | 0.211 | 0.183 | 0.153 |
| 6.75 | 0.273 | 0.221 | 0.184 | 0.154 | 0.130 | 0.114 |
| 7.25 | 0.147 | 0.119 | 0.101 | 0.094 | 0.085 | 0.083 |
| 7.75 | 0.066 | 0.064 | 0.062 | 0.060 | 0.061 | 0.062 |
| 8.25 | 0.038 | 0.040 | 0.041 | 0.046 | 0.052 | 0.053 |
| 8.75 | 0.025 | 0.032 | 0.038 | 0.045 | 0.048 | 0.048 |
| 9.25 | 0.029 | 0.040 | 0.049 | 0.050 | 0.051 | 0.043 |
| 9.75 | 0.047 | 0.058 | 0.059 | 0.056 | 0.045 | 0.037 |
| 10.25 | 0.063 | 0.070 | 0.052 | 0.045 | 0.031 | 0.027 |
| 10.75 | 0.075 | 0.058 | 0.030 | 0.027 | 0.020 | 0.020 |
| 11.25 | 0.029 | 0.022 | 0.016 | 0.016 | 0.015 | 0.017 |
| 11.75 | 0.007 | 0.010 | 0.011 | 0.012 | 0.013 | 0.015 |
| 12.25 | 0.005 | 0.007 | 0.009 | 0.012 | 0.013 | 0.013 |
| 12.75 | 0.004 | 0.007 | 0.010 | 0.012 | 0.013 | 0.011 |
| 13.25 | 0.007 | 0.010 | 0.011 | 0.012 | 0.011 | 0.010 |
| 13.75 | 0.011 | 0.010 | 0.010 | 0.010 | 0.010 | 0.009 |
| 14.25 | 0.009 | 0.009 | 0.009 | 0.009 | 0.008 | 0.008 |
| 14.75 | 0.009 | 0.009 | 0.008 | 0.008 | 0.007 | 0.007 |
| 15.25 | 0.008 | 0.007 | 0.006 | 0.006 | 0.006 | 0.006 |
| 15.75 | 0.007 | 0.006 | 0.005 | 0.006 | 0.005 | 0.006 |
| 16.25 | 0.003 | 0.005 | 0.006 | 0.006 | 0.005 | 0.006 |
| 16.75 | 0.004 | 0.006 | 0.006 | 0.006 | 0.006 | 0.006 |
| 17.25 | 0.009 | 0.007 | 0.005 | 0.005 | 0.006 | 0.006 |
| 17.75 | 0.007 | 0.005 | 0.005 | 0.005 | 0.006 | 0.005 |
| 18.25 | 0.004 | 0.005 | 0.005 | 0.005 | 0.005 | 0.005 |
| 18.75 | 0.005 | 0.005 | 0.005 | 0.005 | 0.005 | 0.005 |
| 19.25 | 0.005 | 0.005 | 0.005 | 0.005 | 0.005 | 0.005 |
| 19.75 | 0.005 | 0.004 | 0.004 | 0.004 | 0.004 | 0.004 |
| 20.25 | 0.004 | 0.003 | 0.003 | 0.004 | 0.004 | 0.004 |
| 20.75 | 0.002 | 0.002 | 0.003 | 0.004 | 0.004 | 0.004 |
| 21.25 | 0.000 | 0.001 | 0.004 | 0.004 | 0.004 | 0.003 |
| 21.75 | 0.000 | 0.003 | 0.005 | 0.004 | 0.003 | 0.003 |
| 22.25 | 0.006 | 0.007 | 0.004 | 0.003 | 0.003 | 0.003 |
| 22.75 | 0.009 | 0.004 | 0.002 | 0.002 | 0.002 | 0.002 |
| 23.25 | 0.001 | 0.001 | 0.001 | 0.002 | 0.002 | 0.002 |
| 23.75 | 0.000 | 0.000 | 0.001 | 0.001 | 0.001 | 0.002 |
| 24.25 | 0.000 | 0.000 | 0.001 | 0.001 | 0.001 | 0.001 |
| 24.75 | 0.000 | 0.000 | 0.001 | 0.001 | 0.001 | 0.001 |
| 25.25 | 0.000 | 0.000 | 0.001 | 0.001 | 0.001 | 0.001 |
| 25.75 | 0.000 | 0.000 | 0.000 | 0.001 | 0.001 | 0.001 |

The spectrum of Ir in 1/THz, smoothed by a Gaussian of σ = 0.30 THz, up to 25.8 THz and without the empty rows:

| THz | Harmonic | 300 K | 700 K | 1100 K | 1475 K | 1875 K |
| --- | --- | --- | --- | --- | --- | --- |
| 0.25 | 0.008 | 0.001 | 0.001 | 0.003 | 0.002 | 0.003 |
| 0.75 | 0.008 | 0.009 | 0.012 | 0.013 | 0.010 | 0.015 |
| 1.25 | 0.022 | 0.026 | 0.036 | 0.029 | 0.031 | 0.039 |
| 1.75 | 0.041 | 0.045 | 0.054 | 0.054 | 0.066 | 0.075 |
| 2.25 | 0.064 | 0.076 | 0.078 | 0.101 | 0.105 | 0.123 |
| 2.75 | 0.108 | 0.122 | 0.118 | 0.131 | 0.135 | 0.146 |
| 3.25 | 0.123 | 0.128 | 0.134 | 0.138 | 0.149 | 0.164 |
| 3.75 | 0.139 | 0.132 | 0.150 | 0.165 | 0.181 | 0.204 |
| 4.25 | 0.168 | 0.184 | 0.212 | 0.227 | 0.242 | 0.244 |
| 4.75 | 0.278 | 0.267 | 0.263 | 0.250 | 0.235 | 0.221 |
| 5.25 | 0.228 | 0.208 | 0.187 | 0.185 | 0.180 | 0.162 |
| 5.75 | 0.151 | 0.165 | 0.157 | 0.147 | 0.146 | 0.124 |
| 6.25 | 0.146 | 0.145 | 0.128 | 0.117 | 0.107 | 0.090 |
| 6.75 | 0.121 | 0.108 | 0.086 | 0.083 | 0.073 | 0.066 |
| 7.25 | 0.069 | 0.065 | 0.063 | 0.061 | 0.051 | 0.044 |
| 7.75 | 0.051 | 0.043 | 0.039 | 0.031 | 0.029 | 0.027 |
| 8.25 | 0.018 | 0.017 | 0.017 | 0.018 | 0.019 | 0.020 |
| 8.75 | 0.006 | 0.010 | 0.014 | 0.015 | 0.017 | 0.019 |
| 9.25 | 0.009 | 0.012 | 0.015 | 0.016 | 0.016 | 0.018 |
| 9.75 | 0.014 | 0.014 | 0.016 | 0.015 | 0.016 | 0.017 |
| 10.25 | 0.013 | 0.014 | 0.014 | 0.014 | 0.015 | 0.017 |
| 10.75 | 0.011 | 0.011 | 0.013 | 0.014 | 0.015 | 0.016 |
| 11.25 | 0.006 | 0.010 | 0.014 | 0.015 | 0.014 | 0.014 |
| 11.75 | 0.011 | 0.015 | 0.016 | 0.013 | 0.014 | 0.013 |
| 12.25 | 0.015 | 0.015 | 0.015 | 0.013 | 0.013 | 0.012 |
| 12.75 | 0.014 | 0.013 | 0.014 | 0.013 | 0.012 | 0.011 |
| 13.25 | 0.011 | 0.013 | 0.013 | 0.013 | 0.011 | 0.010 |
| 13.75 | 0.013 | 0.014 | 0.014 | 0.013 | 0.012 | 0.010 |
| 14.25 | 0.014 | 0.014 | 0.014 | 0.012 | 0.010 | 0.009 |
| 14.75 | 0.014 | 0.014 | 0.013 | 0.011 | 0.009 | 0.008 |
| 15.25 | 0.014 | 0.013 | 0.011 | 0.009 | 0.007 | 0.007 |
| 15.75 | 0.015 | 0.011 | 0.008 | 0.007 | 0.006 | 0.006 |
| 16.25 | 0.009 | 0.008 | 0.007 | 0.006 | 0.006 | 0.006 |
| 16.75 | 0.006 | 0.006 | 0.006 | 0.005 | 0.005 | 0.006 |
| 17.25 | 0.005 | 0.006 | 0.006 | 0.006 | 0.005 | 0.006 |
| 17.75 | 0.005 | 0.006 | 0.005 | 0.006 | 0.006 | 0.005 |
| 18.25 | 0.006 | 0.005 | 0.005 | 0.007 | 0.006 | 0.004 |
| 18.75 | 0.004 | 0.005 | 0.007 | 0.007 | 0.005 | 0.003 |
| 19.25 | 0.005 | 0.007 | 0.008 | 0.005 | 0.004 | 0.003 |
| 19.75 | 0.009 | 0.009 | 0.006 | 0.003 | 0.002 | 0.002 |
| 20.25 | 0.008 | 0.006 | 0.003 | 0.002 | 0.002 | 0.002 |
| 20.75 | 0.006 | 0.003 | 0.001 | 0.001 | 0.001 | 0.001 |
| 21.25 | 0.001 | 0.001 | 0.001 | 0.001 | 0.001 | 0.001 |
| 21.75 | 0.000 | 0.000 | 0.001 | 0.001 | 0.001 | 0.001 |
| 22.25 | 0.000 | 0.000 | 0.001 | 0.001 | 0.001 | 0.001 |
| 22.75 | 0.000 | 0.000 | 0.000 | 0.001 | 0.001 | 0.001 |
| 23.25 | 0.000 | 0.000 | 0.000 | 0.000 | 0.001 | 0.001 |
| 23.75 | 0.000 | 0.000 | 0.000 | 0.000 | 0.000 | 0.001 |

The spectrum of Pb in 1/THz, smoothed by a Gaussian of σ = 0.30 THz, up to 25.8 THz and without the empty rows:

| THz | Harmonic | 300 K | 700 K | 1100 K | 1475 K | 1875 K |
| --- | --- | --- | --- | --- | --- | --- |
| 0.25 | 0.013 | 0.005 | 0.010 | 0.016 | 0.013 | 0.018 |
| 0.75 | 0.047 | 0.041 | 0.071 | 0.085 | 0.077 | 0.106 |
| 1.25 | 0.172 | 0.194 | 0.262 | 0.250 | 0.263 | 0.295 |
| 1.75 | 0.417 | 0.418 | 0.448 | 0.404 | 0.428 | 0.403 |
| 2.25 | 0.399 | 0.411 | 0.365 | 0.370 | 0.376 | 0.378 |
| 2.75 | 0.301 | 0.310 | 0.271 | 0.306 | 0.299 | 0.300 |
| 3.25 | 0.253 | 0.232 | 0.219 | 0.229 | 0.206 | 0.183 |
| 3.75 | 0.145 | 0.132 | 0.120 | 0.115 | 0.109 | 0.094 |
| 4.25 | 0.071 | 0.078 | 0.062 | 0.059 | 0.063 | 0.060 |
| 4.75 | 0.048 | 0.050 | 0.048 | 0.045 | 0.046 | 0.044 |
| 5.25 | 0.035 | 0.035 | 0.032 | 0.031 | 0.031 | 0.028 |
| 5.75 | 0.023 | 0.027 | 0.025 | 0.022 | 0.022 | 0.019 |
| 6.25 | 0.023 | 0.020 | 0.017 | 0.014 | 0.014 | 0.013 |
| 6.75 | 0.012 | 0.010 | 0.009 | 0.008 | 0.008 | 0.009 |
| 7.25 | 0.004 | 0.004 | 0.005 | 0.006 | 0.006 | 0.007 |
| 7.75 | 0.002 | 0.003 | 0.004 | 0.004 | 0.004 | 0.005 |
| 8.25 | 0.001 | 0.002 | 0.003 | 0.004 | 0.004 | 0.004 |
| 8.75 | 0.001 | 0.002 | 0.003 | 0.004 | 0.004 | 0.004 |
| 9.25 | 0.002 | 0.003 | 0.004 | 0.004 | 0.004 | 0.003 |
| 9.75 | 0.004 | 0.004 | 0.004 | 0.003 | 0.003 | 0.003 |
| 10.25 | 0.003 | 0.003 | 0.003 | 0.003 | 0.002 | 0.002 |
| 10.75 | 0.003 | 0.003 | 0.002 | 0.002 | 0.002 | 0.002 |
| 11.25 | 0.002 | 0.002 | 0.002 | 0.002 | 0.002 | 0.002 |
| 11.75 | 0.001 | 0.001 | 0.002 | 0.002 | 0.002 | 0.002 |
| 12.25 | 0.001 | 0.001 | 0.002 | 0.002 | 0.002 | 0.002 |
| 12.75 | 0.001 | 0.001 | 0.002 | 0.002 | 0.002 | 0.002 |
| 13.25 | 0.001 | 0.002 | 0.002 | 0.001 | 0.001 | 0.001 |
| 13.75 | 0.002 | 0.002 | 0.001 | 0.001 | 0.001 | 0.001 |
| 14.25 | 0.001 | 0.001 | 0.001 | 0.001 | 0.001 | 0.001 |
| 14.75 | 0.001 | 0.001 | 0.001 | 0.001 | 0.001 | 0.001 |
| 15.25 | 0.000 | 0.000 | 0.001 | 0.001 | 0.001 | 0.001 |
| 15.75 | 0.000 | 0.000 | 0.000 | 0.000 | 0.001 | 0.001 |

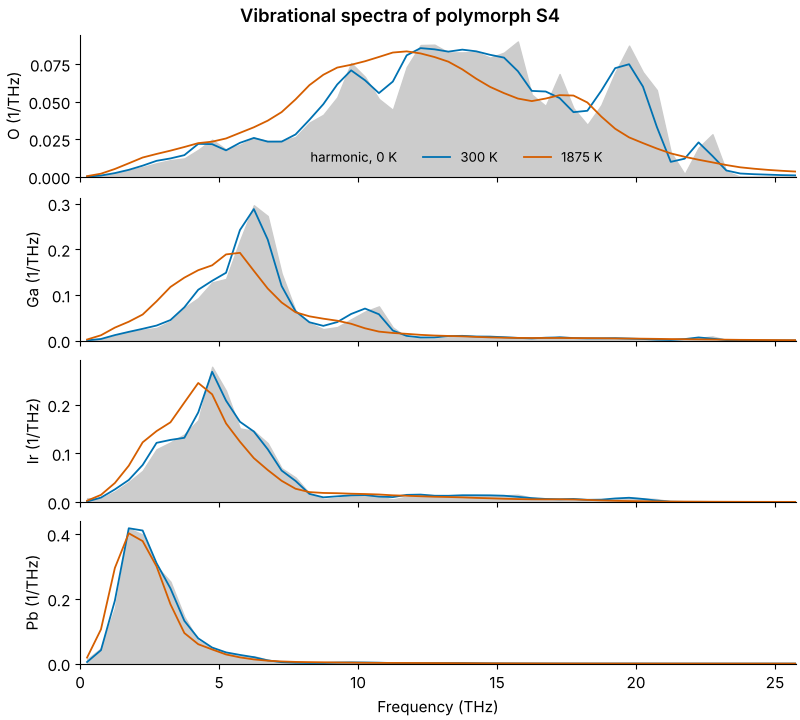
Each element's vibrational spectrum in polymorph S4, from its velocities at 300 and 1875 K, over the harmonic spectrum of the same box at 0 K (grey). Each curve has an area of 1.

Each element's mean frequency is the first moment of its spectrum before smoothing, from 0.2 THz to a quarter above the highest harmonic mode. Broad tails count in it, so it can rise while the peaks fall. The table has it in THz, with the error from the scatter between parts of the run, and its change from the harmonic one.

| Element | Harmonic | 300 K | 700 K | 1100 K | 1475 K | 1875 K |
| --- | --- | --- | --- | --- | --- | --- |
| O | 13.80 | 13.59 ± 0.07 (−1.5%) | 13.33 ± 0.04 (−3.4%) | 13.11 ± 0.04 (−5.0%) | 12.85 ± 0.07 (−6.9%) | 12.54 ± 0.05 (−9.1%) |
| Ga | 7.04 | 7.00 ± 0.02 (−0.5%) | 6.78 ± 0.03 (−3.7%) | 6.68 ± 0.03 (−5.2%) | 6.46 ± 0.06 (−8.2%) | 6.30 ± 0.03 (−10.5%) |
| Ir | 5.93 | 5.90 ± 0.05 (−0.7%) | 5.76 ± 0.06 (−2.9%) | 5.59 ± 0.02 (−5.9%) | 5.45 ± 0.02 (−8.1%) | 5.27 ± 0.03 (−11.3%) |
| Pb | 2.75 | 2.76 ± 0.02 (+0.6%) | 2.65 ± 0.01 (−3.5%) | 2.65 ± 0.03 (−3.5%) | 2.64 ± 0.01 (−3.9%) | 2.58 ± 0.04 (−6.2%) |

## Ion migration in Ga2Ir3Pb3O12, polymorph S4

Barriers to a vacancy's hops by the climbing-image nudged elastic band, in a learned interatomic potential that is given the cell's charge. It asks whether any ion moves easily enough to conduct. Only single vacancies are followed. Interstitials, the cost of making a vacancy, its trapping by dopants, grain boundaries and electronic conduction are left out, and the nuclei are classical. In the r²SCAN+rVV10 relaxation this structure had no gap, though another spin order or a hybrid functional may open one. In a true metal the charges are only nominal, and a real vacancy would be screened. No run with vacancies was made. No barrier was checked in DFT.

### The cell

The hops below are between the numbered atoms of the cell as the potential relaxed it.

Relaxed again in the learned potential, the cell has 40 atoms, with a = 6.580, b = 7.057 and c = 11.021 Å, α = 92.7°, β = 107.4° and γ = 90.0°. Its volume is 12.195 Å³ per atom, 1.1% less than in r²SCAN+rVV10. This is the smallest cell with its shortest edges, and all directions below refer to it.

(This table is printed above, under “Molecular dynamics of Ga2Ir3Pb3O12, polymorph S4”.)

### Hops of an O vacancy

Taking out one O ion leaves a cell of charge +2, by the nominal charges, and that was given to the potential. The box was 2×2×1 cells, with 160 sites and a width of 10.5 Å. All energies are differences at one charge. In C2/m the cell's 24 O sites are of 9 kinds, with 183 distinct hops of up to 6.5 Å. The shortest, and any others needed to join the sites, were calculated, 34 in all. A longer hop, or a way through another element's sites, can be easier, so the barriers below are upper bounds in that respect.

For each hop both ends were relaxed, and a band of seven images between them was relaxed with its highest image climbing to the saddle, until no nudged force was over 0.03 eV/Å. Each band follows, with the moving ion's fractional coordinates. Energies are measured from the lowest point of all the bands, which is the vacancy's lowest form and can lie between two sites. A band can settle on a ridge or fail to converge, so those that failed, and those within 0.25 eV of the highest crossing, were tried twice more from other starts. The lowest is kept.

Hop 1 takes the ion from the site of atom 11 in cell [0 −1 0] to that of atom 10. At the highest image its neighbours are Ir at 1.85, Ir at 1.85, O at 2.64, O at 2.64, O at 2.65, O at 2.65 Å. The tries that converged had saddles at 2.585, 2.585 and 2.585 eV.

| Path (Å) | x | y | z | Energy (eV) |
| --- | --- | --- | --- | --- |
| 0.00 | 0.550 | -0.052 | 0.606 | 1.620 |
| 0.39 | 0.547 | -0.052 | 0.603 | 1.657 |
| 0.78 | 0.542 | -0.043 | 0.588 | 1.993 |
| 1.16 | 0.531 | -0.024 | 0.562 | 2.125 |
| 1.54 | 0.517 | -0.016 | 0.533 | 2.269 |
| 1.93 | 0.500 | 0.000 | 0.500 | 2.585 |
| 2.53 | 0.473 | 0.021 | 0.448 | 2.153 |
| 3.14 | 0.456 | 0.048 | 0.408 | 1.855 |
| 3.75 | 0.450 | 0.052 | 0.394 | 1.620 |

Hop 2 takes the ion from the site of atom 12 in cell [−1 0 0] to that of atom 9. At the highest image its neighbours are Ir at 1.78, Ir at 1.78, O at 2.60, O at 2.60, O at 2.65, O at 2.66 Å.

| Path (Å) | x | y | z | Energy (eV) |
| --- | --- | --- | --- | --- |
| 0.00 | -0.059 | 0.447 | 0.392 | 1.596 |
| 0.56 | -0.047 | 0.450 | 0.409 | 1.848 |
| 1.11 | -0.028 | 0.468 | 0.445 | 2.905 |
| 1.68 | -0.012 | 0.494 | 0.490 | 3.175 |
| 2.26 | 0.000 | 0.499 | 0.500 | 3.306 |
| 2.82 | 0.011 | 0.505 | 0.508 | 3.191 |
| 3.39 | 0.027 | 0.532 | 0.554 | 2.967 |
| 3.97 | 0.047 | 0.550 | 0.590 | 1.852 |
| 4.53 | 0.059 | 0.552 | 0.608 | 1.595 |

Hop 3 takes the ion from the site of atom 12 in cell [0 0 0] to that of atom 1. At the highest image its neighbours are Ir at 1.86, Pb at 2.28, Pb at 2.63, O at 2.67, O at 2.69, Ga at 2.81 Å.

| Path (Å) | x | y | z | Energy (eV) |
| --- | --- | --- | --- | --- |
| 0.00 | 0.943 | 0.448 | 0.385 | 1.278 |
| 0.48 | 0.929 | 0.465 | 0.379 | 1.377 |
| 0.96 | 0.887 | 0.492 | 0.366 | 2.041 |
| 1.44 | 0.837 | 0.529 | 0.355 | 3.332 |
| 1.92 | 0.796 | 0.575 | 0.352 | 3.843 |
| 2.48 | 0.762 | 0.640 | 0.361 | 3.571 |
| 3.02 | 0.744 | 0.698 | 0.379 | 2.648 |
| 3.56 | 0.730 | 0.734 | 0.397 | 1.744 |
| 4.10 | 0.722 | 0.740 | 0.400 | 1.596 |

Hop 4 takes the ion from the site of atom 18 in cell [0 1 0] to that of atom 7. At the highest image its neighbours are Ir at 1.84, Pb at 2.34, Pb at 2.34, O at 2.67, O at 2.67, O at 2.94 Å.

| Path (Å) | x | y | z | Energy (eV) |
| --- | --- | --- | --- | --- |
| 0.00 | 0.595 | 1.100 | 0.191 | 1.172 |
| 0.48 | 0.594 | 1.079 | 0.189 | 1.287 |
| 0.94 | 0.591 | 1.032 | 0.183 | 1.867 |
| 1.40 | 0.586 | 0.982 | 0.172 | 2.522 |
| 1.86 | 0.579 | 0.929 | 0.159 | 2.826 |
| 2.32 | 0.571 | 0.871 | 0.143 | 2.932 |
| 2.86 | 0.560 | 0.806 | 0.121 | 2.607 |
| 3.40 | 0.545 | 0.755 | 0.090 | 1.721 |
| 3.94 | 0.548 | 0.749 | 0.094 | 1.722 |

Hop 5 takes the ion from the site of atom 24 in cell [0 0 0] to that of atom 3. At the highest image its neighbours are Ir at 1.82, Pb at 2.25, Pb at 2.59, O at 2.68, O at 2.76, O at 2.80 Å.

| Path (Å) | x | y | z | Energy (eV) |
| --- | --- | --- | --- | --- |
| 0.00 | 0.223 | 0.742 | 0.418 | 1.621 |
| 0.42 | 0.231 | 0.735 | 0.416 | 1.725 |
| 0.85 | 0.247 | 0.709 | 0.403 | 2.338 |
| 1.29 | 0.263 | 0.664 | 0.386 | 3.423 |
| 1.74 | 0.284 | 0.612 | 0.371 | 3.705 |
| 2.27 | 0.340 | 0.562 | 0.375 | 3.409 |
| 2.80 | 0.390 | 0.513 | 0.379 | 2.298 |
| 3.33 | 0.430 | 0.471 | 0.381 | 1.295 |
| 3.87 | 0.451 | 0.451 | 0.383 | 1.115 |

Hop 6 takes the ion from the site of atom 11 in cell [0 −1 0] to that of atom 2. At the highest image its neighbours are Ir at 1.82, Pb at 2.21, O at 2.59, O at 2.69, O at 2.79, Pb at 2.80 Å.

| Path (Å) | x | y | z | Energy (eV) |
| --- | --- | --- | --- | --- |
| 0.00 | 0.555 | -0.042 | 0.609 | 1.278 |
| 0.48 | 0.550 | -0.029 | 0.611 | 1.395 |
| 0.98 | 0.531 | 0.012 | 0.612 | 2.071 |
| 1.48 | 0.497 | 0.065 | 0.616 | 3.290 |
| 1.97 | 0.454 | 0.113 | 0.622 | 3.854 |
| 2.46 | 0.410 | 0.166 | 0.618 | 3.445 |
| 2.93 | 0.366 | 0.215 | 0.608 | 2.549 |
| 3.42 | 0.327 | 0.244 | 0.596 | 1.776 |
| 3.91 | 0.303 | 0.255 | 0.590 | 1.621 |

Hop 7 takes the ion from the site of atom 17 in cell [0 0 0] to that of atom 11. At the highest image its neighbours are Ga at 1.81, Ir at 2.05, Pb at 2.54, O at 2.55, O at 2.63, Ga at 2.74 Å. The tries that converged had saddles at 2.343, 2.356 and 2.456 eV.

| Path (Å) | x | y | z | Energy (eV) |
| --- | --- | --- | --- | --- |
| 0.00 | 0.413 | 0.889 | 0.810 | 1.621 |
| 0.45 | 0.413 | 0.891 | 0.794 | 1.798 |
| 0.90 | 0.406 | 0.888 | 0.759 | 2.294 |
| 1.37 | 0.397 | 0.886 | 0.723 | 2.238 |
| 1.83 | 0.411 | 0.897 | 0.701 | 2.222 |
| 2.30 | 0.451 | 0.929 | 0.689 | 2.343 |
| 2.82 | 0.495 | 0.942 | 0.662 | 2.196 |
| 3.34 | 0.536 | 0.945 | 0.634 | 1.767 |
| 3.87 | 0.550 | 0.947 | 0.624 | 1.721 |

Hop 8 takes the ion from the site of atom 21 in cell [0 0 0] to that of atom 7. At the highest image its neighbours are Ir at 1.81, Pb at 2.27, O at 2.57, Pb at 2.65, O at 2.84, O at 3.05 Å. The tries that converged had saddles at 2.059, 2.059 and 2.059 eV.

| Path (Å) | x | y | z | Energy (eV) |
| --- | --- | --- | --- | --- |
| 0.00 | 0.779 | 0.439 | 0.124 | 1.173 |
| 0.47 | 0.761 | 0.466 | 0.127 | 1.279 |
| 0.94 | 0.734 | 0.507 | 0.125 | 1.583 |
| 1.43 | 0.703 | 0.552 | 0.130 | 1.926 |
| 1.92 | 0.660 | 0.605 | 0.132 | 2.059 |
| 2.37 | 0.627 | 0.657 | 0.119 | 1.928 |
| 2.82 | 0.592 | 0.704 | 0.101 | 1.275 |
| 3.28 | 0.551 | 0.740 | 0.082 | 0.622 |
| 3.75 | 0.531 | 0.753 | 0.077 | 0.540 |

Hop 9 takes the ion from the site of atom 15 in cell [0 0 0] to that of atom 3. At the highest image its neighbours are Ga at 1.82, Pb at 2.30, Ir at 2.78, O at 2.79, O at 2.79, Ir at 2.83 Å. The tries that converged had saddles at 2.726, 2.726 and 2.726 eV.

| Path (Å) | x | y | z | Energy (eV) |
| --- | --- | --- | --- | --- |
| 0.00 | 0.362 | 0.453 | 0.139 | 1.621 |
| 0.38 | 0.383 | 0.458 | 0.155 | 1.691 |
| 0.76 | 0.418 | 0.462 | 0.179 | 1.917 |
| 1.14 | 0.446 | 0.464 | 0.210 | 2.368 |
| 1.53 | 0.462 | 0.463 | 0.242 | 2.726 |
| 2.01 | 0.484 | 0.462 | 0.283 | 2.146 |
| 2.48 | 0.480 | 0.458 | 0.322 | 1.443 |
| 2.95 | 0.457 | 0.453 | 0.354 | 0.794 |
| 3.42 | 0.448 | 0.445 | 0.377 | 0.532 |

Hop 10 takes the ion from the site of atom 16 in cell [−1 0 0] to that of atom 4. At the highest image its neighbours are Ga at 1.83, Ir at 2.13, Ga at 2.46, O at 2.49, Pb at 2.75, O at 2.84 Å. The tries that converged had saddles at 2.214 and 2.214 eV.

| Path (Å) | x | y | z | Energy (eV) |
| --- | --- | --- | --- | --- |
| 0.00 | -0.096 | 0.824 | 0.789 | 1.619 |
| 0.54 | -0.097 | 0.837 | 0.772 | 1.821 |
| 1.09 | -0.104 | 0.858 | 0.737 | 2.168 |
| 1.64 | -0.102 | 0.874 | 0.712 | 2.171 |
| 2.20 | -0.073 | 0.904 | 0.699 | 2.214 |
| 3.36 | 0.028 | 0.941 | 0.643 | 1.378 |
| 4.54 | 0.063 | 0.950 | 0.622 | 1.305 |
| 5.71 | 0.060 | 0.951 | 0.621 | 1.125 |
| 6.82 | 0.060 | 0.952 | 0.624 | 1.088 |

Hop 11 takes the ion from the site of atom 19 in cell [0 1 −1] to that of atom 7. At the highest image its neighbours are Ir at 1.82, Pb at 2.36, Pb at 2.52, O at 2.63, O at 2.87, O at 2.90 Å. The tries that converged had saddles at 1.529, 1.529 and 1.529 eV.

| Path (Å) | x | y | z | Energy (eV) |
| --- | --- | --- | --- | --- |
| 0.00 | 0.220 | 0.983 | 0.004 | 1.173 |
| 0.42 | 0.236 | 0.962 | 0.023 | 1.254 |
| 0.84 | 0.264 | 0.927 | 0.040 | 1.477 |
| 1.25 | 0.297 | 0.882 | 0.049 | 1.529 |
| 1.64 | 0.334 | 0.840 | 0.052 | 1.424 |
| 2.04 | 0.377 | 0.804 | 0.055 | 1.013 |
| 2.44 | 0.431 | 0.777 | 0.061 | 0.454 |
| 2.86 | 0.490 | 0.763 | 0.072 | 0.088 |
| 3.29 | 0.525 | 0.756 | 0.080 | 0.000 |

Hop 12 takes the ion from the site of atom 23 in cell [−1 1 0] to that of atom 4. At the highest image its neighbours are Ir at 1.80, Pb at 2.22, O at 2.54, O at 2.70, O at 2.79, Pb at 2.86 Å.

| Path (Å) | x | y | z | Energy (eV) |
| --- | --- | --- | --- | --- |
| 0.00 | -0.207 | 1.257 | 0.577 | 1.619 |
| 0.46 | -0.191 | 1.245 | 0.579 | 1.728 |
| 0.92 | -0.157 | 1.219 | 0.588 | 2.329 |
| 1.38 | -0.113 | 1.174 | 0.601 | 3.433 |
| 1.84 | -0.072 | 1.123 | 0.612 | 3.884 |
| 2.34 | -0.024 | 1.073 | 0.611 | 3.377 |
| 2.84 | 0.018 | 1.022 | 0.609 | 2.197 |
| 3.35 | 0.046 | 0.977 | 0.612 | 1.297 |
| 3.86 | 0.060 | 0.958 | 0.611 | 1.114 |

Hop 13 takes the ion from the site of atom 20 in cell [1 0 0] to that of atom 16. At the highest image its neighbours are Ga at 1.79, Pb at 2.12, O at 2.58, O at 2.81, Ga at 2.98, O at 3.00 Å. The tries that converged had saddles at 1.597, 1.597 and 1.597 eV.

| Path (Å) | x | y | z | Energy (eV) |
| --- | --- | --- | --- | --- |
| 0.00 | 1.205 | 0.573 | 0.875 | 1.088 |
| 0.69 | 1.198 | 0.589 | 0.876 | 1.133 |
| 1.39 | 1.131 | 0.613 | 0.865 | 1.347 |
| 2.08 | 1.038 | 0.638 | 0.837 | 1.597 |
| 2.56 | 0.979 | 0.668 | 0.818 | 1.423 |
| 3.05 | 0.932 | 0.707 | 0.800 | 0.984 |
| 3.54 | 0.914 | 0.739 | 0.793 | 0.745 |
| 4.02 | 0.905 | 0.774 | 0.791 | 0.581 |
| 4.50 | 0.901 | 0.799 | 0.791 | 0.540 |

Hop 14 takes the ion from the site of atom 22 in cell [−1 0 0] to that of atom 19. At the highest image its neighbours are Pb at 2.12, Pb at 2.13, O at 2.64, O at 2.67, Ir at 3.23, Ir at 3.23 Å. The tries that converged had saddles at 2.349, 2.349 and 2.350 eV.

| Path (Å) | x | y | z | Energy (eV) |
| --- | --- | --- | --- | --- |
| 0.00 | -0.210 | 0.000 | 1.000 | 0.000 |
| 0.33 | -0.193 | -0.001 | 1.002 | 0.083 |
| 0.67 | -0.156 | -0.002 | 1.004 | 0.498 |
| 1.01 | -0.106 | -0.002 | 1.005 | 1.336 |
| 1.37 | -0.053 | -0.003 | 1.005 | 2.077 |
| 1.75 | 0.003 | -0.003 | 1.005 | 2.349 |
| 2.31 | 0.086 | -0.003 | 1.005 | 1.724 |
| 2.88 | 0.166 | -0.002 | 1.004 | 0.391 |
| 3.45 | 0.210 | 0.000 | 1.000 | 0.000 |

Hop 15 takes the ion from the site of atom 12 in cell [0 0 0] to that of atom 5. At the highest image its neighbours are Ga at 1.85, Ir at 2.23, O at 2.46, Ir at 2.46, Ir at 2.68, O at 2.81 Å.

| Path (Å) | x | y | z | Energy (eV) |
| --- | --- | --- | --- | --- |
| 0.00 | 0.937 | 0.437 | 0.385 | 1.620 |
| 0.41 | 0.941 | 0.412 | 0.394 | 1.706 |
| 0.83 | 0.942 | 0.372 | 0.404 | 2.017 |
| 1.25 | 0.932 | 0.323 | 0.410 | 2.549 |
| 1.67 | 0.914 | 0.272 | 0.411 | 3.045 |
| 2.08 | 0.913 | 0.220 | 0.411 | 3.198 |
| 2.70 | 0.938 | 0.145 | 0.409 | 2.587 |
| 3.31 | 0.943 | 0.081 | 0.398 | 1.783 |
| 3.92 | 0.943 | 0.056 | 0.394 | 1.594 |

Hop 16 takes the ion from the site of atom 20 in cell [0 0 0] to that of atom 17. At the highest image its neighbours are Ga at 1.83, Ir at 2.12, Pb at 2.53, O at 2.61, O at 2.63, O at 2.71 Å. The tries that converged had saddles at 1.988, 2.121 and 1.989 eV.

| Path (Å) | x | y | z | Energy (eV) |
| --- | --- | --- | --- | --- |
| 0.00 | 0.223 | 0.583 | 0.867 | 1.722 |
| 0.51 | 0.227 | 0.600 | 0.871 | 1.692 |
| 1.04 | 0.251 | 0.642 | 0.876 | 1.845 |
| 1.59 | 0.285 | 0.695 | 0.876 | 1.988 |
| 2.04 | 0.318 | 0.740 | 0.872 | 1.825 |
| 2.49 | 0.350 | 0.775 | 0.857 | 1.470 |
| 2.95 | 0.375 | 0.804 | 0.838 | 0.952 |
| 3.41 | 0.387 | 0.837 | 0.822 | 0.612 |
| 3.86 | 0.391 | 0.856 | 0.815 | 0.540 |

Hop 17 takes the ion from the site of atom 19 in cell [0 1 0] to that of atom 17. At the highest image its neighbours are Ir at 1.81, Pb at 2.43, O at 2.60, O at 2.62, Pb at 2.70, O at 2.76 Å.

| Path (Å) | x | y | z | Energy (eV) |
| --- | --- | --- | --- | --- |
| 0.00 | 0.219 | 1.004 | 0.988 | 1.722 |
| 0.36 | 0.210 | 1.002 | 0.965 | 1.745 |
| 0.73 | 0.207 | 0.992 | 0.943 | 1.835 |
| 1.27 | 0.219 | 0.967 | 0.908 | 1.599 |
| 1.80 | 0.251 | 0.951 | 0.875 | 1.193 |
| 2.32 | 0.296 | 0.943 | 0.848 | 0.906 |
| 2.83 | 0.347 | 0.927 | 0.828 | 0.633 |
| 3.34 | 0.392 | 0.902 | 0.816 | 0.116 |
| 3.86 | 0.404 | 0.890 | 0.811 | 0.000 |

Hop 18 takes the ion from the site of atom 21 in cell [0 0 1] to that of atom 14. At the highest image its neighbours are Ir at 1.83, Pb at 2.47, Pb at 2.50, O at 2.66, O at 2.67, Pb at 3.19 Å. The tries that converged had saddles at 1.153, 1.151 and 1.151 eV.

| Path (Å) | x | y | z | Energy (eV) |
| --- | --- | --- | --- | --- |
| 0.00 | 0.769 | 0.433 | 1.134 | 0.530 |
| 0.50 | 0.775 | 0.443 | 1.112 | 0.718 |
| 1.01 | 0.774 | 0.468 | 1.078 | 1.009 |
| 1.51 | 0.770 | 0.488 | 1.038 | 1.126 |
| 2.01 | 0.753 | 0.502 | 0.994 | 1.151 |
| 2.48 | 0.725 | 0.516 | 0.954 | 1.113 |
| 2.95 | 0.690 | 0.536 | 0.917 | 0.989 |
| 3.41 | 0.660 | 0.558 | 0.886 | 0.703 |
| 3.87 | 0.635 | 0.566 | 0.865 | 0.541 |

Hop 19 takes the ion from the site of atom 21 in cell [0 0 0] to that of atom 15. At the highest image its neighbours are Ir at 1.89, O at 2.44, Ga at 2.54, Ga at 2.56, O at 2.56, Pb at 2.64 Å. The tries that converged had saddles at 0.954, 0.955 and 0.954 eV.

| Path (Å) | x | y | z | Energy (eV) |
| --- | --- | --- | --- | --- |
| 0.00 | 0.780 | 0.441 | 0.124 | 0.532 |
| 0.46 | 0.742 | 0.446 | 0.142 | 0.593 |
| 0.92 | 0.696 | 0.449 | 0.158 | 0.653 |
| 1.36 | 0.646 | 0.455 | 0.169 | 0.807 |
| 1.81 | 0.589 | 0.463 | 0.172 | 0.954 |
| 2.28 | 0.525 | 0.455 | 0.169 | 0.816 |
| 2.75 | 0.460 | 0.450 | 0.158 | 0.663 |
| 3.22 | 0.398 | 0.446 | 0.141 | 0.607 |
| 3.67 | 0.344 | 0.441 | 0.124 | 0.542 |

Hop 20 takes the ion from the site of atom 19 in cell [1 1 0] to that of atom 16. At the highest image its neighbours are Ga at 1.86, Pb at 2.15, O at 2.68, O at 2.70, O at 2.74, Pb at 2.78 Å. The tries that converged had saddles at 1.319, 1.319 and 1.319 eV.

| Path (Å) | x | y | z | Energy (eV) |
| --- | --- | --- | --- | --- |
| 0.00 | 1.164 | 0.959 | 0.912 | 1.088 |
| 0.41 | 1.156 | 0.955 | 0.906 | 1.144 |
| 0.84 | 1.149 | 0.953 | 0.902 | 1.123 |
| 1.27 | 1.112 | 0.943 | 0.882 | 1.223 |
| 1.70 | 1.059 | 0.930 | 0.859 | 1.319 |
| 2.12 | 1.005 | 0.909 | 0.837 | 1.149 |
| 2.54 | 0.956 | 0.883 | 0.818 | 0.651 |
| 2.96 | 0.914 | 0.849 | 0.801 | 0.080 |
| 3.41 | 0.903 | 0.829 | 0.795 | 0.002 |

Hop 21 takes the ion from the site of atom 14 in cell [0 0 −1] to that of atom 7. At the highest image its neighbours are Ir at 1.85, Pb at 2.41, Ga at 2.43, O at 2.53, Ir at 2.56, O at 2.66 Å. The tries that converged had saddles at 1.742, 1.742 and 1.746 eV.

| Path (Å) | x | y | z | Energy (eV) |
| --- | --- | --- | --- | --- |
| 0.00 | 0.655 | 0.571 | -0.123 | 1.173 |
| 0.58 | 0.658 | 0.583 | -0.112 | 1.265 |
| 1.14 | 0.652 | 0.624 | -0.088 | 1.553 |
| 1.71 | 0.643 | 0.669 | -0.057 | 1.742 |
| 2.28 | 0.635 | 0.709 | -0.017 | 1.456 |
| 2.86 | 0.618 | 0.736 | 0.026 | 0.907 |
| 3.42 | 0.588 | 0.749 | 0.060 | 0.678 |
| 3.96 | 0.558 | 0.752 | 0.081 | 0.549 |
| 4.50 | 0.544 | 0.753 | 0.087 | 0.532 |

Hop 22 takes the ion from the site of atom 23 in cell [0 0 0] to that of atom 10. At the highest image its neighbours are Ir at 1.86, Ir at 2.14, O at 2.33, Ga at 2.46, O at 2.54, O at 2.82 Å.

| Path (Å) | x | y | z | Energy (eV) |
| --- | --- | --- | --- | --- |
| 0.00 | 0.784 | 0.254 | 0.573 | 1.620 |
| 0.46 | 0.747 | 0.253 | 0.559 | 1.762 |
| 0.93 | 0.694 | 0.246 | 0.534 | 2.155 |
| 1.40 | 0.640 | 0.231 | 0.503 | 2.800 |
| 1.87 | 0.595 | 0.210 | 0.467 | 3.263 |
| 2.38 | 0.543 | 0.173 | 0.437 | 2.874 |
| 2.88 | 0.493 | 0.126 | 0.421 | 2.049 |
| 3.38 | 0.459 | 0.081 | 0.403 | 1.293 |
| 3.89 | 0.445 | 0.056 | 0.391 | 1.115 |

Hop 23 takes the ion from the site of atom 24 in cell [0 0 0] to that of atom 9. At the highest image its neighbours are Ir at 1.85, Ir at 2.10, O at 2.26, Ga at 2.48, O at 2.54, O at 2.83 Å.

| Path (Å) | x | y | z | Energy (eV) |
| --- | --- | --- | --- | --- |
| 0.00 | 0.209 | 0.744 | 0.429 | 1.596 |
| 0.56 | 0.201 | 0.742 | 0.435 | 1.709 |
| 1.11 | 0.174 | 0.742 | 0.455 | 2.193 |
| 1.66 | 0.149 | 0.736 | 0.488 | 3.299 |
| 2.20 | 0.135 | 0.718 | 0.528 | 4.129 |
| 2.79 | 0.114 | 0.679 | 0.564 | 3.387 |
| 3.38 | 0.074 | 0.627 | 0.582 | 2.181 |
| 3.97 | 0.063 | 0.579 | 0.603 | 1.303 |
| 4.55 | 0.059 | 0.561 | 0.614 | 1.115 |

Hop 24 takes the ion from the site of atom 10 in cell [0 0 0] to that of atom 2. At the highest image its neighbours are Ir at 1.85, Ir at 2.15, O at 2.34, O at 2.46, Ga at 2.58, O at 2.70 Å.

| Path (Å) | x | y | z | Energy (eV) |
| --- | --- | --- | --- | --- |
| 0.00 | 0.449 | 0.054 | 0.390 | 1.278 |
| 0.53 | 0.447 | 0.075 | 0.400 | 1.425 |
| 1.04 | 0.438 | 0.119 | 0.420 | 2.150 |
| 1.55 | 0.410 | 0.165 | 0.441 | 3.226 |
| 2.05 | 0.386 | 0.205 | 0.468 | 3.714 |
| 2.58 | 0.369 | 0.232 | 0.506 | 3.265 |
| 3.13 | 0.339 | 0.248 | 0.540 | 2.532 |
| 3.68 | 0.310 | 0.253 | 0.572 | 1.797 |
| 4.23 | 0.297 | 0.254 | 0.590 | 1.622 |

Hop 25 takes the ion from the site of atom 16 in cell [0 0 0] to that of atom 6. At the highest image its neighbours are Ga at 1.88, Ir at 2.08, O at 2.48, O at 2.50, Ga at 2.51, O at 2.73 Å. The tries that converged had saddles at 2.788, 2.787 and 2.760 eV.

| Path (Å) | x | y | z | Energy (eV) |
| --- | --- | --- | --- | --- |
| 0.00 | 0.875 | 0.798 | 0.780 | 1.620 |
| 0.71 | 0.888 | 0.792 | 0.784 | 1.834 |
| 1.43 | 0.891 | 0.761 | 0.778 | 1.957 |
| 2.14 | 0.866 | 0.714 | 0.757 | 2.336 |
| 2.85 | 0.830 | 0.684 | 0.715 | 2.659 |
| 3.55 | 0.778 | 0.637 | 0.695 | 2.760 |
| 4.20 | 0.696 | 0.597 | 0.670 | 2.381 |
| 4.83 | 0.608 | 0.577 | 0.639 | 1.451 |
| 5.45 | 0.555 | 0.565 | 0.622 | 1.087 |

Hop 26 takes the ion from the site of atom 17 in cell [0 0 −1] to that of atom 7. At the highest image its neighbours are Ir at 1.84, Ir at 2.04, O at 2.30, O at 2.49, O at 2.60, Ga at 2.69 Å.

| Path (Å) | x | y | z | Energy (eV) |
| --- | --- | --- | --- | --- |
| 0.00 | 0.404 | 0.885 | -0.189 | 1.173 |
| 0.68 | 0.404 | 0.872 | -0.176 | 1.450 |
| 1.36 | 0.400 | 0.842 | -0.142 | 2.666 |
| 2.03 | 0.395 | 0.810 | -0.099 | 3.404 |
| 2.71 | 0.397 | 0.789 | -0.050 | 3.836 |
| 3.32 | 0.443 | 0.767 | -0.003 | 3.375 |
| 3.93 | 0.482 | 0.756 | 0.037 | 2.658 |
| 4.55 | 0.517 | 0.757 | 0.066 | 1.920 |
| 5.17 | 0.537 | 0.761 | 0.074 | 1.722 |

Hop 27 takes the ion from the site of atom 9 in cell [1 0 0] to that of atom 1. At the highest image its neighbours are Ir at 1.84, Ir at 2.10, O at 2.26, O at 2.46, Ga at 2.55, O at 2.76 Å.

| Path (Å) | x | y | z | Energy (eV) |
| --- | --- | --- | --- | --- |
| 0.00 | 1.063 | 0.560 | 0.616 | 1.278 |
| 0.55 | 1.045 | 0.579 | 0.604 | 1.486 |
| 1.10 | 1.014 | 0.624 | 0.582 | 2.408 |
| 1.67 | 0.958 | 0.671 | 0.561 | 3.898 |
| 2.23 | 0.900 | 0.711 | 0.532 | 4.653 |
| 2.87 | 0.839 | 0.735 | 0.486 | 3.907 |
| 3.50 | 0.771 | 0.742 | 0.446 | 2.479 |
| 4.15 | 0.719 | 0.742 | 0.417 | 1.746 |
| 4.79 | 0.706 | 0.743 | 0.407 | 1.594 |

Hop 28 takes the ion from the site of atom 9 in cell [0 0 0] to that of atom 6. At the highest image its neighbours are Ga at 1.92, Ga at 1.93, Ir at 1.96, O at 2.59, O at 2.63, O at 2.63 Å.

| Path (Å) | x | y | z | Energy (eV) |
| --- | --- | --- | --- | --- |
| 0.00 | 0.069 | 0.559 | 0.617 | 1.620 |
| 0.71 | 0.131 | 0.562 | 0.631 | 2.062 |
| 1.44 | 0.229 | 0.576 | 0.660 | 2.808 |
| 2.16 | 0.316 | 0.612 | 0.675 | 3.075 |
| 2.90 | 0.339 | 0.614 | 0.678 | 3.744 |
| 3.63 | 0.362 | 0.610 | 0.675 | 3.042 |
| 4.36 | 0.435 | 0.576 | 0.659 | 2.724 |
| 5.07 | 0.502 | 0.563 | 0.630 | 2.021 |
| 5.78 | 0.547 | 0.559 | 0.616 | 1.594 |

Hop 29 takes the ion from the site of atom 11 in cell [0 0 0] to that of atom 4. At the highest image its neighbours are Ir at 1.86, Ga at 1.91, O at 2.19, O at 2.54, Ga at 2.64, O at 2.73 Å.

| Path (Å) | x | y | z | Energy (eV) |
| --- | --- | --- | --- | --- |
| 0.00 | 0.546 | 0.951 | 0.608 | 1.620 |
| 0.62 | 0.520 | 0.944 | 0.614 | 1.904 |
| 1.25 | 0.463 | 0.931 | 0.630 | 2.995 |
| 1.87 | 0.397 | 0.908 | 0.644 | 4.032 |
| 2.48 | 0.333 | 0.886 | 0.658 | 4.348 |
| 3.07 | 0.279 | 0.923 | 0.663 | 4.686 |
| 3.83 | 0.194 | 0.946 | 0.656 | 4.210 |
| 4.58 | 0.102 | 0.952 | 0.625 | 2.242 |
| 5.32 | 0.063 | 0.952 | 0.608 | 1.620 |

Hop 30 takes the ion from the site of atom 23 in cell [−1 0 0] to that of atom 2. At the highest image its neighbours are Pb at 2.22, Ir at 2.32, O at 2.33, Ir at 2.34, O at 2.44, O at 2.45 Å.

| Path (Å) | x | y | z | Energy (eV) |
| --- | --- | --- | --- | --- |
| 0.00 | -0.209 | 0.256 | 0.578 | 1.278 |
| 0.55 | -0.181 | 0.256 | 0.574 | 1.523 |
| 1.10 | -0.124 | 0.258 | 0.566 | 2.418 |
| 1.65 | -0.050 | 0.262 | 0.561 | 4.043 |
| 2.20 | 0.031 | 0.267 | 0.562 | 5.265 |
| 2.76 | 0.112 | 0.260 | 0.563 | 4.099 |
| 3.32 | 0.192 | 0.257 | 0.571 | 2.464 |
| 3.88 | 0.258 | 0.256 | 0.582 | 1.417 |
| 4.44 | 0.295 | 0.255 | 0.588 | 1.114 |

Hop 31 takes the ion from the site of atom 22 in cell [0 1 0] to that of atom 14. At the highest image its neighbours are Ga at 2.04, Ir at 2.05, Pb at 2.21, O at 2.36, O at 2.44, O at 2.49 Å. The tries that converged had saddles at 1.997, 1.995 and 1.996 eV.

| Path (Å) | x | y | z | Energy (eV) |
| --- | --- | --- | --- | --- |
| 0.00 | 0.791 | 1.002 | 1.000 | 0.530 |
| 0.55 | 0.773 | 0.977 | 0.975 | 0.720 |
| 1.10 | 0.748 | 0.928 | 0.953 | 1.280 |
| 1.65 | 0.722 | 0.864 | 0.944 | 1.777 |
| 2.19 | 0.697 | 0.798 | 0.941 | 1.995 |
| 2.77 | 0.679 | 0.723 | 0.930 | 1.659 |
| 3.35 | 0.671 | 0.654 | 0.912 | 0.841 |
| 3.93 | 0.665 | 0.595 | 0.890 | 0.188 |
| 4.50 | 0.657 | 0.563 | 0.873 | 0.000 |

Hop 32 takes the ion from the site of atom 10 in cell [1 0 0] to that of atom 5. At the highest image its neighbours are Ir at 1.80, O at 2.27, O at 2.40, Ga at 2.67, Pb at 2.73, Ga at 2.75 Å.

| Path (Å) | x | y | z | Energy (eV) |
| --- | --- | --- | --- | --- |
| 0.00 | 1.446 | 0.049 | 0.391 | 1.618 |
| 0.68 | 1.425 | 0.043 | 0.383 | 1.865 |
| 1.35 | 1.345 | 0.039 | 0.353 | 3.554 |
| 2.03 | 1.259 | 0.040 | 0.332 | 4.802 |
| 2.69 | 1.168 | 0.030 | 0.334 | 5.334 |
| 3.34 | 1.086 | 0.040 | 0.347 | 4.468 |
| 3.99 | 1.013 | 0.043 | 0.366 | 3.023 |
| 4.65 | 0.961 | 0.047 | 0.386 | 1.803 |
| 5.29 | 0.946 | 0.049 | 0.392 | 1.622 |

Hop 33 takes the ion from the site of atom 17 in cell [1 0 0] to that of atom 16. At the highest image its neighbours are Ga at 1.81, Pb at 2.21, O at 2.57, Pb at 2.63, O at 2.67, O at 2.70 Å.

| Path (Å) | x | y | z | Energy (eV) |
| --- | --- | --- | --- | --- |
| 0.00 | 1.447 | 0.896 | 0.810 | 1.088 |
| 0.95 | 1.424 | 0.897 | 0.812 | 1.152 |
| 1.90 | 1.410 | 0.903 | 0.813 | 1.548 |
| 2.86 | 1.342 | 0.935 | 0.828 | 2.619 |
| 3.83 | 1.244 | 0.942 | 0.853 | 3.394 |
| 4.82 | 1.103 | 0.929 | 0.847 | 4.058 |
| 5.76 | 0.976 | 0.892 | 0.817 | 3.175 |
| 6.71 | 0.900 | 0.843 | 0.797 | 1.922 |
| 7.68 | 0.885 | 0.822 | 0.794 | 1.722 |

A hop's forward barrier is its saddle less its start, and its backward one the saddle less its end. The last column is the furthest that any other atom ends from where it began, which is large when the hop rearranges its surroundings.

| Hop | Length (Å) | Start (eV) | Saddle (eV) | End (eV) | Forward (eV) | Back (eV) | Steps | Others move (Å) |
| --- | --- | --- | --- | --- | --- | --- | --- | --- |
| 1 | 2.45 | 1.620 | 2.585 | 1.620 | 0.965 | 0.964 | 129 | 0.20 |
| 2 | 2.52 | 1.596 | 3.306 | 1.595 | 1.711 | 1.711 | 77 | 0.34 |
| 3 | 2.66 | 1.278 | 3.843 | 1.596 | 2.565 | 2.247 | 65 | 0.54 |
| 4 | 2.69 | 1.172 | 2.932 | 1.722 | 1.760 | 1.210 | 69 | 0.31 |
| 5 | 2.70 | 1.621 | 3.705 | 1.115 | 2.084 | 2.590 | 72 | 0.47 |
| 6 | 2.72 | 1.278 | 3.854 | 1.621 | 2.576 | 2.233 | 66 | 0.27 |
| 7 | 2.72 | 1.621 | 2.343 | 1.721 | 0.721 | 0.621 | 83 | 0.34 |
| 8 | 2.72 | 1.173 | 2.059 | 0.540 | 0.886 | 1.518 | 72 | 0.30 |
| 9 | 2.72 | 1.621 | 2.726 | 0.532 | 1.105 | 2.194 | 64 | 0.41 |
| 10 | 2.73 | 1.619 | 2.214 | 1.088 | 0.594 | 1.126 | 206 | 1.01 |
| 11 | 2.75 | 1.173 | 1.529 | 0.000 | 0.356 | 1.529 | 63 | 0.19 |
| 12 | 2.75 | 1.619 | 3.884 | 1.114 | 2.265 | 2.769 | 81 | 0.26 |
| 13 | 2.75 | 1.088 | 1.597 | 0.540 | 0.508 | 1.057 | 69 | 0.96 |
| 14 | 2.78 | 0.000 | 2.349 | 0.000 | 2.349 | 2.349 | 65 | 0.16 |
| 15 | 2.79 | 1.620 | 3.198 | 1.594 | 1.578 | 1.604 | 104 | 0.37 |
| 16 | 2.80 | 1.722 | 1.988 | 0.540 | 0.265 | 1.447 | 84 | 0.35 |
| 17 | 2.83 | 1.722 | 1.835 | 0.000 | 0.113 | 1.835 | 105 | 0.32 |
| 18 | 2.84 | 0.530 | 1.151 | 0.541 | 0.621 | 0.610 | 60 | 0.30 |
| 19 | 2.85 | 0.532 | 0.954 | 0.542 | 0.421 | 0.412 | 54 | 0.31 |
| 20 | 2.85 | 1.088 | 1.319 | 0.002 | 0.231 | 1.317 | 53 | 0.99 |
| 21 | 2.89 | 1.173 | 1.742 | 0.532 | 0.569 | 1.210 | 79 | 0.28 |
| 22 | 2.90 | 1.620 | 3.263 | 1.115 | 1.643 | 2.149 | 72 | 0.23 |
| 23 | 2.98 | 1.596 | 4.129 | 1.115 | 2.533 | 3.014 | 89 | 0.49 |
| 24 | 2.99 | 1.278 | 3.714 | 1.622 | 2.436 | 2.092 | 56 | 0.24 |
| 25 | 3.06 | 1.620 | 2.760 | 1.087 | 1.140 | 1.672 | 179 | 0.95 |
| 26 | 3.07 | 1.173 | 3.836 | 1.722 | 2.662 | 2.114 | 156 | 0.33 |
| 27 | 3.10 | 1.278 | 4.653 | 1.594 | 3.375 | 3.059 | 88 | 0.48 |
| 28 | 3.24 | 1.620 | 3.744 | 1.594 | 2.124 | 2.149 | 66 | 0.52 |
| 29 | 3.26 | 1.620 | 4.686 | 1.620 | 3.066 | 3.066 | 124 | 0.27 |
| 30 | 3.29 | 1.278 | 5.265 | 1.114 | 3.987 | 4.151 | 76 | 0.22 |
| 31 | 3.31 | 0.530 | 1.995 | 0.000 | 1.466 | 1.995 | 64 | 0.29 |
| 32 | 3.32 | 1.618 | 5.334 | 1.622 | 3.716 | 3.712 | 116 | 0.28 |
| 33 | 3.33 | 1.088 | 4.058 | 1.722 | 2.970 | 2.336 | 84 | 1.04 |
| 34 | 3.34 | did not converge |  |  |  |  |  |  |

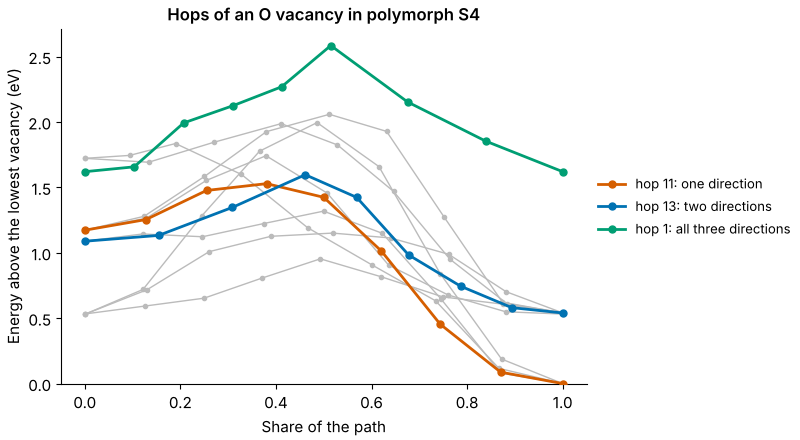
The energy along the ten lowest hops of an O vacancy in polymorph S4, and 1 more that opens a way across, with a point for each image of the band. The coloured ones are those that first open a way across the crystal.

The ends also give a vacancy's energy on each kind of site. Where the lowest and highest differ, the vacancy can relax in more than one way.

| Atoms | Lowest end (eV) | Highest end (eV) |
| --- | --- | --- |
| 19 and 22 | 0.000 | 0.002 |
| 14, 15, 20 and 21 | 0.530 | 0.542 |
| 13 and 16 | 1.087 | 1.088 |
| 23 and 24 | 1.114 | 1.115 |
| 7 and 8 | 1.172 | 1.173 |
| 1 and 2 | 1.278 | 1.278 |
| 3, 6, 9 and 12 | 1.594 | 1.621 |
| 4, 5, 10 and 11 | 1.618 | 1.622 |
| 17 and 18 | 1.721 | 1.722 |

An easy hop may only rattle a vacancy between two sites. So the hops and their copies under the symmetry were added in order of their saddles, until they joined a site to its own image in another cell. That saddle, measured from the lowest vacancy, is the barrier to crossing the crystal.

| Crosses | Barrier (eV) | Set by hop |
| --- | --- | --- |
| along [1 0 0] | 1.529 | 11 |
| within the (0 0 1) planes | 1.597 | 13 |
| in all three directions | 2.585 | 1 |

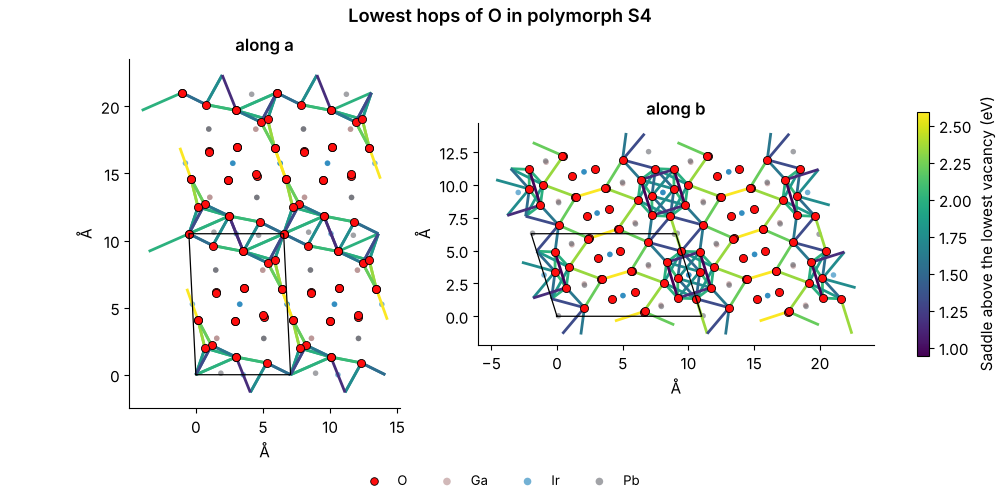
The O sites of polymorph S4 (outlined) and the hops between them whose saddles lie at most 2.58 eV above the lowest vacancy, drawn as straight lines and coloured by that height. They cross the crystal in all three directions. The black outline is the smallest cell (a, b, c = 6.58, 7.06, 11.02 Å; α, β, γ = 93°, 107°, 90°), whose axes needn't be the conventional cell's. Hops that overlap in projection may lie at different depths.

A vacancy's strain and charge reach its images, so the limiting hops were found again in 3×3×2 cells (720 sites, 18.8 Å wide). The largest of the changes in a hop's forward barrier, its backward barrier and its saddle's height above the band's lowest point is taken as the error, or 0.01 eV if it's less.

| Hop | The band's energies in the larger box (eV) | Forward and back there (eV) | In the first box (eV) |
| --- | --- | --- | --- |
| 1 | 0.000, 0.160, 0.517, 0.599, 0.910, 0.604, 0.517, 0.168, -0.001 | 0.910, 0.911 | 0.965, 0.964 |
| 11 | 0.000, 0.082, 0.319, 0.378, 0.274, -0.161, -0.724, -1.071, -1.150 | 0.378, 1.528 | 0.356, 1.529 |
| 13 | 0.000, 0.056, 0.261, 0.504, 0.344, -0.089, -0.317, -0.473, -0.508 | 0.504, 1.012 | 0.508, 1.057 |

An O vacancy crosses the crystal along [1 0 0] over 1.53 ± 0.02 eV, within the (0 0 1) planes over 1.60 ± 0.04 eV and in all three directions over 2.58 ± 0.05 eV. The error is the change in the limiting hop's own barrier in a larger box,
  though a way in more directions may need an earlier row's hop too, and share its error. It leaves out any change in that hop's height above the lowest vacancy, and the potential's own error. Of the 34 bands, 1 did not converge and is left out, so an easier way may exist.

With no vacancies put in, no diffusion of O through the framework was resolved in 40 ps at up to 1875 K.

No run with vacancies was made.

Further known sources of error: forms, sites, paths or phases that the search missed.

## Valence photoemission of Ga2Ir3Pb3O12, polymorph S4

An X-ray ejects a valence electron from close to a nucleus, where its orbital is much as in the free atom. So the spectrum is the density of filled states, with each element's s, p, d and f parts weighted by that atomic shell's cross-section: I(E) = Σ (σ/s) × D(E), with s the share that is explained below. The weights fall at different rates as the photons harden, so two photon energies tell the orbitals apart.

The states are from r²SCAN, at a cutoff of 500 eV, on the structure that r²SCAN+rVV10 relaxed, and are repeated in LAK, a meta-GGA of another design, for an error bar. Their energies are Kohn–Sham levels, which put localised bands at too small a binding energy. Spin–orbit splitting, satellites, lifetimes and the angle of emission are left out. Spectra are broadened to 0.6 eV at half height.

A cross-section is for a whole electron, while D(E) counts only the part of each state that lies inside the atoms' spheres. So each cross-section is divided by the share of the free atom's orbital that lies inside the same sphere. That is rough where the share is small, as for a cation's empty outer shells.

Nothing bound by more than 34 eV is shown.

Polymorph S4 has the space group C2/m and 40 atoms in its cell. Taken as metals: Ga2Ir3Pb3O12, Ir4Pb4O13, Ir.

Spins in S4 are parallel (ferromagnetic), as relaxed, which need not be the lowest order. No phase here has a Hubbard U.

For reference, Ir4Pb4O13, Ga2O3, PbO and Ir are relaxed in the same way and put through the same calculation. They made up the lowest mixture of competing phases at 0 K in the learned potential of the structure search. DFT may favour another mixture, so a sample that split could hold other phases, with other spectra.

The cross-sections are calculated for free atoms in their ground configurations, in the Hartree–Fock–Slater model, without relativity. For each electron of a shell l they are σ = (4π²αω/3)[l R(l − 1)² + (l + 1) R(l + 1)²]/(2l + 1), with R the radial dipole integral to the continuum. Each orbital is given the cross-section of the element's outermost shell of that kind. Where the filled s or p shell beneath is in the valence too, states within 6 eV of that deep band's peak are given the deep shell's cross-section instead. A d or f part with no such shell in the valence is mostly the neighbours' tails, and gets no weight.

| Shell | Level in the free atom (eV) | Barns per electron at 1.5 keV | Barns per electron at 6 keV | Radius set for the sphere (Å) | Share inside it |
| --- | --- | --- | --- | --- | --- |
| O 2s | -29.2 | 934 | 18.3 | 0.85 | 0.85 |
| O 2p | -14.2 | 63.5 | 0.31 | 0.85 | 0.778 |
| Ga 4s | -11.4 | 585 | 32.7 | 1.22 | 0.576 |
| Ga 4p | -4.9 | 236 | 5.33 | 1.22 | 0.267 |
| Ga 3d | -27.8 | 1440 | 7.24 | 1.22 | 0.994 |
| Ir 6s | -7.2 | 319 | 24.6 | 1.41 | 0.365 |
| Ir 6p | -3.5 | 125 | 8.67 | 1.41 | 0.111 |
| Ir 5d | -13.3 | 2280 | 78.9 | 1.41 | 0.937 |
| Pb 6s | -12.1 | 567 | 44.1 | 1.45 | 0.658 |
| Pb 6p | -5.8 | 339 | 24.6 | 1.45 | 0.385 |
| Pb 5d | -30.8 | 3830 | 153 | 1.45 | 0.992 |

### Ga2Ir3Pb3O12, polymorph S4

In r²SCAN, on a 6×6×4 mesh, the Fermi level is at 6.3413 eV. The settings and the last cycles are below, and then, as a sample of VASP's projections, those of the highest filled band of spin up at the first k-point. The atoms are 24 O, 4 Ga, 6 Ir, 6 Pb, in that order.

```
ENCUT = 500
ISMEAR = 0
SIGMA = 0.1
ISPIN = 2
METAGGA = R2SCAN
LORBIT = 1
RWIGS = 0.85 1.22 1.41 1.45

       N       E                     dE             d eps       ncg     rms          rms(c)
DAV:  20    -0.892815834017E+03    0.20164E-03   -0.36357E-04 91590   0.875E-02    0.796E-02
DAV:  21    -0.892815870703E+03   -0.36685E-04   -0.93272E-05 60480   0.505E-02
   1 F= -.89281587E+03 E0= -.89278175E+03  d E =-.682341E-01  mag=     0.5575

band   197 # energy    6.30632260 # occ.  0.68978659
ion      s     py     pz     px    dxy    dyz    dz2    dxz  x2-y2  fy3x2   fxyz   fyz2    fz3   fxz2   fzx2    fx3    tot
    1  0.001  0.000  0.000  0.001  0.000  0.000  0.001  0.000  0.000  0.000  0.000  0.000  0.000  0.000  0.000  0.000  0.004
    2  0.001  0.000  0.000  0.001  0.000  0.000  0.001  0.000  0.000  0.000  0.000  0.000  0.000  0.000  0.000  0.000  0.004
    3  0.000  0.000  0.002  0.001  0.000  0.000  0.000  0.000  0.000  0.000  0.000  0.000  0.000  0.000  0.000  0.000  0.003
    4  0.000  0.000  0.017  0.006  0.000  0.000  0.000  0.000  0.000  0.000  0.000  0.000  0.000  0.000  0.000  0.000  0.023
    5  0.000  0.000  0.017  0.006  0.000  0.000  0.000  0.000  0.000  0.000  0.000  0.000  0.000  0.000  0.000  0.000  0.023
    6  0.000  0.000  0.002  0.001  0.000  0.000  0.000  0.000  0.000  0.000  0.000  0.000  0.000  0.000  0.000  0.000  0.003
    7  0.002  0.000  0.000  0.001  0.000  0.000  0.000  0.000  0.000  0.000  0.000  0.000  0.000  0.000  0.000  0.000  0.004
    8  0.002  0.000  0.000  0.001  0.000  0.000  0.000  0.000  0.000  0.000  0.000  0.000  0.000  0.000  0.000  0.000  0.004
    9  0.000  0.000  0.002  0.001  0.000  0.000  0.000  0.000  0.000  0.000  0.000  0.000  0.000  0.000  0.000  0.000  0.003
   10  0.000  0.000  0.017  0.006  0.000  0.000  0.000  0.000  0.000  0.000  0.000  0.000  0.000  0.000  0.000  0.000  0.023
   11  0.000  0.000  0.017  0.006  0.000  0.000  0.000  0.000  0.000  0.000  0.000  0.000  0.000  0.000  0.000  0.000  0.023
   12  0.000  0.000  0.002  0.001  0.000  0.000  0.000  0.000  0.000  0.000  0.000  0.000  0.000  0.000  0.000  0.000  0.003
   13  0.000  0.000  0.001  0.002  0.000  0.000  0.000  0.000  0.000  0.000  0.000  0.000  0.000  0.000  0.000  0.000  0.003
   14  0.000  0.008  0.005  0.017  0.000  0.000  0.000  0.000  0.000  0.000  0.000  0.000  0.000  0.000  0.000  0.000  0.031
   15  0.000  0.008  0.005  0.017  0.000  0.000  0.000  0.000  0.000  0.000  0.000  0.000  0.000  0.000  0.000  0.000  0.031
   16  0.000  0.000  0.001  0.002  0.000  0.000  0.000  0.000  0.000  0.000  0.000  0.000  0.000  0.000  0.000  0.000  0.003
   17  0.000  0.000  0.003  0.001  0.000  0.000  0.000  0.000  0.000  0.000  0.000  0.000  0.000  0.000  0.000  0.000  0.004
   18  0.000  0.000  0.003  0.001  0.000  0.000  0.000  0.000  0.000  0.000  0.000  0.000  0.000  0.000  0.000  0.000  0.004
   19  0.001  0.000  0.000  0.000  0.000  0.000  0.000  0.000  0.000  0.000  0.000  0.000  0.000  0.000  0.000  0.000  0.001
   20  0.000  0.008  0.005  0.017  0.000  0.000  0.000  0.000  0.000  0.000  0.000  0.000  0.000  0.000  0.000  0.000  0.031
   21  0.000  0.008  0.005  0.017  0.000  0.000  0.000  0.000  0.000  0.000  0.000  0.000  0.000  0.000  0.000  0.000  0.031
   22  0.001  0.000  0.000  0.000  0.000  0.000  0.000  0.000  0.000  0.000  0.000  0.000  0.000  0.000  0.000  0.000  0.001
   23  0.003  0.000  0.000  0.015  0.000  0.000  0.000  0.000  0.000  0.000  0.000  0.000  0.000  0.000  0.000  0.000  0.019
   24  0.003  0.000  0.000  0.015  0.000  0.000  0.000  0.000  0.000  0.000  0.000  0.000  0.000  0.000  0.000  0.000  0.019
   25  0.000  0.000  0.000  0.000  0.000  0.000  0.001  0.000  0.000  0.000  0.000  0.000  0.000  0.000  0.000  0.000  0.002
   26  0.000  0.000  0.000  0.000  0.000  0.000  0.001  0.000  0.000  0.000  0.000  0.000  0.000  0.000  0.000  0.000  0.002
   27  0.000  0.000  0.000  0.000  0.000  0.000  0.001  0.000  0.000  0.000  0.000  0.000  0.000  0.000  0.000  0.000  0.002
   28  0.000  0.000  0.000  0.000  0.000  0.000  0.001  0.000  0.000  0.000  0.000  0.000  0.000  0.000  0.000  0.000  0.002
   29  0.001  0.000  0.000  0.000  0.000  0.000  0.000  0.037  0.016  0.000  0.000  0.000  0.000  0.000  0.000  0.000  0.054
   30  0.002  0.000  0.000  0.000  0.000  0.000  0.013  0.055  0.024  0.000  0.000  0.000  0.000  0.000  0.000  0.000  0.095
   31  0.002  0.000  0.000  0.000  0.000  0.000  0.013  0.055  0.024  0.000  0.000  0.000  0.000  0.000  0.000  0.000  0.095
   32  0.001  0.000  0.000  0.000  0.000  0.000  0.000  0.037  0.016  0.000  0.000  0.000  0.000  0.000  0.000  0.000  0.054
   33  0.000  0.000  0.000  0.000  0.000  0.000  0.001  0.013  0.146  0.000  0.000  0.000  0.000  0.000  0.000  0.000  0.160
   34  0.000  0.000  0.000  0.000  0.000  0.000  0.004  0.019  0.004  0.000  0.000  0.000  0.000  0.000  0.000  0.000  0.027
   35  0.007  0.001  0.001  0.001  0.000  0.000  0.000  0.000  0.000  0.000  0.000  0.000  0.000  0.000  0.000  0.000  0.010
   36  0.007  0.001  0.001  0.001  0.000  0.000  0.000  0.000  0.000  0.000  0.000  0.000  0.000  0.000  0.000  0.000  0.010
   37  0.007  0.001  0.001  0.001  0.000  0.000  0.000  0.000  0.000  0.000  0.000  0.000  0.000  0.000  0.000  0.000  0.010
   38  0.007  0.001  0.001  0.001  0.000  0.000  0.000  0.000  0.000  0.000  0.000  0.000  0.000  0.000  0.000  0.000  0.010
   39  0.014  0.000  0.000  0.002  0.000  0.000  0.000  0.000  0.000  0.000  0.000  0.000  0.000  0.000  0.000  0.000  0.017
   40  0.014  0.000  0.000  0.002  0.000  0.000  0.000  0.000  0.000  0.000  0.000  0.000  0.000  0.000  0.000  0.000  0.017
tot    0.078  0.039  0.107  0.147  0.001  0.001  0.038  0.217  0.233  0.000  0.000  0.000  0.000  0.000  0.000  0.001  0.864
```

In LAK, on a 6×6×4 mesh, the Fermi level is at 6.6230 eV. The settings and the last cycles are below, and then, as a sample of VASP's projections, those of the highest filled band of spin up at the first k-point. The atoms are 24 O, 4 Ga, 6 Ir, 6 Pb, in that order.

```
ENCUT = 500
ISMEAR = 0
SIGMA = 0.1
ISPIN = 2
METAGGA = LAK
LORBIT = 1
RWIGS = 0.85 1.22 1.41 1.45

       N       E                     dE             d eps       ncg     rms          rms(c)
DAV:  37     0.518055415333E+03   -0.51717E-04   -0.10492E-04 57615   0.388E-02    0.623E-02
DAV:  38     0.518055406849E+03   -0.84847E-05   -0.64037E-05 44910   0.365E-02
   1 F= 0.51805541E+03 E0= 0.51808849E+03  d E =-.661666E-01  mag=     0.8100

band   198 # energy    6.59000140 # occ.  0.67953838
ion      s     py     pz     px    dxy    dyz    dz2    dxz  x2-y2  fy3x2   fxyz   fyz2    fz3   fxz2   fzx2    fx3    tot
    1  0.000  0.063  0.000  0.000  0.000  0.000  0.000  0.000  0.000  0.000  0.000  0.000  0.000  0.000  0.000  0.000  0.064
    2  0.000  0.063  0.000  0.000  0.000  0.000  0.000  0.000  0.000  0.000  0.000  0.000  0.000  0.000  0.000  0.000  0.064
    3  0.000  0.000  0.000  0.000  0.000  0.000  0.000  0.000  0.000  0.000  0.000  0.000  0.000  0.000  0.000  0.000  0.001
    4  0.000  0.000  0.000  0.000  0.000  0.000  0.000  0.000  0.000  0.000  0.000  0.000  0.000  0.000  0.000  0.000  0.000
    5  0.000  0.000  0.000  0.000  0.000  0.000  0.000  0.000  0.000  0.000  0.000  0.000  0.000  0.000  0.000  0.000  0.000
    6  0.000  0.000  0.000  0.000  0.000  0.000  0.000  0.000  0.000  0.000  0.000  0.000  0.000  0.000  0.000  0.000  0.001
    7  0.000  0.000  0.000  0.000  0.000  0.000  0.000  0.000  0.000  0.000  0.000  0.000  0.000  0.000  0.000  0.000  0.000
    8  0.000  0.000  0.000  0.000  0.000  0.000  0.000  0.000  0.000  0.000  0.000  0.000  0.000  0.000  0.000  0.000  0.000
    9  0.000  0.000  0.000  0.000  0.000  0.000  0.000  0.000  0.000  0.000  0.000  0.000  0.000  0.000  0.000  0.000  0.001
   10  0.000  0.000  0.000  0.000  0.000  0.000  0.000  0.000  0.000  0.000  0.000  0.000  0.000  0.000  0.000  0.000  0.000
   11  0.000  0.000  0.000  0.000  0.000  0.000  0.000  0.000  0.000  0.000  0.000  0.000  0.000  0.000  0.000  0.000  0.000
   12  0.000  0.000  0.000  0.000  0.000  0.000  0.000  0.000  0.000  0.000  0.000  0.000  0.000  0.000  0.000  0.000  0.001
   13  0.000  0.000  0.000  0.000  0.000  0.000  0.000  0.000  0.000  0.000  0.000  0.000  0.000  0.000  0.000  0.000  0.000
   14  0.000  0.000  0.000  0.000  0.000  0.000  0.000  0.000  0.000  0.000  0.000  0.000  0.000  0.000  0.000  0.000  0.000
   15  0.000  0.000  0.000  0.000  0.000  0.000  0.000  0.000  0.000  0.000  0.000  0.000  0.000  0.000  0.000  0.000  0.000
   16  0.000  0.000  0.000  0.000  0.000  0.000  0.000  0.000  0.000  0.000  0.000  0.000  0.000  0.000  0.000  0.000  0.000
   17  0.000  0.000  0.000  0.000  0.000  0.000  0.000  0.000  0.000  0.000  0.000  0.000  0.000  0.000  0.000  0.000  0.000
   18  0.000  0.000  0.000  0.000  0.000  0.000  0.000  0.000  0.000  0.000  0.000  0.000  0.000  0.000  0.000  0.000  0.000
   19  0.000  0.000  0.000  0.000  0.000  0.000  0.000  0.000  0.000  0.000  0.000  0.000  0.000  0.000  0.000  0.000  0.000
   20  0.000  0.000  0.000  0.000  0.000  0.000  0.000  0.000  0.000  0.000  0.000  0.000  0.000  0.000  0.000  0.000  0.000
   21  0.000  0.000  0.000  0.000  0.000  0.000  0.000  0.000  0.000  0.000  0.000  0.000  0.000  0.000  0.000  0.000  0.000
   22  0.000  0.000  0.000  0.000  0.000  0.000  0.000  0.000  0.000  0.000  0.000  0.000  0.000  0.000  0.000  0.000  0.000
   23  0.000  0.069  0.000  0.000  0.000  0.000  0.000  0.000  0.000  0.000  0.000  0.000  0.000  0.000  0.000  0.000  0.070
   24  0.000  0.069  0.000  0.000  0.000  0.000  0.000  0.000  0.000  0.000  0.000  0.000  0.000  0.000  0.000  0.000  0.070
   25  0.000  0.000  0.000  0.000  0.000  0.000  0.000  0.000  0.000  0.000  0.000  0.000  0.000  0.000  0.000  0.000  0.000
   26  0.000  0.000  0.000  0.000  0.000  0.000  0.000  0.000  0.000  0.000  0.000  0.000  0.000  0.000  0.000  0.000  0.000
   27  0.000  0.000  0.000  0.000  0.000  0.000  0.000  0.000  0.000  0.000  0.000  0.000  0.000  0.000  0.000  0.000  0.000
   28  0.000  0.000  0.000  0.000  0.000  0.000  0.000  0.000  0.000  0.000  0.000  0.000  0.000  0.000  0.000  0.000  0.000
   29  0.000  0.000  0.000  0.000  0.018  0.146  0.000  0.000  0.000  0.000  0.000  0.000  0.000  0.000  0.000  0.000  0.164
   30  0.000  0.000  0.000  0.000  0.015  0.118  0.000  0.000  0.000  0.000  0.000  0.000  0.000  0.000  0.000  0.000  0.133
   31  0.000  0.000  0.000  0.000  0.015  0.118  0.000  0.000  0.000  0.000  0.000  0.000  0.000  0.000  0.000  0.000  0.133
   32  0.000  0.000  0.000  0.000  0.018  0.146  0.000  0.000  0.000  0.000  0.000  0.000  0.000  0.000  0.000  0.000  0.164
   33  0.000  0.000  0.000  0.000  0.001  0.003  0.000  0.000  0.000  0.000  0.000  0.000  0.000  0.000  0.000  0.000  0.004
   34  0.000  0.000  0.000  0.000  0.000  0.000  0.000  0.000  0.000  0.000  0.000  0.000  0.000  0.000  0.000  0.000  0.001
   35  0.000  0.004  0.000  0.000  0.001  0.000  0.000  0.000  0.000  0.001  0.000  0.000  0.000  0.000  0.000  0.000  0.006
   36  0.000  0.004  0.000  0.000  0.001  0.000  0.000  0.000  0.000  0.001  0.000  0.000  0.000  0.000  0.000  0.000  0.006
   37  0.000  0.004  0.000  0.000  0.001  0.000  0.000  0.000  0.000  0.001  0.000  0.000  0.000  0.000  0.000  0.000  0.006
   38  0.000  0.004  0.000  0.000  0.001  0.000  0.000  0.000  0.000  0.001  0.000  0.000  0.000  0.000  0.000  0.000  0.006
   39  0.000  0.000  0.000  0.000  0.000  0.000  0.000  0.000  0.000  0.000  0.000  0.000  0.000  0.000  0.000  0.000  0.000
   40  0.000  0.000  0.000  0.000  0.000  0.000  0.000  0.000  0.000  0.000  0.000  0.000  0.000  0.000  0.000  0.000  0.000
tot    0.000  0.283  0.001  0.000  0.073  0.533  0.000  0.000  0.000  0.003  0.000  0.001  0.000  0.000  0.000  0.000  0.895
```

The filled states of r²SCAN, per eV and atom, summed from VASP's projections with a Gaussian of standard deviation 0.15 eV, and the two spectra in barns per eV and atom, are below. Rows with next to no filled states are left out.

| Binding energy (eV) | O s | O p | Ga s | Ga p | Ga d | Ir s | Ir p | Ir d | Ir f | Pb s | Pb p | Pb d | At 1.5 keV | At 6 keV |
| --- | --- | --- | --- | --- | --- | --- | --- | --- | --- | --- | --- | --- | --- | --- |
| -0.4 | 0.000 | 0.001 | 0.000 | 0.000 | 0.000 | 0.000 | 0.000 | 0.001 | 0.000 | 0.000 | 0.000 | 0.000 | 29.6 | 1.07 |
| -0.2 | 0.000 | 0.011 | 0.000 | 0.000 | 0.000 | 0.000 | 0.000 | 0.019 | 0.000 | 0.002 | 0.001 | 0.000 | 104 | 3.73 |
| 0.0 | 0.001 | 0.052 | 0.000 | 0.000 | 0.000 | 0.000 | 0.001 | 0.087 | 0.001 | 0.007 | 0.005 | 0.001 | 237 | 8.47 |
| 0.2 | 0.002 | 0.087 | 0.001 | 0.001 | 0.001 | 0.001 | 0.001 | 0.157 | 0.001 | 0.010 | 0.007 | 0.001 | 387 | 13.7 |
| 0.4 | 0.002 | 0.095 | 0.001 | 0.001 | 0.001 | 0.001 | 0.001 | 0.204 | 0.001 | 0.007 | 0.009 | 0.001 | 506 | 17.9 |
| 0.6 | 0.001 | 0.095 | 0.001 | 0.001 | 0.001 | 0.001 | 0.001 | 0.232 | 0.001 | 0.005 | 0.010 | 0.001 | 589 | 20.7 |
| 0.8 | 0.001 | 0.099 | 0.001 | 0.001 | 0.001 | 0.002 | 0.002 | 0.248 | 0.001 | 0.004 | 0.009 | 0.001 | 663 | 23.3 |
| 1.0 | 0.001 | 0.111 | 0.001 | 0.002 | 0.001 | 0.003 | 0.004 | 0.299 | 0.002 | 0.004 | 0.007 | 0.001 | 742 | 26 |
| 1.2 | 0.001 | 0.106 | 0.002 | 0.002 | 0.002 | 0.005 | 0.004 | 0.335 | 0.002 | 0.005 | 0.006 | 0.001 | 777 | 27.3 |
| 1.4 | 0.001 | 0.086 | 0.002 | 0.002 | 0.001 | 0.006 | 0.003 | 0.301 | 0.002 | 0.007 | 0.005 | 0.001 | 713 | 25.2 |
| 1.6 | 0.001 | 0.073 | 0.001 | 0.001 | 0.001 | 0.004 | 0.001 | 0.222 | 0.001 | 0.012 | 0.005 | 0.001 | 561 | 20 |
| 1.8 | 0.001 | 0.079 | 0.000 | 0.000 | 0.001 | 0.001 | 0.001 | 0.133 | 0.001 | 0.018 | 0.006 | 0.001 | 382 | 13.9 |
| 2.0 | 0.001 | 0.088 | 0.000 | 0.000 | 0.001 | 0.000 | 0.001 | 0.060 | 0.002 | 0.020 | 0.006 | 0.001 | 242 | 9.04 |
| 2.2 | 0.001 | 0.144 | 0.000 | 0.001 | 0.002 | 0.000 | 0.001 | 0.038 | 0.003 | 0.021 | 0.006 | 0.002 | 178 | 6.66 |
| 2.4 | 0.002 | 0.275 | 0.000 | 0.002 | 0.006 | 0.000 | 0.003 | 0.039 | 0.005 | 0.021 | 0.007 | 0.003 | 175 | 6.31 |
| 2.6 | 0.002 | 0.402 | 0.001 | 0.003 | 0.008 | 0.001 | 0.005 | 0.043 | 0.006 | 0.019 | 0.008 | 0.004 | 194 | 6.75 |
| 2.8 | 0.002 | 0.436 | 0.001 | 0.004 | 0.008 | 0.001 | 0.007 | 0.047 | 0.007 | 0.016 | 0.009 | 0.005 | 212 | 7.26 |
| 3.0 | 0.002 | 0.427 | 0.001 | 0.005 | 0.007 | 0.001 | 0.008 | 0.048 | 0.007 | 0.015 | 0.009 | 0.005 | 227 | 7.76 |
| 3.2 | 0.003 | 0.439 | 0.001 | 0.007 | 0.007 | 0.001 | 0.010 | 0.055 | 0.008 | 0.015 | 0.010 | 0.006 | 241 | 8.29 |
| 3.4 | 0.004 | 0.422 | 0.002 | 0.007 | 0.007 | 0.002 | 0.011 | 0.059 | 0.008 | 0.014 | 0.011 | 0.005 | 249 | 8.64 |
| 3.6 | 0.004 | 0.400 | 0.002 | 0.008 | 0.007 | 0.002 | 0.011 | 0.058 | 0.008 | 0.012 | 0.012 | 0.005 | 249 | 8.73 |
| 3.8 | 0.004 | 0.397 | 0.002 | 0.008 | 0.006 | 0.002 | 0.013 | 0.057 | 0.008 | 0.011 | 0.014 | 0.004 | 244 | 8.63 |
| 4.0 | 0.004 | 0.367 | 0.002 | 0.008 | 0.006 | 0.002 | 0.013 | 0.054 | 0.008 | 0.010 | 0.013 | 0.004 | 236 | 8.38 |
| 4.2 | 0.004 | 0.324 | 0.002 | 0.009 | 0.006 | 0.003 | 0.012 | 0.051 | 0.008 | 0.009 | 0.013 | 0.003 | 227 | 8.09 |
| 4.4 | 0.005 | 0.290 | 0.002 | 0.010 | 0.006 | 0.003 | 0.013 | 0.050 | 0.007 | 0.010 | 0.011 | 0.003 | 222 | 7.99 |
| 4.6 | 0.005 | 0.272 | 0.003 | 0.011 | 0.006 | 0.003 | 0.012 | 0.052 | 0.006 | 0.011 | 0.010 | 0.003 | 227 | 8.22 |
| 4.8 | 0.006 | 0.260 | 0.003 | 0.011 | 0.006 | 0.004 | 0.012 | 0.058 | 0.005 | 0.013 | 0.010 | 0.003 | 239 | 8.75 |
| 5.0 | 0.006 | 0.257 | 0.004 | 0.010 | 0.005 | 0.006 | 0.013 | 0.066 | 0.005 | 0.013 | 0.010 | 0.003 | 254 | 9.35 |
| 5.2 | 0.006 | 0.255 | 0.004 | 0.010 | 0.005 | 0.007 | 0.013 | 0.068 | 0.005 | 0.012 | 0.009 | 0.003 | 267 | 9.88 |
| 5.4 | 0.005 | 0.252 | 0.003 | 0.009 | 0.005 | 0.008 | 0.014 | 0.076 | 0.004 | 0.010 | 0.008 | 0.003 | 284 | 10.5 |
| 5.6 | 0.005 | 0.263 | 0.003 | 0.009 | 0.004 | 0.008 | 0.016 | 0.084 | 0.004 | 0.010 | 0.008 | 0.003 | 303 | 11.2 |
| 5.8 | 0.006 | 0.275 | 0.004 | 0.010 | 0.004 | 0.010 | 0.017 | 0.090 | 0.004 | 0.012 | 0.009 | 0.003 | 321 | 11.9 |
| 6.0 | 0.006 | 0.265 | 0.004 | 0.010 | 0.004 | 0.010 | 0.015 | 0.094 | 0.004 | 0.012 | 0.010 | 0.003 | 329 | 12.2 |
| 6.2 | 0.006 | 0.249 | 0.004 | 0.010 | 0.004 | 0.011 | 0.013 | 0.095 | 0.003 | 0.011 | 0.010 | 0.003 | 332 | 12.3 |
| 6.4 | 0.005 | 0.240 | 0.005 | 0.010 | 0.004 | 0.012 | 0.011 | 0.097 | 0.003 | 0.009 | 0.009 | 0.003 | 340 | 12.5 |
| 6.6 | 0.005 | 0.248 | 0.005 | 0.011 | 0.003 | 0.013 | 0.011 | 0.106 | 0.002 | 0.008 | 0.010 | 0.003 | 357 | 13.1 |
| 6.8 | 0.005 | 0.245 | 0.004 | 0.010 | 0.003 | 0.013 | 0.009 | 0.117 | 0.002 | 0.007 | 0.010 | 0.003 | 377 | 13.7 |
| 7.0 | 0.004 | 0.247 | 0.003 | 0.009 | 0.003 | 0.013 | 0.007 | 0.137 | 0.002 | 0.007 | 0.010 | 0.002 | 379 | 13.7 |
| 7.2 | 0.003 | 0.214 | 0.002 | 0.007 | 0.002 | 0.012 | 0.006 | 0.121 | 0.001 | 0.006 | 0.008 | 0.002 | 336 | 12.2 |
| 7.4 | 0.003 | 0.146 | 0.003 | 0.005 | 0.002 | 0.010 | 0.005 | 0.076 | 0.001 | 0.004 | 0.006 | 0.001 | 260 | 9.52 |
| 7.6 | 0.003 | 0.102 | 0.009 | 0.004 | 0.002 | 0.008 | 0.003 | 0.048 | 0.001 | 0.005 | 0.003 | 0.001 | 204 | 7.67 |
| 7.8 | 0.005 | 0.116 | 0.015 | 0.003 | 0.002 | 0.011 | 0.003 | 0.053 | 0.001 | 0.009 | 0.002 | 0.001 | 192 | 7.56 |
| 8.0 | 0.005 | 0.116 | 0.020 | 0.003 | 0.002 | 0.010 | 0.004 | 0.048 | 0.001 | 0.020 | 0.002 | 0.001 | 210 | 8.67 |
| 8.2 | 0.005 | 0.147 | 0.031 | 0.003 | 0.002 | 0.014 | 0.003 | 0.057 | 0.001 | 0.036 | 0.002 | 0.001 | 239 | 10.3 |
| 8.4 | 0.005 | 0.174 | 0.035 | 0.003 | 0.002 | 0.018 | 0.003 | 0.073 | 0.001 | 0.042 | 0.002 | 0.002 | 246 | 10.9 |
| 8.6 | 0.003 | 0.111 | 0.020 | 0.002 | 0.001 | 0.009 | 0.001 | 0.046 | 0.001 | 0.049 | 0.002 | 0.001 | 206 | 9.52 |
| 8.8 | 0.002 | 0.059 | 0.009 | 0.001 | 0.001 | 0.003 | 0.001 | 0.020 | 0.001 | 0.054 | 0.001 | 0.001 | 154 | 7.71 |
| 9.0 | 0.003 | 0.052 | 0.005 | 0.000 | 0.001 | 0.002 | 0.000 | 0.016 | 0.001 | 0.071 | 0.002 | 0.001 | 124 | 6.82 |
| 9.2 | 0.003 | 0.045 | 0.003 | 0.000 | 0.001 | 0.002 | 0.000 | 0.015 | 0.001 | 0.068 | 0.002 | 0.001 | 111 | 6.46 |
| 9.4 | 0.004 | 0.031 | 0.001 | 0.000 | 0.001 | 0.001 | 0.000 | 0.009 | 0.001 | 0.069 | 0.001 | 0.001 | 103 | 6.24 |
| 9.6 | 0.005 | 0.031 | 0.001 | 0.000 | 0.001 | 0.002 | 0.000 | 0.007 | 0.001 | 0.087 | 0.001 | 0.001 | 91.4 | 5.74 |
| 9.8 | 0.003 | 0.021 | 0.000 | 0.000 | 0.001 | 0.001 | 0.000 | 0.005 | 0.000 | 0.057 | 0.001 | 0.001 | 65.6 | 4.17 |
| 10.0 | 0.001 | 0.005 | 0.000 | 0.000 | 0.000 | 0.000 | 0.000 | 0.002 | 0.000 | 0.014 | 0.000 | 0.000 | 32.3 | 2.05 |
| 10.2 | 0.000 | 0.000 | 0.000 | 0.000 | 0.000 | 0.000 | 0.000 | 0.000 | 0.000 | 0.001 | 0.000 | 0.000 | 10 | 0.635 |
| 14.0 | 0.001 | 0.000 | 0.000 | 0.000 | 0.011 | 0.000 | 0.000 | 0.000 | 0.000 | 0.000 | 0.000 | 0.000 | 126 | 0.845 |
| 14.2 | 0.009 | 0.002 | 0.000 | 0.000 | 0.148 | 0.000 | 0.000 | 0.000 | 0.000 | 0.000 | 0.000 | 0.002 | 440 | 2.78 |
| 14.4 | 0.026 | 0.007 | 0.001 | 0.001 | 0.566 | 0.001 | 0.001 | 0.001 | 0.000 | 0.000 | 0.000 | 0.004 | 1040 | 6.18 |
| 14.6 | 0.024 | 0.012 | 0.000 | 0.000 | 1.385 | 0.001 | 0.001 | 0.002 | 0.000 | 0.000 | 0.000 | 0.003 | 1700 | 9.53 |
| 14.8 | 0.013 | 0.015 | 0.000 | 0.000 | 1.735 | 0.000 | 0.001 | 0.002 | 0.000 | 0.000 | 0.000 | 0.003 | 1800 | 9.8 |
| 15.0 | 0.003 | 0.009 | 0.000 | 0.000 | 0.718 | 0.000 | 0.000 | 0.000 | 0.000 | 0.000 | 0.000 | 0.001 | 1190 | 6.42 |
| 15.2 | 0.000 | 0.003 | 0.000 | 0.000 | 0.135 | 0.000 | 0.000 | 0.000 | 0.000 | 0.000 | 0.000 | 0.000 | 494 | 2.64 |
| 15.4 | 0.000 | 0.000 | 0.000 | 0.000 | 0.008 | 0.000 | 0.000 | 0.000 | 0.000 | 0.000 | 0.000 | 0.000 | 129 | 0.689 |
| 16.0 | 0.000 | 0.000 | 0.000 | 0.000 | 0.000 | 0.000 | 0.000 | 0.000 | 0.000 | 0.000 | 0.000 | 0.002 | 104 | 4.07 |
| 16.2 | 0.004 | 0.000 | 0.000 | 0.000 | 0.000 | 0.000 | 0.000 | 0.000 | 0.000 | 0.000 | 0.000 | 0.037 | 437 | 17.1 |
| 16.4 | 0.015 | 0.001 | 0.000 | 0.000 | 0.004 | 0.000 | 0.001 | 0.001 | 0.000 | 0.000 | 0.000 | 0.215 | 1240 | 48.8 |
| 16.6 | 0.023 | 0.003 | 0.000 | 0.000 | 0.009 | 0.000 | 0.001 | 0.001 | 0.000 | 0.000 | 0.000 | 0.638 | 2490 | 98.2 |
| 16.8 | 0.021 | 0.003 | 0.000 | 0.000 | 0.007 | 0.000 | 0.000 | 0.001 | 0.000 | 0.000 | 0.000 | 1.032 | 3850 | 152 |
| 17.0 | 0.031 | 0.004 | 0.000 | 0.000 | 0.003 | 0.000 | 0.001 | 0.002 | 0.000 | 0.000 | 0.000 | 1.248 | 5080 | 201 |
| 17.2 | 0.035 | 0.005 | 0.000 | 0.000 | 0.003 | 0.000 | 0.001 | 0.003 | 0.000 | 0.000 | 0.000 | 1.831 | 5660 | 224 |
| 17.4 | 0.013 | 0.003 | 0.000 | 0.000 | 0.001 | 0.000 | 0.000 | 0.001 | 0.000 | 0.000 | 0.000 | 1.435 | 4690 | 186 |
| 17.6 | 0.003 | 0.001 | 0.000 | 0.000 | 0.000 | 0.000 | 0.000 | 0.000 | 0.000 | 0.000 | 0.000 | 0.513 | 2630 | 105 |
| 17.8 | 0.001 | 0.000 | 0.000 | 0.000 | 0.000 | 0.000 | 0.000 | 0.000 | 0.000 | 0.000 | 0.000 | 0.073 | 961 | 38.2 |
| 18.0 | 0.000 | 0.000 | 0.000 | 0.000 | 0.000 | 0.000 | 0.000 | 0.000 | 0.000 | 0.000 | 0.000 | 0.003 | 222 | 8.82 |
| 18.8 | 0.002 | 0.000 | 0.000 | 0.000 | 0.000 | 0.000 | 0.000 | 0.000 | 0.000 | 0.000 | 0.000 | 0.000 | 32.4 | 0.84 |
| 19.0 | 0.033 | 0.000 | 0.000 | 0.000 | 0.001 | 0.000 | 0.001 | 0.000 | 0.001 | 0.000 | 0.000 | 0.004 | 115 | 2.91 |
| 19.2 | 0.165 | 0.000 | 0.000 | 0.001 | 0.005 | 0.000 | 0.005 | 0.001 | 0.002 | 0.001 | 0.001 | 0.015 | 258 | 6.42 |
| 19.4 | 0.302 | 0.000 | 0.001 | 0.003 | 0.012 | 0.000 | 0.006 | 0.006 | 0.002 | 0.001 | 0.001 | 0.023 | 398 | 9.74 |
| 19.6 | 0.322 | 0.000 | 0.000 | 0.003 | 0.013 | 0.002 | 0.005 | 0.011 | 0.002 | 0.001 | 0.001 | 0.021 | 481 | 11.6 |
| 19.8 | 0.330 | 0.001 | 0.001 | 0.004 | 0.013 | 0.002 | 0.005 | 0.012 | 0.003 | 0.001 | 0.001 | 0.017 | 548 | 12.9 |
| 20.0 | 0.459 | 0.001 | 0.001 | 0.007 | 0.019 | 0.002 | 0.008 | 0.016 | 0.003 | 0.001 | 0.001 | 0.017 | 640 | 15 |
| 20.2 | 0.539 | 0.001 | 0.003 | 0.008 | 0.022 | 0.003 | 0.011 | 0.018 | 0.004 | 0.002 | 0.002 | 0.021 | 710 | 16.7 |
| 20.4 | 0.493 | 0.001 | 0.007 | 0.005 | 0.013 | 0.004 | 0.012 | 0.016 | 0.004 | 0.003 | 0.002 | 0.021 | 709 | 17.1 |
| 20.6 | 0.492 | 0.001 | 0.010 | 0.003 | 0.006 | 0.005 | 0.013 | 0.017 | 0.004 | 0.003 | 0.002 | 0.020 | 638 | 15.7 |
| 20.8 | 0.346 | 0.000 | 0.007 | 0.001 | 0.003 | 0.008 | 0.008 | 0.013 | 0.002 | 0.003 | 0.002 | 0.015 | 505 | 12.7 |
| 21.0 | 0.223 | 0.000 | 0.002 | 0.001 | 0.001 | 0.011 | 0.004 | 0.008 | 0.001 | 0.002 | 0.001 | 0.010 | 359 | 9.16 |
| 21.2 | 0.164 | 0.000 | 0.001 | 0.000 | 0.001 | 0.010 | 0.002 | 0.006 | 0.001 | 0.002 | 0.001 | 0.007 | 244 | 6.31 |
| 21.4 | 0.104 | 0.000 | 0.001 | 0.000 | 0.000 | 0.007 | 0.001 | 0.003 | 0.000 | 0.002 | 0.001 | 0.003 | 156 | 4.04 |
| 21.6 | 0.058 | 0.000 | 0.001 | 0.000 | 0.000 | 0.005 | 0.000 | 0.001 | 0.000 | 0.001 | 0.000 | 0.001 | 86 | 2.22 |
| 21.8 | 0.016 | 0.000 | 0.000 | 0.000 | 0.000 | 0.001 | 0.000 | 0.000 | 0.000 | 0.000 | 0.000 | 0.000 | 37 | 0.955 |
| 22.0 | 0.001 | 0.000 | 0.000 | 0.000 | 0.000 | 0.000 | 0.000 | 0.000 | 0.000 | 0.000 | 0.000 | 0.000 | 11.1 | 0.285 |

The peaks at 1.5 keV are below. A peak's place in LAK is the energy that has the same share of the electrons above it.

| Phase | Binding energy (eV) | In LAK (eV) | Height (b/eV per atom) | Made of |
| --- | --- | --- | --- | --- |
| S4 | 1.2 ± <0.1 | 1.2 | 777 | Ir d 95% |
| S4 | 6.9 ± <0.1 | 6.9 | 382 | Ir d 78% |
| S4 | 8.3 ± <0.1 | 8.3 | 248 | Ir d 58%, Pb s 13%, Ga s 12% |
| S4 | 14.7 ± 0.1 | 14.8 | 1850 | Ga d 98% |
| S4 | 17.2 ± 0.2 | 17.4 | 5660 | Pb d 99% |
| S4 | 20.3 ± 0.5 | 20.8 | 718 | O s 76%, Pb d 11% |

### Ir4Pb4O13, a competing phase

In r²SCAN, on a 6×6×6 mesh, the Fermi level is at 6.0578 eV. The settings and the last cycles are below, and then, as a sample of VASP's projections, those of the highest filled band at the first k-point. The atoms are 13 O, 4 Ir, 4 Pb, in that order.

```
ENCUT = 500
ISMEAR = 0
SIGMA = 0.1
METAGGA = R2SCAN
LORBIT = 1
RWIGS = 0.85 1.41 1.45

       N       E                     dE             d eps       ncg     rms          rms(c)
DAV:   6    -0.537748945488E+03    0.61976E-04   -0.54884E-04  5832   0.137E-01    0.109E-01
DAV:   7    -0.537748963666E+03   -0.18177E-04   -0.12427E-04  4832   0.744E-02
   1 F= -.53774896E+03 E0= -.53773789E+03  d E =-.221571E-01

band   105 # energy    5.69476691 # occ.  1.99999972
ion      s     py     pz     px    dxy    dyz    dz2    dxz  x2-y2  fy3x2   fxyz   fyz2    fz3   fxz2   fzx2    fx3    tot
    1  0.000  0.007  0.000  0.000  0.000  0.000  0.000  0.000  0.000  0.000  0.000  0.000  0.000  0.000  0.000  0.000  0.008
    2  0.000  0.000  0.007  0.000  0.000  0.000  0.001  0.000  0.000  0.000  0.000  0.000  0.000  0.000  0.000  0.000  0.008
    3  0.000  0.000  0.000  0.007  0.000  0.000  0.000  0.000  0.000  0.000  0.000  0.000  0.000  0.000  0.000  0.000  0.008
    4  0.002  0.000  0.029  0.000  0.000  0.000  0.000  0.000  0.000  0.000  0.000  0.000  0.000  0.000  0.000  0.000  0.031
    5  0.002  0.000  0.000  0.029  0.000  0.000  0.000  0.000  0.000  0.000  0.000  0.000  0.000  0.000  0.000  0.000  0.031
    6  0.002  0.029  0.000  0.000  0.000  0.000  0.000  0.000  0.000  0.000  0.000  0.000  0.000  0.000  0.000  0.000  0.031
    7  0.000  0.000  0.007  0.000  0.000  0.000  0.001  0.000  0.000  0.000  0.000  0.000  0.000  0.000  0.000  0.000  0.008
    8  0.000  0.007  0.000  0.000  0.000  0.000  0.000  0.000  0.000  0.000  0.000  0.000  0.000  0.000  0.000  0.000  0.008
    9  0.000  0.000  0.000  0.007  0.000  0.000  0.000  0.000  0.000  0.000  0.000  0.000  0.000  0.000  0.000  0.000  0.008
   10  0.002  0.000  0.000  0.029  0.000  0.000  0.000  0.000  0.000  0.000  0.000  0.000  0.000  0.000  0.000  0.000  0.031
   11  0.002  0.000  0.029  0.000  0.000  0.000  0.000  0.000  0.000  0.000  0.000  0.000  0.000  0.000  0.000  0.000  0.031
   12  0.002  0.029  0.000  0.000  0.000  0.000  0.000  0.000  0.000  0.000  0.000  0.000  0.000  0.000  0.000  0.000  0.031
   13  0.007  0.000  0.000  0.000  0.000  0.000  0.000  0.000  0.000  0.000  0.000  0.000  0.000  0.000  0.000  0.000  0.007
   14  0.007  0.000  0.000  0.000  0.034  0.034  0.000  0.034  0.000  0.000  0.000  0.000  0.000  0.000  0.000  0.000  0.111
   15  0.007  0.000  0.000  0.000  0.034  0.034  0.000  0.034  0.000  0.000  0.000  0.000  0.000  0.000  0.000  0.000  0.112
   16  0.007  0.000  0.000  0.000  0.034  0.034  0.000  0.034  0.000  0.000  0.000  0.000  0.000  0.000  0.000  0.000  0.111
   17  0.007  0.000  0.000  0.000  0.034  0.034  0.000  0.034  0.000  0.000  0.000  0.000  0.000  0.000  0.000  0.000  0.111
   18  0.000  0.006  0.006  0.006  0.001  0.001  0.000  0.001  0.000  0.000  0.000  0.000  0.000  0.000  0.000  0.000  0.020
   19  0.000  0.006  0.006  0.006  0.001  0.001  0.000  0.001  0.000  0.000  0.000  0.000  0.000  0.000  0.000  0.000  0.020
   20  0.000  0.006  0.006  0.006  0.001  0.001  0.000  0.001  0.000  0.000  0.000  0.000  0.000  0.000  0.000  0.000  0.020
   21  0.000  0.006  0.006  0.006  0.001  0.001  0.000  0.001  0.000  0.000  0.000  0.000  0.000  0.000  0.000  0.000  0.020
tot    0.050  0.097  0.097  0.097  0.142  0.142  0.002  0.142  0.002  0.000  0.001  0.000  0.000  0.000  0.000  0.000  0.772
```

In LAK, on a 6×6×6 mesh, the Fermi level is at 6.3180 eV. The settings and the last cycles are below, and then, as a sample of VASP's projections, those of the highest filled band at the first k-point. The atoms are 13 O, 4 Ir, 4 Pb, in that order.

```
ENCUT = 500
ISMEAR = 0
SIGMA = 0.1
METAGGA = LAK
LORBIT = 1
RWIGS = 0.85 1.41 1.45

       N       E                     dE             d eps       ncg     rms          rms(c)
DAV:   9     0.333132779281E+03   -0.31301E-04   -0.54374E-05  3936   0.497E-02    0.136E-02
DAV:  10     0.333132779602E+03    0.32080E-06   -0.11529E-05  2776   0.418E-02
   1 F= 0.33313278E+03 E0= 0.33314371E+03  d E =-.218707E-01

band   105 # energy    5.98984711 # occ.  1.99999653
ion      s     py     pz     px    dxy    dyz    dz2    dxz  x2-y2  fy3x2   fxyz   fyz2    fz3   fxz2   fzx2    fx3    tot
    1  0.000  0.009  0.000  0.000  0.000  0.000  0.000  0.000  0.000  0.000  0.000  0.000  0.000  0.000  0.000  0.000  0.010
    2  0.000  0.000  0.009  0.000  0.000  0.000  0.000  0.000  0.000  0.000  0.000  0.000  0.000  0.000  0.000  0.000  0.010
    3  0.000  0.000  0.000  0.009  0.000  0.000  0.000  0.000  0.000  0.000  0.000  0.000  0.000  0.000  0.000  0.000  0.010
    4  0.002  0.000  0.029  0.000  0.000  0.000  0.000  0.000  0.000  0.000  0.000  0.000  0.000  0.000  0.000  0.000  0.031
    5  0.002  0.000  0.000  0.029  0.000  0.000  0.000  0.000  0.000  0.000  0.000  0.000  0.000  0.000  0.000  0.000  0.031
    6  0.002  0.029  0.000  0.000  0.000  0.000  0.000  0.000  0.000  0.000  0.000  0.000  0.000  0.000  0.000  0.000  0.031
    7  0.000  0.000  0.009  0.000  0.000  0.000  0.000  0.000  0.000  0.000  0.000  0.000  0.000  0.000  0.000  0.000  0.010
    8  0.000  0.009  0.000  0.000  0.000  0.000  0.000  0.000  0.000  0.000  0.000  0.000  0.000  0.000  0.000  0.000  0.010
    9  0.000  0.000  0.000  0.009  0.000  0.000  0.000  0.000  0.000  0.000  0.000  0.000  0.000  0.000  0.000  0.000  0.010
   10  0.002  0.000  0.000  0.029  0.000  0.000  0.000  0.000  0.000  0.000  0.000  0.000  0.000  0.000  0.000  0.000  0.031
   11  0.002  0.000  0.029  0.000  0.000  0.000  0.000  0.000  0.000  0.000  0.000  0.000  0.000  0.000  0.000  0.000  0.031
   12  0.002  0.029  0.000  0.000  0.000  0.000  0.000  0.000  0.000  0.000  0.000  0.000  0.000  0.000  0.000  0.000  0.031
   13  0.005  0.000  0.000  0.000  0.000  0.000  0.000  0.000  0.000  0.000  0.000  0.000  0.000  0.000  0.000  0.000  0.005
   14  0.008  0.000  0.000  0.000  0.036  0.036  0.000  0.036  0.000  0.000  0.000  0.000  0.000  0.000  0.000  0.000  0.118
   15  0.008  0.000  0.000  0.000  0.036  0.036  0.000  0.036  0.000  0.000  0.000  0.000  0.000  0.000  0.000  0.000  0.118
   16  0.008  0.000  0.000  0.000  0.036  0.036  0.000  0.036  0.000  0.000  0.000  0.000  0.000  0.000  0.000  0.000  0.118
   17  0.008  0.000  0.000  0.000  0.036  0.036  0.000  0.036  0.000  0.000  0.000  0.000  0.000  0.000  0.000  0.000  0.118
   18  0.000  0.005  0.005  0.005  0.001  0.001  0.000  0.001  0.000  0.000  0.000  0.000  0.000  0.000  0.000  0.000  0.018
   19  0.000  0.005  0.005  0.005  0.001  0.001  0.000  0.001  0.000  0.000  0.000  0.000  0.000  0.000  0.000  0.000  0.018
   20  0.000  0.005  0.005  0.005  0.001  0.001  0.000  0.001  0.000  0.000  0.000  0.000  0.000  0.000  0.000  0.000  0.018
   21  0.000  0.005  0.005  0.005  0.001  0.001  0.000  0.001  0.000  0.000  0.000  0.000  0.000  0.000  0.000  0.000  0.018
tot    0.050  0.096  0.096  0.096  0.150  0.150  0.002  0.150  0.002  0.000  0.001  0.000  0.000  0.000  0.000  0.000  0.792
```

The filled states of r²SCAN, per eV and atom, summed from VASP's projections with a Gaussian of standard deviation 0.15 eV, and the two spectra in barns per eV and atom, are below. Rows with next to no filled states are left out.

| Binding energy (eV) | O s | O p | O d | Ir s | Ir p | Ir d | Ir f | Pb s | Pb p | Pb d | At 1.5 keV | At 6 keV |
| --- | --- | --- | --- | --- | --- | --- | --- | --- | --- | --- | --- | --- |
| -0.4 | 0.000 | 0.001 | 0.000 | 0.000 | 0.000 | 0.001 | 0.000 | 0.000 | 0.000 | 0.000 | 23.7 | 0.852 |
| -0.2 | 0.000 | 0.009 | 0.000 | 0.000 | 0.000 | 0.013 | 0.000 | 0.001 | 0.001 | 0.000 | 90.1 | 3.24 |
| 0.0 | 0.001 | 0.050 | 0.001 | 0.001 | 0.001 | 0.075 | 0.002 | 0.005 | 0.004 | 0.001 | 224 | 8.03 |
| 0.2 | 0.001 | 0.088 | 0.001 | 0.002 | 0.002 | 0.149 | 0.002 | 0.008 | 0.008 | 0.002 | 405 | 14.4 |
| 0.4 | 0.001 | 0.111 | 0.002 | 0.001 | 0.002 | 0.242 | 0.002 | 0.006 | 0.013 | 0.001 | 592 | 20.9 |
| 0.6 | 0.001 | 0.134 | 0.002 | 0.001 | 0.003 | 0.305 | 0.002 | 0.004 | 0.014 | 0.001 | 746 | 26.3 |
| 0.8 | 0.001 | 0.131 | 0.003 | 0.001 | 0.004 | 0.323 | 0.003 | 0.004 | 0.013 | 0.001 | 884 | 31.1 |
| 1.0 | 0.002 | 0.153 | 0.004 | 0.003 | 0.005 | 0.428 | 0.005 | 0.006 | 0.017 | 0.001 | 1010 | 35.4 |
| 1.2 | 0.002 | 0.154 | 0.004 | 0.002 | 0.006 | 0.470 | 0.005 | 0.003 | 0.016 | 0.001 | 998 | 35 |
| 1.4 | 0.003 | 0.096 | 0.003 | 0.001 | 0.004 | 0.330 | 0.003 | 0.001 | 0.008 | 0.001 | 764 | 26.7 |
| 1.6 | 0.002 | 0.033 | 0.001 | 0.000 | 0.001 | 0.132 | 0.001 | 0.000 | 0.002 | 0.000 | 433 | 15.1 |
| 1.8 | 0.001 | 0.009 | 0.000 | 0.000 | 0.000 | 0.040 | 0.000 | 0.000 | 0.000 | 0.000 | 195 | 6.92 |
| 2.0 | 0.000 | 0.017 | 0.000 | 0.000 | 0.000 | 0.015 | 0.000 | 0.005 | 0.001 | 0.000 | 119 | 4.61 |
| 2.2 | 0.001 | 0.101 | 0.000 | 0.000 | 0.001 | 0.042 | 0.002 | 0.032 | 0.006 | 0.001 | 156 | 6.48 |
| 2.4 | 0.001 | 0.203 | 0.001 | 0.000 | 0.003 | 0.072 | 0.005 | 0.054 | 0.010 | 0.003 | 216 | 8.95 |
| 2.6 | 0.002 | 0.267 | 0.001 | 0.001 | 0.004 | 0.063 | 0.007 | 0.042 | 0.008 | 0.003 | 247 | 9.94 |
| 2.8 | 0.003 | 0.394 | 0.001 | 0.001 | 0.009 | 0.067 | 0.010 | 0.034 | 0.008 | 0.005 | 263 | 10.2 |
| 3.0 | 0.004 | 0.496 | 0.001 | 0.002 | 0.014 | 0.068 | 0.014 | 0.027 | 0.009 | 0.006 | 276 | 10.4 |
| 3.2 | 0.005 | 0.519 | 0.001 | 0.002 | 0.019 | 0.068 | 0.014 | 0.022 | 0.009 | 0.006 | 284 | 10.6 |
| 3.4 | 0.005 | 0.467 | 0.001 | 0.003 | 0.019 | 0.066 | 0.013 | 0.019 | 0.011 | 0.006 | 293 | 11 |
| 3.6 | 0.006 | 0.480 | 0.001 | 0.005 | 0.020 | 0.079 | 0.014 | 0.018 | 0.014 | 0.006 | 311 | 11.7 |
| 3.8 | 0.007 | 0.462 | 0.001 | 0.007 | 0.017 | 0.085 | 0.012 | 0.018 | 0.017 | 0.007 | 323 | 12.3 |
| 4.0 | 0.006 | 0.398 | 0.001 | 0.009 | 0.013 | 0.085 | 0.010 | 0.018 | 0.019 | 0.008 | 317 | 12.1 |
| 4.2 | 0.004 | 0.333 | 0.001 | 0.008 | 0.012 | 0.079 | 0.009 | 0.013 | 0.019 | 0.006 | 293 | 11.2 |
| 4.4 | 0.003 | 0.252 | 0.001 | 0.005 | 0.011 | 0.069 | 0.007 | 0.007 | 0.016 | 0.005 | 274 | 10.4 |
| 4.6 | 0.003 | 0.231 | 0.001 | 0.003 | 0.012 | 0.081 | 0.007 | 0.006 | 0.015 | 0.005 | 282 | 10.6 |
| 4.8 | 0.004 | 0.245 | 0.001 | 0.004 | 0.015 | 0.096 | 0.008 | 0.008 | 0.012 | 0.005 | 312 | 11.7 |
| 5.0 | 0.005 | 0.282 | 0.001 | 0.006 | 0.019 | 0.107 | 0.009 | 0.010 | 0.012 | 0.005 | 339 | 12.8 |
| 5.2 | 0.006 | 0.282 | 0.001 | 0.008 | 0.019 | 0.108 | 0.009 | 0.013 | 0.012 | 0.005 | 344 | 13.1 |
| 5.4 | 0.006 | 0.242 | 0.001 | 0.007 | 0.018 | 0.091 | 0.006 | 0.012 | 0.012 | 0.004 | 336 | 12.9 |
| 5.6 | 0.007 | 0.278 | 0.001 | 0.010 | 0.024 | 0.097 | 0.007 | 0.013 | 0.013 | 0.005 | 340 | 13.2 |
| 5.8 | 0.007 | 0.269 | 0.001 | 0.012 | 0.022 | 0.101 | 0.006 | 0.012 | 0.012 | 0.004 | 356 | 13.8 |
| 6.0 | 0.006 | 0.267 | 0.001 | 0.012 | 0.019 | 0.117 | 0.006 | 0.011 | 0.013 | 0.004 | 375 | 14.4 |
| 6.2 | 0.006 | 0.274 | 0.001 | 0.011 | 0.021 | 0.122 | 0.005 | 0.014 | 0.015 | 0.004 | 388 | 14.9 |
| 6.4 | 0.005 | 0.242 | 0.001 | 0.011 | 0.015 | 0.120 | 0.004 | 0.014 | 0.015 | 0.003 | 393 | 15 |
| 6.6 | 0.004 | 0.246 | 0.001 | 0.012 | 0.013 | 0.139 | 0.004 | 0.011 | 0.014 | 0.003 | 387 | 14.6 |
| 6.8 | 0.003 | 0.203 | 0.001 | 0.007 | 0.013 | 0.119 | 0.003 | 0.008 | 0.011 | 0.002 | 355 | 13.3 |
| 7.0 | 0.002 | 0.183 | 0.000 | 0.009 | 0.014 | 0.101 | 0.003 | 0.007 | 0.010 | 0.002 | 305 | 11.5 |
| 7.2 | 0.002 | 0.145 | 0.000 | 0.009 | 0.012 | 0.079 | 0.002 | 0.003 | 0.007 | 0.001 | 263 | 9.94 |
| 7.4 | 0.001 | 0.123 | 0.000 | 0.008 | 0.010 | 0.068 | 0.001 | 0.002 | 0.006 | 0.001 | 265 | 9.98 |
| 7.6 | 0.003 | 0.166 | 0.000 | 0.014 | 0.012 | 0.104 | 0.002 | 0.006 | 0.006 | 0.001 | 333 | 12.5 |
| 7.8 | 0.005 | 0.225 | 0.001 | 0.018 | 0.013 | 0.163 | 0.003 | 0.014 | 0.004 | 0.002 | 424 | 15.8 |
| 8.0 | 0.005 | 0.202 | 0.001 | 0.012 | 0.007 | 0.173 | 0.002 | 0.022 | 0.003 | 0.001 | 483 | 18.1 |
| 8.2 | 0.006 | 0.225 | 0.001 | 0.025 | 0.003 | 0.183 | 0.001 | 0.037 | 0.002 | 0.002 | 489 | 18.9 |
| 8.4 | 0.006 | 0.226 | 0.000 | 0.044 | 0.002 | 0.150 | 0.001 | 0.046 | 0.002 | 0.002 | 430 | 17.7 |
| 8.6 | 0.004 | 0.133 | 0.000 | 0.025 | 0.001 | 0.073 | 0.001 | 0.071 | 0.001 | 0.002 | 327 | 15.1 |
| 8.8 | 0.005 | 0.094 | 0.000 | 0.007 | 0.000 | 0.026 | 0.001 | 0.156 | 0.002 | 0.002 | 238 | 12.9 |
| 9.0 | 0.003 | 0.077 | 0.000 | 0.004 | 0.000 | 0.019 | 0.001 | 0.140 | 0.002 | 0.002 | 173 | 10.3 |
| 9.2 | 0.001 | 0.034 | 0.000 | 0.002 | 0.000 | 0.010 | 0.000 | 0.059 | 0.001 | 0.001 | 121 | 7.48 |
| 9.4 | 0.003 | 0.028 | 0.000 | 0.002 | 0.000 | 0.007 | 0.001 | 0.066 | 0.001 | 0.001 | 98.6 | 6.22 |
| 9.6 | 0.005 | 0.039 | 0.000 | 0.003 | 0.000 | 0.010 | 0.001 | 0.101 | 0.001 | 0.001 | 85.7 | 5.48 |
| 9.8 | 0.001 | 0.013 | 0.000 | 0.001 | 0.000 | 0.003 | 0.000 | 0.034 | 0.000 | 0.000 | 53 | 3.41 |
| 10.0 | 0.000 | 0.001 | 0.000 | 0.000 | 0.000 | 0.000 | 0.000 | 0.002 | 0.000 | 0.000 | 19.2 | 1.23 |
| 16.0 | 0.000 | 0.000 | 0.000 | 0.000 | 0.000 | 0.000 | 0.000 | 0.000 | 0.000 | 0.003 | 108 | 4.2 |
| 16.2 | 0.008 | 0.000 | 0.000 | 0.000 | 0.000 | 0.000 | 0.000 | 0.000 | 0.000 | 0.054 | 337 | 13.2 |
| 16.4 | 0.030 | 0.000 | 0.000 | 0.000 | 0.000 | 0.000 | 0.000 | 0.001 | 0.001 | 0.194 | 767 | 30.1 |
| 16.6 | 0.021 | 0.000 | 0.000 | 0.000 | 0.000 | 0.000 | 0.000 | 0.001 | 0.001 | 0.175 | 1910 | 75.4 |
| 16.8 | 0.028 | 0.002 | 0.000 | 0.000 | 0.001 | 0.003 | 0.000 | 0.000 | 0.000 | 0.775 | 4760 | 189 |
| 17.0 | 0.058 | 0.007 | 0.000 | 0.001 | 0.002 | 0.006 | 0.001 | 0.000 | 0.000 | 2.734 | 8370 | 332 |
| 17.2 | 0.028 | 0.008 | 0.000 | 0.000 | 0.001 | 0.003 | 0.000 | 0.001 | 0.000 | 3.325 | 9210 | 366 |
| 17.4 | 0.006 | 0.005 | 0.000 | 0.000 | 0.000 | 0.000 | 0.000 | 0.001 | 0.000 | 1.505 | 6210 | 247 |
| 17.6 | 0.001 | 0.001 | 0.000 | 0.000 | 0.000 | 0.000 | 0.000 | 0.000 | 0.000 | 0.202 | 2540 | 101 |
| 17.8 | 0.000 | 0.000 | 0.000 | 0.000 | 0.000 | 0.000 | 0.000 | 0.000 | 0.000 | 0.006 | 616 | 24.5 |
| 19.2 | 0.007 | 0.000 | 0.000 | 0.000 | 0.000 | 0.000 | 0.000 | 0.000 | 0.000 | 0.000 | 52.8 | 1.31 |
| 19.4 | 0.061 | 0.000 | 0.000 | 0.000 | 0.003 | 0.001 | 0.002 | 0.000 | 0.000 | 0.002 | 199 | 4.97 |
| 19.6 | 0.277 | 0.000 | 0.000 | 0.000 | 0.014 | 0.007 | 0.006 | 0.000 | 0.001 | 0.014 | 511 | 12.8 |
| 19.8 | 0.732 | 0.001 | 0.000 | 0.001 | 0.034 | 0.029 | 0.014 | 0.001 | 0.002 | 0.036 | 886 | 22.3 |
| 20.0 | 0.898 | 0.001 | 0.000 | 0.001 | 0.035 | 0.054 | 0.013 | 0.002 | 0.003 | 0.042 | 1050 | 26.6 |
| 20.2 | 0.594 | 0.001 | 0.000 | 0.002 | 0.017 | 0.051 | 0.005 | 0.002 | 0.002 | 0.028 | 932 | 23.7 |
| 20.4 | 0.385 | 0.001 | 0.000 | 0.012 | 0.007 | 0.027 | 0.002 | 0.002 | 0.002 | 0.019 | 773 | 20.1 |
| 20.6 | 0.541 | 0.001 | 0.000 | 0.024 | 0.008 | 0.024 | 0.002 | 0.005 | 0.004 | 0.039 | 698 | 18.5 |
| 20.8 | 0.398 | 0.001 | 0.000 | 0.019 | 0.004 | 0.011 | 0.001 | 0.007 | 0.005 | 0.035 | 560 | 15 |
| 21.0 | 0.187 | 0.000 | 0.000 | 0.015 | 0.002 | 0.003 | 0.001 | 0.003 | 0.002 | 0.008 | 346 | 9.27 |
| 21.2 | 0.114 | 0.000 | 0.000 | 0.013 | 0.001 | 0.001 | 0.000 | 0.002 | 0.001 | 0.001 | 176 | 4.65 |
| 21.4 | 0.043 | 0.000 | 0.000 | 0.005 | 0.000 | 0.000 | 0.000 | 0.001 | 0.000 | 0.000 | 77.7 | 2.03 |
| 21.6 | 0.006 | 0.000 | 0.000 | 0.001 | 0.000 | 0.000 | 0.000 | 0.000 | 0.000 | 0.000 | 26.7 | 0.694 |

The peaks at 1.5 keV are below. A peak's place in LAK is the energy that has the same share of the electrons above it.

| Phase | Binding energy (eV) | In LAK (eV) | Height (b/eV per atom) | Made of |
| --- | --- | --- | --- | --- |
| Ir4Pb4O13 | 1.1 ± <0.1 | 1.1 | 1030 | Ir d 96% |
| Ir4Pb4O13 | 6.4 ± 0.1 | 6.3 | 393 | Ir d 77% |
| Ir4Pb4O13 | 8.1 ± 0.1 | 8.0 | 494 | Ir d 83% |
| Ir4Pb4O13 | 17.1 ± 0.2 | 17.3 | 9330 | Pb d 99% |
| Ir4Pb4O13 | 20.0 ± 0.5 | 20.5 | 1050 | O s 74%, Pb d 12% |

### Ga2O3, a competing phase

In r²SCAN, on a 9×5×5 mesh, the highest filled level is at 5.1469 eV. The settings and the last cycles are below, and then, as a sample of VASP's projections, those of the highest filled band at the first k-point. The atoms are 6 O, 4 Ga, in that order.

```
ENCUT = 500
ISMEAR = 0
SIGMA = 0.03
METAGGA = R2SCAN
LORBIT = 1
RWIGS = 0.85 1.22

       N       E                     dE             d eps       ncg     rms          rms(c)
DAV:  15    -0.102561334069E+03    0.13157E-04   -0.38050E-07 10219   0.574E-03    0.454E-03
DAV:  16    -0.102561340565E+03   -0.64962E-05   -0.22857E-07 10336   0.436E-03
   1 F= -.10256134E+03 E0= -.10256134E+03  d E =-.802670E-16

band    44 # energy    5.12805884 # occ.  2.00000000
ion      s     py     pz     px    dxy    dyz    dz2    dxz  x2-y2    tot
    1  0.000  0.000  0.228  0.021  0.000  0.000  0.000  0.000  0.000  0.249
    2  0.000  0.000  0.228  0.021  0.000  0.000  0.000  0.000  0.000  0.249
    3  0.000  0.000  0.043  0.004  0.000  0.000  0.000  0.000  0.000  0.048
    4  0.000  0.000  0.043  0.004  0.000  0.000  0.000  0.000  0.000  0.048
    5  0.000  0.000  0.054  0.016  0.000  0.000  0.000  0.000  0.000  0.070
    6  0.000  0.000  0.054  0.016  0.000  0.000  0.000  0.000  0.000  0.070
    7  0.000  0.000  0.001  0.000  0.000  0.000  0.000  0.001  0.001  0.002
    8  0.000  0.000  0.001  0.000  0.000  0.000  0.000  0.001  0.001  0.002
    9  0.000  0.000  0.000  0.000  0.000  0.000  0.003  0.012  0.001  0.016
   10  0.000  0.000  0.000  0.000  0.000  0.000  0.003  0.012  0.001  0.016
tot    0.001  0.000  0.651  0.083  0.000  0.000  0.005  0.026  0.003  0.770
```

In LAK, on a 9×5×5 mesh, the highest filled level is at 5.3474 eV. The settings and the last cycles are below, and then, as a sample of VASP's projections, those of the highest filled band at the first k-point. The atoms are 6 O, 4 Ga, in that order.

```
ENCUT = 500
ISMEAR = 0
SIGMA = 0.03
METAGGA = LAK
LORBIT = 1
RWIGS = 0.85 1.22

       N       E                     dE             d eps       ncg     rms          rms(c)
DAV:  13     0.414270221533E+01   -0.34451E-04   -0.21344E-06 10147   0.236E-02    0.114E-03
DAV:  14     0.414269424253E+01   -0.79728E-05   -0.11475E-06 10125   0.128E-02
   1 F= 0.41426942E+01 E0= 0.41426942E+01  d E =-.152608E-14

band    44 # energy    5.32352524 # occ.  2.00000000
ion      s     py     pz     px    dxy    dyz    dz2    dxz  x2-y2    tot
    1  0.000  0.000  0.228  0.022  0.000  0.000  0.000  0.000  0.000  0.249
    2  0.000  0.000  0.228  0.022  0.000  0.000  0.000  0.000  0.000  0.249
    3  0.000  0.000  0.042  0.004  0.000  0.000  0.000  0.000  0.000  0.046
    4  0.000  0.000  0.042  0.004  0.000  0.000  0.000  0.000  0.000  0.046
    5  0.000  0.000  0.052  0.017  0.000  0.000  0.000  0.000  0.000  0.070
    6  0.000  0.000  0.052  0.017  0.000  0.000  0.000  0.000  0.000  0.070
    7  0.000  0.000  0.001  0.000  0.000  0.000  0.000  0.001  0.001  0.002
    8  0.000  0.000  0.001  0.000  0.000  0.000  0.000  0.001  0.001  0.002
    9  0.000  0.000  0.000  0.000  0.000  0.000  0.002  0.012  0.001  0.016
   10  0.000  0.000  0.000  0.000  0.000  0.000  0.002  0.012  0.001  0.016
tot    0.001  0.000  0.645  0.087  0.000  0.000  0.005  0.026  0.003  0.767
```

The filled states of r²SCAN, per eV and atom, summed from VASP's projections with a Gaussian of standard deviation 0.15 eV, and the two spectra in barns per eV and atom, are below. Rows with next to no filled states are left out.

| Binding energy (eV) | O s | O p | Ga s | Ga p | Ga d | At 1.5 keV | At 6 keV |
| --- | --- | --- | --- | --- | --- | --- | --- |
| -0.4 | 0.000 | 0.001 | 0.000 | 0.000 | 0.000 | 3.02 | 0.018 |
| -0.2 | 0.000 | 0.032 | 0.000 | 0.000 | 0.001 | 11.7 | 0.0717 |
| 0.0 | 0.000 | 0.185 | 0.000 | 0.001 | 0.007 | 29.6 | 0.189 |
| 0.2 | 0.001 | 0.337 | 0.001 | 0.002 | 0.014 | 56 | 0.376 |
| 0.4 | 0.002 | 0.476 | 0.001 | 0.006 | 0.027 | 89.2 | 0.629 |
| 0.6 | 0.002 | 0.669 | 0.002 | 0.010 | 0.045 | 122 | 0.896 |
| 0.8 | 0.002 | 0.693 | 0.002 | 0.015 | 0.053 | 142 | 1.1 |
| 1.0 | 0.003 | 0.627 | 0.003 | 0.021 | 0.052 | 144 | 1.21 |
| 1.2 | 0.004 | 0.528 | 0.003 | 0.025 | 0.043 | 133 | 1.25 |
| 1.4 | 0.004 | 0.460 | 0.003 | 0.027 | 0.035 | 119 | 1.23 |
| 1.6 | 0.003 | 0.342 | 0.003 | 0.027 | 0.026 | 109 | 1.26 |
| 1.8 | 0.004 | 0.327 | 0.003 | 0.037 | 0.024 | 114 | 1.47 |
| 2.0 | 0.005 | 0.419 | 0.005 | 0.056 | 0.031 | 130 | 1.8 |
| 2.2 | 0.005 | 0.439 | 0.007 | 0.064 | 0.032 | 136 | 1.99 |
| 2.4 | 0.005 | 0.354 | 0.007 | 0.055 | 0.024 | 129 | 1.96 |
| 2.6 | 0.005 | 0.317 | 0.007 | 0.051 | 0.020 | 119 | 1.92 |
| 2.8 | 0.005 | 0.320 | 0.009 | 0.054 | 0.020 | 117 | 1.98 |
| 3.0 | 0.006 | 0.306 | 0.011 | 0.053 | 0.020 | 120 | 2.11 |
| 3.2 | 0.007 | 0.301 | 0.013 | 0.054 | 0.020 | 122 | 2.22 |
| 3.4 | 0.007 | 0.307 | 0.014 | 0.057 | 0.020 | 121 | 2.25 |
| 3.6 | 0.007 | 0.265 | 0.013 | 0.051 | 0.018 | 114 | 2.16 |
| 3.8 | 0.006 | 0.226 | 0.013 | 0.045 | 0.016 | 105 | 2.06 |
| 4.0 | 0.006 | 0.214 | 0.015 | 0.044 | 0.016 | 98 | 2 |
| 4.2 | 0.005 | 0.175 | 0.015 | 0.037 | 0.013 | 90.5 | 1.95 |
| 4.4 | 0.006 | 0.155 | 0.018 | 0.033 | 0.012 | 84.4 | 1.92 |
| 4.6 | 0.005 | 0.143 | 0.017 | 0.031 | 0.011 | 82.1 | 1.98 |
| 4.8 | 0.006 | 0.135 | 0.021 | 0.030 | 0.011 | 85.3 | 2.24 |
| 5.0 | 0.009 | 0.144 | 0.035 | 0.027 | 0.012 | 90.7 | 2.66 |
| 5.2 | 0.008 | 0.120 | 0.042 | 0.017 | 0.010 | 93.6 | 3.04 |
| 5.4 | 0.007 | 0.107 | 0.045 | 0.013 | 0.009 | 101 | 3.57 |
| 5.6 | 0.009 | 0.143 | 0.067 | 0.015 | 0.012 | 121 | 4.49 |
| 5.8 | 0.011 | 0.179 | 0.091 | 0.018 | 0.015 | 141 | 5.4 |
| 6.0 | 0.008 | 0.174 | 0.093 | 0.016 | 0.013 | 146 | 5.79 |
| 6.2 | 0.006 | 0.165 | 0.096 | 0.013 | 0.011 | 137 | 5.6 |
| 6.4 | 0.004 | 0.132 | 0.081 | 0.009 | 0.008 | 116 | 4.91 |
| 6.6 | 0.002 | 0.103 | 0.067 | 0.006 | 0.006 | 89.6 | 3.86 |
| 6.8 | 0.001 | 0.064 | 0.043 | 0.004 | 0.004 | 59.2 | 2.57 |
| 7.0 | 0.001 | 0.024 | 0.017 | 0.001 | 0.002 | 30.4 | 1.32 |
| 7.2 | 0.000 | 0.004 | 0.003 | 0.000 | 0.000 | 11 | 0.48 |
| 11.4 | 0.000 | 0.000 | 0.000 | 0.000 | 0.003 | 78 | 0.48 |
| 11.6 | 0.007 | 0.000 | 0.000 | 0.000 | 0.076 | 295 | 1.81 |
| 11.8 | 0.040 | 0.003 | 0.002 | 0.003 | 0.439 | 712 | 4.3 |
| 12.0 | 0.065 | 0.006 | 0.003 | 0.005 | 0.817 | 1280 | 7.51 |
| 12.2 | 0.056 | 0.009 | 0.004 | 0.005 | 1.046 | 2230 | 12.3 |
| 12.4 | 0.039 | 0.013 | 0.005 | 0.004 | 2.318 | 3920 | 20.7 |
| 12.6 | 0.023 | 0.029 | 0.005 | 0.003 | 4.747 | 5720 | 29.5 |
| 12.8 | 0.012 | 0.068 | 0.006 | 0.003 | 5.236 | 6060 | 31 |
| 13.0 | 0.005 | 0.071 | 0.004 | 0.002 | 3.333 | 4440 | 22.7 |
| 13.2 | 0.001 | 0.022 | 0.001 | 0.001 | 0.849 | 2150 | 11 |
| 13.4 | 0.000 | 0.002 | 0.000 | 0.000 | 0.059 | 659 | 3.36 |
| 13.6 | 0.000 | 0.000 | 0.000 | 0.000 | 0.001 | 122 | 0.621 |
| 17.6 | 0.010 | 0.000 | 0.000 | 0.000 | 0.001 | 114 | 2.03 |
| 17.8 | 0.165 | 0.001 | 0.002 | 0.007 | 0.024 | 357 | 6.34 |
| 18.0 | 0.614 | 0.002 | 0.007 | 0.028 | 0.087 | 683 | 12.2 |
| 18.2 | 0.753 | 0.002 | 0.010 | 0.033 | 0.101 | 889 | 16 |
| 18.4 | 0.710 | 0.001 | 0.016 | 0.031 | 0.086 | 895 | 16.5 |
| 18.6 | 0.615 | 0.001 | 0.024 | 0.027 | 0.064 | 766 | 14.5 |
| 18.8 | 0.426 | 0.001 | 0.024 | 0.017 | 0.035 | 568 | 11.1 |
| 19.0 | 0.252 | 0.001 | 0.019 | 0.009 | 0.015 | 376 | 7.66 |
| 19.2 | 0.161 | 0.000 | 0.015 | 0.005 | 0.007 | 245 | 5.21 |
| 19.4 | 0.133 | 0.000 | 0.015 | 0.003 | 0.004 | 172 | 3.79 |
| 19.6 | 0.099 | 0.000 | 0.013 | 0.002 | 0.002 | 117 | 2.65 |
| 19.8 | 0.040 | 0.000 | 0.006 | 0.000 | 0.001 | 63.4 | 1.46 |
| 20.0 | 0.006 | 0.000 | 0.001 | 0.000 | 0.000 | 23.7 | 0.553 |

The peaks at 1.5 keV are below. A peak's place in LAK is the energy that has the same share of the electrons above it.

| Phase | Binding energy (eV) | In LAK (eV) | Height (b/eV per atom) | Made of |
| --- | --- | --- | --- | --- |
| Ga2O3 | 0.9 ± <0.1 | 0.9 | 145 | Ga d 49%, O p 36%, Ga p 11% |
| Ga2O3 | 2.2 ± <0.1 | 2.2 | 136 | Ga p 37%, Ga d 30%, O p 24% |
| Ga2O3 | 6.0 ± 0.1 | 5.9 | 146 | Ga s 63%, Ga d 12% |
| Ga2O3 | 12.7 ± <0.1 | 12.7 | 6150 | Ga d 99% |
| Ga2O3 | 18.3 ± 0.5 | 18.8 | 914 | O s 82%, Ga d 14% |

### PbO, a competing phase

In r²SCAN, on a 6×5×1 mesh, the highest filled level is at 2.4679 eV. The settings and the last cycles are below, and then, as a sample of VASP's projections, those of the highest filled band at the first k-point. The atoms are 32 O, 32 Pb, in that order.

```
ENCUT = 500
ISMEAR = 0
SIGMA = 0.03
METAGGA = R2SCAN
LORBIT = 1
RWIGS = 0.85 1.45

       N       E                     dE             d eps       ncg     rms          rms(c)
DAV:   6    -0.206540680396E+04    0.93398E-04   -0.64709E-04 12460   0.179E-01    0.421E-02
DAV:   7    -0.206540685801E+04   -0.54049E-04   -0.47410E-04 10880   0.754E-02
   1 F= -.20654069E+04 E0= -.20654069E+04  d E =-.635733E-30

band   352 # energy    2.46794101 # occ.  2.00000000
ion      s     py     pz     px    dxy    dyz    dz2    dxz  x2-y2  fy3x2   fxyz   fyz2    fz3   fxz2   fzx2    fx3    tot
    1  0.000  0.001  0.000  0.008  0.000  0.000  0.000  0.000  0.000  0.000  0.000  0.000  0.000  0.000  0.000  0.000  0.009
    2  0.000  0.000  0.000  0.025  0.000  0.000  0.000  0.000  0.000  0.000  0.000  0.000  0.000  0.000  0.000  0.000  0.026
    3  0.000  0.000  0.000  0.025  0.000  0.000  0.000  0.000  0.000  0.000  0.000  0.000  0.000  0.000  0.000  0.000  0.026
    4  0.000  0.000  0.000  0.025  0.000  0.000  0.000  0.000  0.000  0.000  0.000  0.000  0.000  0.000  0.000  0.000  0.026
    5  0.000  0.000  0.000  0.025  0.000  0.000  0.000  0.000  0.000  0.000  0.000  0.000  0.000  0.000  0.000  0.000  0.026
    6  0.000  0.001  0.000  0.008  0.000  0.000  0.000  0.000  0.000  0.000  0.000  0.000  0.000  0.000  0.000  0.000  0.009
    7  0.000  0.000  0.000  0.025  0.000  0.000  0.000  0.000  0.000  0.000  0.000  0.000  0.000  0.000  0.000  0.000  0.026
    8  0.000  0.000  0.000  0.018  0.000  0.000  0.000  0.000  0.000  0.000  0.000  0.000  0.000  0.000  0.000  0.000  0.019
    9  0.000  0.001  0.000  0.001  0.000  0.000  0.000  0.000  0.000  0.000  0.000  0.000  0.000  0.000  0.000  0.000  0.002
   10  0.000  0.000  0.000  0.025  0.000  0.000  0.000  0.000  0.000  0.000  0.000  0.000  0.000  0.000  0.000  0.000  0.026
   11  0.000  0.001  0.000  0.001  0.000  0.000  0.000  0.000  0.000  0.000  0.000  0.000  0.000  0.000  0.000  0.000  0.002
   12  0.000  0.001  0.000  0.001  0.000  0.000  0.000  0.000  0.000  0.000  0.000  0.000  0.000  0.000  0.000  0.000  0.002
   13  0.000  0.000  0.000  0.018  0.000  0.000  0.000  0.000  0.000  0.000  0.000  0.000  0.000  0.000  0.000  0.000  0.019
   14  0.000  0.001  0.000  0.001  0.000  0.000  0.000  0.000  0.000  0.000  0.000  0.000  0.000  0.000  0.000  0.000  0.002
   15  0.000  0.001  0.000  0.001  0.000  0.000  0.000  0.000  0.000  0.000  0.000  0.000  0.000  0.000  0.000  0.000  0.002
   16  0.000  0.000  0.000  0.018  0.000  0.000  0.000  0.000  0.000  0.000  0.000  0.000  0.000  0.000  0.000  0.000  0.019
   17  0.000  0.001  0.000  0.001  0.000  0.000  0.000  0.000  0.000  0.000  0.000  0.000  0.000  0.000  0.000  0.000  0.002
   18  0.000  0.000  0.000  0.018  0.000  0.000  0.000  0.000  0.000  0.000  0.000  0.000  0.000  0.000  0.000  0.000  0.019
   19  0.000  0.001  0.000  0.008  0.000  0.000  0.000  0.000  0.000  0.000  0.000  0.000  0.000  0.000  0.000  0.000  0.009
   20  0.000  0.000  0.000  0.025  0.000  0.000  0.000  0.000  0.000  0.000  0.000  0.000  0.000  0.000  0.000  0.000  0.026
   21  0.000  0.001  0.000  0.001  0.000  0.000  0.000  0.000  0.000  0.000  0.000  0.000  0.000  0.000  0.000  0.000  0.002
   22  0.000  0.000  0.000  0.018  0.000  0.000  0.000  0.000  0.000  0.000  0.000  0.000  0.000  0.000  0.000  0.000  0.019
   23  0.000  0.001  0.000  0.008  0.000  0.000  0.000  0.000  0.000  0.000  0.000  0.000  0.000  0.000  0.000  0.000  0.009
   24  0.000  0.001  0.000  0.008  0.000  0.000  0.000  0.000  0.000  0.000  0.000  0.000  0.000  0.000  0.000  0.000  0.009
   25  0.000  0.001  0.000  0.001  0.000  0.000  0.000  0.000  0.000  0.000  0.000  0.000  0.000  0.000  0.000  0.000  0.002
   26  0.000  0.000  0.000  0.018  0.000  0.000  0.000  0.000  0.000  0.000  0.000  0.000  0.000  0.000  0.000  0.000  0.019
   27  0.000  0.000  0.000  0.018  0.000  0.000  0.000  0.000  0.000  0.000  0.000  0.000  0.000  0.000  0.000  0.000  0.019
   28  0.000  0.001  0.000  0.008  0.000  0.000  0.000  0.000  0.000  0.000  0.000  0.000  0.000  0.000  0.000  0.000  0.009
   29  0.000  0.001  0.000  0.008  0.000  0.000  0.000  0.000  0.000  0.000  0.000  0.000  0.000  0.000  0.000  0.000  0.009
   30  0.000  0.001  0.000  0.008  0.000  0.000  0.000  0.000  0.000  0.000  0.000  0.000  0.000  0.000  0.000  0.000  0.009
   31  0.000  0.000  0.000  0.025  0.000  0.000  0.000  0.000  0.000  0.000  0.000  0.000  0.000  0.000  0.000  0.000  0.026
   32  0.000  0.000  0.000  0.018  0.000  0.000  0.000  0.000  0.000  0.000  0.000  0.000  0.000  0.000  0.000  0.000  0.019
   33  0.008  0.000  0.000  0.001  0.000  0.000  0.000  0.000  0.001  0.000  0.000  0.000  0.000  0.000  0.000  0.000  0.009
   34  0.002  0.000  0.000  0.000  0.000  0.000  0.000  0.000  0.000  0.000  0.000  0.000  0.000  0.000  0.000  0.000  0.003
   35  0.008  0.000  0.000  0.001  0.000  0.000  0.000  0.000  0.001  0.000  0.000  0.000  0.000  0.000  0.000  0.000  0.009
   36  0.013  0.000  0.000  0.001  0.000  0.000  0.000  0.000  0.001  0.000  0.000  0.000  0.000  0.000  0.000  0.000  0.015
   37  0.015  0.000  0.000  0.001  0.000  0.000  0.000  0.000  0.001  0.000  0.000  0.000  0.000  0.000  0.000  0.000  0.018
   38  0.002  0.000  0.000  0.000  0.000  0.000  0.000  0.000  0.000  0.000  0.000  0.000  0.000  0.000  0.000  0.000  0.003
   39  0.002  0.000  0.000  0.000  0.000  0.000  0.000  0.000  0.000  0.000  0.000  0.000  0.000  0.000  0.000  0.000  0.003
   40  0.013  0.000  0.000  0.001  0.000  0.000  0.000  0.000  0.001  0.000  0.000  0.000  0.000  0.000  0.000  0.000  0.015
   41  0.015  0.000  0.000  0.001  0.000  0.000  0.000  0.000  0.001  0.000  0.000  0.000  0.000  0.000  0.000  0.000  0.018
   42  0.015  0.000  0.000  0.001  0.000  0.000  0.000  0.000  0.001  0.000  0.000  0.000  0.000  0.000  0.000  0.000  0.018
   43  0.015  0.000  0.000  0.001  0.000  0.000  0.000  0.000  0.001  0.000  0.000  0.000  0.000  0.000  0.000  0.000  0.018
   44  0.013  0.000  0.000  0.001  0.000  0.000  0.000  0.000  0.001  0.000  0.000  0.000  0.000  0.000  0.000  0.000  0.015
   45  0.002  0.000  0.000  0.000  0.000  0.000  0.000  0.000  0.000  0.000  0.000  0.000  0.000  0.000  0.000  0.000  0.003
   46  0.008  0.000  0.000  0.001  0.000  0.000  0.000  0.000  0.001  0.000  0.000  0.000  0.000  0.000  0.000  0.000  0.009
   47  0.008  0.000  0.000  0.001  0.000  0.000  0.000  0.000  0.001  0.000  0.000  0.000  0.000  0.000  0.000  0.000  0.009
   48  0.008  0.000  0.000  0.001  0.000  0.000  0.000  0.000  0.001  0.000  0.000  0.000  0.000  0.000  0.000  0.000  0.009
   49  0.000  0.000  0.000  0.000  0.000  0.000  0.000  0.000  0.000  0.000  0.000  0.000  0.000  0.000  0.000  0.000  0.000
   50  0.008  0.000  0.000  0.001  0.000  0.000  0.000  0.000  0.001  0.000  0.000  0.000  0.000  0.000  0.000  0.000  0.009
   51  0.000  0.000  0.000  0.000  0.000  0.000  0.000  0.000  0.000  0.000  0.000  0.000  0.000  0.000  0.000  0.000  0.000
   52  0.000  0.000  0.000  0.000  0.000  0.000  0.000  0.000  0.000  0.000  0.000  0.000  0.000  0.000  0.000  0.000  0.000
   53  0.013  0.000  0.000  0.001  0.000  0.000  0.000  0.000  0.001  0.000  0.000  0.000  0.000  0.000  0.000  0.000  0.015
   54  0.000  0.000  0.000  0.000  0.000  0.000  0.000  0.000  0.000  0.000  0.000  0.000  0.000  0.000  0.000  0.000  0.000
   55  0.002  0.000  0.000  0.000  0.000  0.000  0.000  0.000  0.000  0.000  0.000  0.000  0.000  0.000  0.000  0.000  0.003
   56  0.002  0.000  0.000  0.000  0.000  0.000  0.000  0.000  0.000  0.000  0.000  0.000  0.000  0.000  0.000  0.000  0.003
   57  0.013  0.000  0.000  0.001  0.000  0.000  0.000  0.000  0.001  0.000  0.000  0.000  0.000  0.000  0.000  0.000  0.015
   58  0.008  0.000  0.000  0.001  0.000  0.000  0.000  0.000  0.001  0.000  0.000  0.000  0.000  0.000  0.000  0.000  0.009
   59  0.008  0.000  0.000  0.001  0.000  0.000  0.000  0.000  0.001  0.000  0.000  0.000  0.000  0.000  0.000  0.000  0.009
   60  0.002  0.000  0.000  0.000  0.000  0.000  0.000  0.000  0.000  0.000  0.000  0.000  0.000  0.000  0.000  0.000  0.003
   61  0.013  0.000  0.000  0.001  0.000  0.000  0.000  0.000  0.001  0.000  0.000  0.000  0.000  0.000  0.000  0.000  0.015
   62  0.002  0.000  0.000  0.000  0.000  0.000  0.000  0.000  0.000  0.000  0.000  0.000  0.000  0.000  0.000  0.000  0.003
   63  0.013  0.000  0.000  0.001  0.000  0.000  0.000  0.000  0.001  0.000  0.000  0.000  0.000  0.000  0.000  0.000  0.015
   64  0.013  0.000  0.000  0.001  0.000  0.000  0.000  0.000  0.001  0.000  0.000  0.000  0.000  0.000  0.000  0.000  0.015
tot    0.245  0.023  0.000  0.440  0.000  0.001  0.006  0.001  0.017  0.000  0.000  0.000  0.000  0.002  0.001  0.003  0.741
```

In LAK, on a 6×5×1 mesh, the highest filled level is at 2.7760 eV. The settings and the last cycles are below, and then, as a sample of VASP's projections, those of the highest filled band at the first k-point. The atoms are 32 O, 32 Pb, in that order.

```
ENCUT = 500
ISMEAR = 0
SIGMA = 0.03
METAGGA = LAK
LORBIT = 1
RWIGS = 0.85 1.45

       N       E                     dE             d eps       ncg     rms          rms(c)
DAV:   9     0.150175590723E+04   -0.23116E-03   -0.48475E-04 11052   0.936E-02    0.283E-02
DAV:  10     0.150175593582E+04    0.28589E-04   -0.61959E-05  5992   0.721E-02
   1 F= 0.15017559E+04 E0= 0.15017559E+04  d E =-.117971E-34

band   352 # energy    2.77597492 # occ.  2.00000000
ion      s     py     pz     px    dxy    dyz    dz2    dxz  x2-y2  fy3x2   fxyz   fyz2    fz3   fxz2   fzx2    fx3    tot
    1  0.000  0.001  0.000  0.008  0.000  0.000  0.000  0.000  0.000  0.000  0.000  0.000  0.000  0.000  0.000  0.000  0.009
    2  0.000  0.000  0.000  0.025  0.000  0.000  0.000  0.000  0.000  0.000  0.000  0.000  0.000  0.000  0.000  0.000  0.025
    3  0.000  0.000  0.000  0.025  0.000  0.000  0.000  0.000  0.000  0.000  0.000  0.000  0.000  0.000  0.000  0.000  0.025
    4  0.000  0.000  0.000  0.025  0.000  0.000  0.000  0.000  0.000  0.000  0.000  0.000  0.000  0.000  0.000  0.000  0.025
    5  0.000  0.000  0.000  0.025  0.000  0.000  0.000  0.000  0.000  0.000  0.000  0.000  0.000  0.000  0.000  0.000  0.025
    6  0.000  0.001  0.000  0.008  0.000  0.000  0.000  0.000  0.000  0.000  0.000  0.000  0.000  0.000  0.000  0.000  0.009
    7  0.000  0.000  0.000  0.025  0.000  0.000  0.000  0.000  0.000  0.000  0.000  0.000  0.000  0.000  0.000  0.000  0.025
    8  0.000  0.000  0.000  0.018  0.000  0.000  0.000  0.000  0.000  0.000  0.000  0.000  0.000  0.000  0.000  0.000  0.019
    9  0.000  0.001  0.000  0.001  0.000  0.000  0.000  0.000  0.000  0.000  0.000  0.000  0.000  0.000  0.000  0.000  0.002
   10  0.000  0.000  0.000  0.025  0.000  0.000  0.000  0.000  0.000  0.000  0.000  0.000  0.000  0.000  0.000  0.000  0.025
   11  0.000  0.001  0.000  0.001  0.000  0.000  0.000  0.000  0.000  0.000  0.000  0.000  0.000  0.000  0.000  0.000  0.002
   12  0.000  0.001  0.000  0.001  0.000  0.000  0.000  0.000  0.000  0.000  0.000  0.000  0.000  0.000  0.000  0.000  0.002
   13  0.000  0.000  0.000  0.018  0.000  0.000  0.000  0.000  0.000  0.000  0.000  0.000  0.000  0.000  0.000  0.000  0.019
   14  0.000  0.001  0.000  0.001  0.000  0.000  0.000  0.000  0.000  0.000  0.000  0.000  0.000  0.000  0.000  0.000  0.002
   15  0.000  0.001  0.000  0.001  0.000  0.000  0.000  0.000  0.000  0.000  0.000  0.000  0.000  0.000  0.000  0.000  0.002
   16  0.000  0.000  0.000  0.018  0.000  0.000  0.000  0.000  0.000  0.000  0.000  0.000  0.000  0.000  0.000  0.000  0.019
   17  0.000  0.001  0.000  0.001  0.000  0.000  0.000  0.000  0.000  0.000  0.000  0.000  0.000  0.000  0.000  0.000  0.002
   18  0.000  0.000  0.000  0.018  0.000  0.000  0.000  0.000  0.000  0.000  0.000  0.000  0.000  0.000  0.000  0.000  0.019
   19  0.000  0.001  0.000  0.008  0.000  0.000  0.000  0.000  0.000  0.000  0.000  0.000  0.000  0.000  0.000  0.000  0.009
   20  0.000  0.000  0.000  0.025  0.000  0.000  0.000  0.000  0.000  0.000  0.000  0.000  0.000  0.000  0.000  0.000  0.025
   21  0.000  0.001  0.000  0.001  0.000  0.000  0.000  0.000  0.000  0.000  0.000  0.000  0.000  0.000  0.000  0.000  0.002
   22  0.000  0.000  0.000  0.018  0.000  0.000  0.000  0.000  0.000  0.000  0.000  0.000  0.000  0.000  0.000  0.000  0.019
   23  0.000  0.001  0.000  0.008  0.000  0.000  0.000  0.000  0.000  0.000  0.000  0.000  0.000  0.000  0.000  0.000  0.009
   24  0.000  0.001  0.000  0.008  0.000  0.000  0.000  0.000  0.000  0.000  0.000  0.000  0.000  0.000  0.000  0.000  0.009
   25  0.000  0.001  0.000  0.001  0.000  0.000  0.000  0.000  0.000  0.000  0.000  0.000  0.000  0.000  0.000  0.000  0.002
   26  0.000  0.000  0.000  0.018  0.000  0.000  0.000  0.000  0.000  0.000  0.000  0.000  0.000  0.000  0.000  0.000  0.019
   27  0.000  0.000  0.000  0.018  0.000  0.000  0.000  0.000  0.000  0.000  0.000  0.000  0.000  0.000  0.000  0.000  0.019
   28  0.000  0.001  0.000  0.008  0.000  0.000  0.000  0.000  0.000  0.000  0.000  0.000  0.000  0.000  0.000  0.000  0.009
   29  0.000  0.001  0.000  0.008  0.000  0.000  0.000  0.000  0.000  0.000  0.000  0.000  0.000  0.000  0.000  0.000  0.009
   30  0.000  0.001  0.000  0.008  0.000  0.000  0.000  0.000  0.000  0.000  0.000  0.000  0.000  0.000  0.000  0.000  0.009
   31  0.000  0.000  0.000  0.025  0.000  0.000  0.000  0.000  0.000  0.000  0.000  0.000  0.000  0.000  0.000  0.000  0.025
   32  0.000  0.000  0.000  0.018  0.000  0.000  0.000  0.000  0.000  0.000  0.000  0.000  0.000  0.000  0.000  0.000  0.019
   33  0.008  0.000  0.000  0.001  0.000  0.000  0.000  0.000  0.001  0.000  0.000  0.000  0.000  0.000  0.000  0.000  0.009
   34  0.002  0.000  0.000  0.000  0.000  0.000  0.000  0.000  0.000  0.000  0.000  0.000  0.000  0.000  0.000  0.000  0.003
   35  0.008  0.000  0.000  0.001  0.000  0.000  0.000  0.000  0.001  0.000  0.000  0.000  0.000  0.000  0.000  0.000  0.009
   36  0.013  0.000  0.000  0.001  0.000  0.000  0.000  0.000  0.001  0.000  0.000  0.000  0.000  0.000  0.000  0.000  0.016
   37  0.016  0.000  0.000  0.001  0.000  0.000  0.000  0.000  0.001  0.000  0.000  0.000  0.000  0.000  0.000  0.000  0.019
   38  0.002  0.000  0.000  0.000  0.000  0.000  0.000  0.000  0.000  0.000  0.000  0.000  0.000  0.000  0.000  0.000  0.003
   39  0.002  0.000  0.000  0.000  0.000  0.000  0.000  0.000  0.000  0.000  0.000  0.000  0.000  0.000  0.000  0.000  0.003
   40  0.013  0.000  0.000  0.001  0.000  0.000  0.000  0.000  0.001  0.000  0.000  0.000  0.000  0.000  0.000  0.000  0.016
   41  0.016  0.000  0.000  0.001  0.000  0.000  0.000  0.000  0.001  0.000  0.000  0.000  0.000  0.000  0.000  0.000  0.019
   42  0.016  0.000  0.000  0.001  0.000  0.000  0.000  0.000  0.001  0.000  0.000  0.000  0.000  0.000  0.000  0.000  0.019
   43  0.016  0.000  0.000  0.001  0.000  0.000  0.000  0.000  0.001  0.000  0.000  0.000  0.000  0.000  0.000  0.000  0.019
   44  0.013  0.000  0.000  0.001  0.000  0.000  0.000  0.000  0.001  0.000  0.000  0.000  0.000  0.000  0.000  0.000  0.016
   45  0.002  0.000  0.000  0.000  0.000  0.000  0.000  0.000  0.000  0.000  0.000  0.000  0.000  0.000  0.000  0.000  0.003
   46  0.008  0.000  0.000  0.001  0.000  0.000  0.000  0.000  0.001  0.000  0.000  0.000  0.000  0.000  0.000  0.000  0.009
   47  0.008  0.000  0.000  0.001  0.000  0.000  0.000  0.000  0.001  0.000  0.000  0.000  0.000  0.000  0.000  0.000  0.009
   48  0.008  0.000  0.000  0.001  0.000  0.000  0.000  0.000  0.001  0.000  0.000  0.000  0.000  0.000  0.000  0.000  0.009
   49  0.000  0.000  0.000  0.000  0.000  0.000  0.000  0.000  0.000  0.000  0.000  0.000  0.000  0.000  0.000  0.000  0.000
   50  0.008  0.000  0.000  0.001  0.000  0.000  0.000  0.000  0.001  0.000  0.000  0.000  0.000  0.000  0.000  0.000  0.009
   51  0.000  0.000  0.000  0.000  0.000  0.000  0.000  0.000  0.000  0.000  0.000  0.000  0.000  0.000  0.000  0.000  0.000
   52  0.000  0.000  0.000  0.000  0.000  0.000  0.000  0.000  0.000  0.000  0.000  0.000  0.000  0.000  0.000  0.000  0.000
   53  0.013  0.000  0.000  0.001  0.000  0.000  0.000  0.000  0.001  0.000  0.000  0.000  0.000  0.000  0.000  0.000  0.016
   54  0.000  0.000  0.000  0.000  0.000  0.000  0.000  0.000  0.000  0.000  0.000  0.000  0.000  0.000  0.000  0.000  0.000
   55  0.002  0.000  0.000  0.000  0.000  0.000  0.000  0.000  0.000  0.000  0.000  0.000  0.000  0.000  0.000  0.000  0.003
   56  0.002  0.000  0.000  0.000  0.000  0.000  0.000  0.000  0.000  0.000  0.000  0.000  0.000  0.000  0.000  0.000  0.003
   57  0.013  0.000  0.000  0.001  0.000  0.000  0.000  0.000  0.001  0.000  0.000  0.000  0.000  0.000  0.000  0.000  0.016
   58  0.008  0.000  0.000  0.001  0.000  0.000  0.000  0.000  0.001  0.000  0.000  0.000  0.000  0.000  0.000  0.000  0.009
   59  0.008  0.000  0.000  0.001  0.000  0.000  0.000  0.000  0.001  0.000  0.000  0.000  0.000  0.000  0.000  0.000  0.009
   60  0.002  0.000  0.000  0.000  0.000  0.000  0.000  0.000  0.000  0.000  0.000  0.000  0.000  0.000  0.000  0.000  0.003
   61  0.013  0.000  0.000  0.001  0.000  0.000  0.000  0.000  0.001  0.000  0.000  0.000  0.000  0.000  0.000  0.000  0.016
   62  0.002  0.000  0.000  0.000  0.000  0.000  0.000  0.000  0.000  0.000  0.000  0.000  0.000  0.000  0.000  0.000  0.003
   63  0.013  0.000  0.000  0.001  0.000  0.000  0.000  0.000  0.001  0.000  0.000  0.000  0.000  0.000  0.000  0.000  0.016
   64  0.013  0.000  0.000  0.001  0.000  0.000  0.000  0.000  0.001  0.000  0.000  0.000  0.000  0.000  0.000  0.000  0.016
tot    0.248  0.023  0.000  0.438  0.000  0.001  0.006  0.001  0.016  0.000  0.000  0.000  0.000  0.002  0.000  0.003  0.741
```

The filled states of r²SCAN, per eV and atom, summed from VASP's projections with a Gaussian of standard deviation 0.15 eV, and the two spectra in barns per eV and atom, are below. Rows with next to no filled states are left out.

| Binding energy (eV) | O s | O p | Pb s | Pb p | Pb d | Pb f | At 1.5 keV | At 6 keV |
| --- | --- | --- | --- | --- | --- | --- | --- | --- |
| -0.4 | 0.000 | 0.000 | 0.000 | 0.000 | 0.000 | 0.000 | 3.21 | 0.194 |
| -0.2 | 0.000 | 0.007 | 0.003 | 0.000 | 0.000 | 0.000 | 11.9 | 0.716 |
| 0.0 | 0.000 | 0.036 | 0.018 | 0.003 | 0.002 | 0.000 | 27.7 | 1.67 |
| 0.2 | 0.000 | 0.067 | 0.031 | 0.007 | 0.003 | 0.001 | 45.3 | 2.73 |
| 0.4 | 0.000 | 0.082 | 0.033 | 0.013 | 0.003 | 0.001 | 61 | 3.68 |
| 0.6 | 0.000 | 0.116 | 0.040 | 0.020 | 0.004 | 0.002 | 78.3 | 4.67 |
| 0.8 | 0.000 | 0.149 | 0.043 | 0.030 | 0.004 | 0.003 | 104 | 6 |
| 1.0 | 0.000 | 0.272 | 0.054 | 0.045 | 0.007 | 0.005 | 142 | 7.83 |
| 1.2 | 0.000 | 0.470 | 0.065 | 0.058 | 0.013 | 0.010 | 186 | 9.75 |
| 1.4 | 0.001 | 0.601 | 0.063 | 0.067 | 0.018 | 0.013 | 221 | 11.1 |
| 1.6 | 0.001 | 0.626 | 0.061 | 0.075 | 0.020 | 0.013 | 237 | 11.9 |
| 1.8 | 0.002 | 0.552 | 0.061 | 0.078 | 0.019 | 0.010 | 234 | 11.8 |
| 2.0 | 0.003 | 0.475 | 0.058 | 0.079 | 0.017 | 0.008 | 215 | 11 |
| 2.2 | 0.002 | 0.368 | 0.036 | 0.063 | 0.014 | 0.005 | 189 | 9.45 |
| 2.4 | 0.003 | 0.378 | 0.018 | 0.064 | 0.015 | 0.006 | 171 | 8.24 |
| 2.6 | 0.004 | 0.430 | 0.009 | 0.070 | 0.018 | 0.006 | 160 | 7.37 |
| 2.8 | 0.003 | 0.344 | 0.004 | 0.055 | 0.015 | 0.004 | 138 | 6.23 |
| 3.0 | 0.002 | 0.232 | 0.001 | 0.038 | 0.011 | 0.003 | 116 | 5.2 |
| 3.2 | 0.002 | 0.227 | 0.001 | 0.041 | 0.010 | 0.003 | 114 | 5.17 |
| 3.4 | 0.002 | 0.310 | 0.002 | 0.062 | 0.014 | 0.003 | 129 | 6.03 |
| 3.6 | 0.002 | 0.346 | 0.003 | 0.074 | 0.015 | 0.004 | 142 | 6.78 |
| 3.8 | 0.002 | 0.288 | 0.004 | 0.069 | 0.012 | 0.003 | 148 | 7.21 |
| 4.0 | 0.002 | 0.309 | 0.005 | 0.078 | 0.015 | 0.002 | 158 | 7.8 |
| 4.2 | 0.003 | 0.327 | 0.009 | 0.087 | 0.018 | 0.002 | 164 | 8.18 |
| 4.4 | 0.003 | 0.280 | 0.012 | 0.079 | 0.016 | 0.001 | 145 | 7.38 |
| 4.6 | 0.002 | 0.159 | 0.010 | 0.049 | 0.008 | 0.000 | 105 | 5.45 |
| 4.8 | 0.002 | 0.073 | 0.011 | 0.025 | 0.003 | 0.000 | 64.5 | 3.51 |
| 5.0 | 0.003 | 0.023 | 0.019 | 0.008 | 0.001 | 0.000 | 39.9 | 2.35 |
| 5.2 | 0.004 | 0.006 | 0.021 | 0.001 | 0.000 | 0.000 | 30.1 | 1.92 |
| 5.4 | 0.004 | 0.005 | 0.027 | 0.001 | 0.000 | 0.000 | 28.5 | 1.88 |
| 5.6 | 0.004 | 0.005 | 0.025 | 0.001 | 0.000 | 0.000 | 30.1 | 2.01 |
| 5.8 | 0.004 | 0.006 | 0.026 | 0.001 | 0.000 | 0.000 | 38 | 2.55 |
| 6.0 | 0.007 | 0.011 | 0.049 | 0.002 | 0.000 | 0.000 | 54.8 | 3.69 |
| 6.2 | 0.011 | 0.017 | 0.077 | 0.003 | 0.001 | 0.000 | 71.6 | 4.82 |
| 6.4 | 0.009 | 0.016 | 0.069 | 0.002 | 0.000 | 0.000 | 82.8 | 5.58 |
| 6.6 | 0.011 | 0.019 | 0.084 | 0.002 | 0.001 | 0.000 | 98.1 | 6.61 |
| 6.8 | 0.016 | 0.024 | 0.117 | 0.003 | 0.001 | 0.000 | 120 | 8.09 |
| 7.0 | 0.015 | 0.027 | 0.122 | 0.002 | 0.001 | 0.000 | 145 | 9.9 |
| 7.2 | 0.015 | 0.048 | 0.169 | 0.002 | 0.002 | 0.000 | 180 | 12.4 |
| 7.4 | 0.016 | 0.068 | 0.232 | 0.002 | 0.003 | 0.001 | 216 | 15.2 |
| 7.6 | 0.012 | 0.067 | 0.227 | 0.002 | 0.002 | 0.001 | 251 | 17.9 |
| 7.8 | 0.010 | 0.093 | 0.308 | 0.003 | 0.004 | 0.000 | 295 | 21.3 |
| 8.0 | 0.009 | 0.121 | 0.391 | 0.004 | 0.005 | 0.001 | 315 | 22.9 |
| 8.2 | 0.004 | 0.095 | 0.307 | 0.003 | 0.004 | 0.001 | 267 | 19.4 |
| 8.4 | 0.001 | 0.046 | 0.165 | 0.002 | 0.002 | 0.000 | 171 | 12.5 |
| 8.6 | 0.000 | 0.014 | 0.061 | 0.001 | 0.001 | 0.000 | 83.4 | 6.15 |
| 8.8 | 0.000 | 0.003 | 0.016 | 0.000 | 0.000 | 0.000 | 31 | 2.3 |
| 9.0 | 0.000 | 0.000 | 0.002 | 0.000 | 0.000 | 0.000 | 8.6 | 0.642 |
| 14.6 | 0.000 | 0.000 | 0.000 | 0.000 | 0.001 | 0.000 | 80.1 | 3.05 |
| 14.8 | 0.008 | 0.000 | 0.000 | 0.000 | 0.022 | 0.000 | 352 | 13.4 |
| 15.0 | 0.059 | 0.000 | 0.000 | 0.000 | 0.181 | 0.001 | 972 | 37.2 |
| 15.2 | 0.133 | 0.000 | 0.000 | 0.002 | 0.462 | 0.001 | 1830 | 70.5 |
| 15.4 | 0.158 | 0.000 | 0.002 | 0.004 | 0.685 | 0.001 | 2610 | 101 |
| 15.6 | 0.145 | 0.001 | 0.004 | 0.006 | 0.797 | 0.000 | 3330 | 130 |
| 15.8 | 0.091 | 0.001 | 0.005 | 0.004 | 0.745 | 0.000 | 5520 | 218 |
| 16.0 | 0.044 | 0.002 | 0.005 | 0.002 | 1.717 | 0.000 | 12100 | 480 |
| 16.2 | 0.016 | 0.012 | 0.002 | 0.000 | 6.967 | 0.000 | 21100 | 839 |
| 16.4 | 0.003 | 0.025 | 0.000 | 0.000 | 8.805 | 0.000 | 22700 | 903 |
| 16.6 | 0.000 | 0.011 | 0.000 | 0.000 | 2.728 | 0.000 | 14100 | 562 |
| 16.8 | 0.000 | 0.001 | 0.000 | 0.000 | 0.191 | 0.000 | 4990 | 199 |
| 17.0 | 0.000 | 0.000 | 0.000 | 0.000 | 0.003 | 0.000 | 997 | 39.7 |
| 18.4 | 0.006 | 0.000 | 0.000 | 0.000 | 0.003 | 0.000 | 217 | 6.96 |
| 18.6 | 0.127 | 0.000 | 0.000 | 0.002 | 0.060 | 0.001 | 738 | 23.4 |
| 18.8 | 0.660 | 0.000 | 0.005 | 0.011 | 0.272 | 0.003 | 1480 | 46.4 |
| 19.0 | 1.048 | 0.000 | 0.021 | 0.023 | 0.341 | 0.003 | 1790 | 55.4 |
| 19.2 | 0.716 | 0.000 | 0.033 | 0.017 | 0.147 | 0.001 | 1370 | 41.3 |
| 19.4 | 0.278 | 0.000 | 0.021 | 0.007 | 0.028 | 0.000 | 680 | 20 |
| 19.6 | 0.042 | 0.000 | 0.004 | 0.001 | 0.002 | 0.000 | 226 | 6.42 |
| 19.8 | 0.002 | 0.000 | 0.000 | 0.000 | 0.000 | 0.000 | 49.3 | 1.36 |

The peaks at 1.5 keV are below. A peak's place in LAK is the energy that has the same share of the electrons above it.

| Phase | Binding energy (eV) | In LAK (eV) | Height (b/eV per atom) | Made of |
| --- | --- | --- | --- | --- |
| PbO | 1.7 ± <0.1 | 1.7 | 238 | Pb d 30%, Pb p 28%, Pb s 22%, O p 19% |
| PbO | 4.2 ± <0.1 | 4.2 | 164 | Pb p 43%, Pb d 36%, O p 15% |
| PbO | 8.0 ± <0.1 | 8.0 | 315 | Pb s 89% |
| PbO | 16.3 ± 0.2 | 16.5 | 23400 | Pb d 100% |
| PbO | 19.0 ± 0.5 | 19.5 | 1790 | Pb d 51%, O s 47% |

### Ir, a competing phase

In r²SCAN, on a 17×17×17 mesh, the Fermi level is at 12.6077 eV. The settings and the last cycles are below, and then, as a sample of VASP's projections, those of the highest filled band at the first k-point. The atoms are 1 Ir, in that order.

```
ENCUT = 500
ISMEAR = 0
SIGMA = 0.1
METAGGA = R2SCAN
LORBIT = 1
RWIGS = 1.41

       N       E                     dE             d eps       ncg     rms          rms(c)
DAV:   5    -0.529040521389E+02    0.22402E-05   -0.16403E-05  6472   0.418E-02    0.703E-02
DAV:   6    -0.529040525807E+02   -0.44172E-06   -0.97244E-07  6008   0.794E-03
   1 F= -.52904053E+02 E0= -.52901929E+02  d E =-.424702E-02

band    10 # energy   11.42448981 # occ.  2.00000000
ion      s     py     pz     px    dxy    dyz    dz2    dxz  x2-y2  fy3x2   fxyz   fyz2    fz3   fxz2   fzx2    fx3    tot
    1  0.000  0.000  0.000  0.000  0.000  0.000  0.948  0.000  0.000  0.000  0.000  0.000  0.000  0.000  0.000  0.000  0.948
```

In LAK, on a 17×17×17 mesh, the Fermi level is at 12.8669 eV. The settings and the last cycles are below, and then, as a sample of VASP's projections, those of the highest filled band at the first k-point. The atoms are 1 Ir, in that order.

```
ENCUT = 500
ISMEAR = 0
SIGMA = 0.1
METAGGA = LAK
LORBIT = 1
RWIGS = 1.41

       N       E                     dE             d eps       ncg     rms          rms(c)
DAV:   6     0.507460001287E+02   -0.21930E-04   -0.23786E-05  5992   0.500E-02    0.600E-02
DAV:   7     0.507460009489E+02    0.82024E-06   -0.31156E-06  6576   0.193E-02
   1 F= 0.50746001E+02 E0= 0.50747945E+02  d E =-.388830E-02

band    10 # energy   11.62107285 # occ.  2.00000000
ion      s     py     pz     px    dxy    dyz    dz2    dxz  x2-y2  fy3x2   fxyz   fyz2    fz3   fxz2   fzx2    fx3    tot
    1  0.000  0.000  0.000  0.000  0.000  0.000  0.948  0.000  0.000  0.000  0.000  0.000  0.000  0.000  0.000  0.000  0.948
```

The filled states of r²SCAN, per eV and atom, summed from VASP's projections with a Gaussian of standard deviation 0.15 eV, and the two spectra in barns per eV and atom, are below. Rows with next to no filled states are left out.

| Binding energy (eV) | Ir s | Ir p | Ir d | Ir f | At 1.5 keV | At 6 keV |
| --- | --- | --- | --- | --- | --- | --- |
| -0.4 | 0.000 | 0.000 | 0.005 | 0.000 | 155 | 5.51 |
| -0.2 | 0.001 | 0.005 | 0.097 | 0.002 | 568 | 20.2 |
| 0.0 | 0.007 | 0.025 | 0.537 | 0.010 | 1260 | 44.4 |
| 0.2 | 0.010 | 0.037 | 0.945 | 0.018 | 1750 | 61.7 |
| 0.4 | 0.004 | 0.021 | 0.702 | 0.013 | 1710 | 60.2 |
| 0.6 | 0.002 | 0.016 | 0.475 | 0.009 | 1540 | 54.1 |
| 0.8 | 0.003 | 0.026 | 0.618 | 0.012 | 1680 | 59.3 |
| 1.0 | 0.008 | 0.038 | 0.896 | 0.019 | 1990 | 70.5 |
| 1.2 | 0.012 | 0.050 | 0.911 | 0.020 | 2110 | 75.1 |
| 1.4 | 0.013 | 0.049 | 0.732 | 0.017 | 2090 | 74.8 |
| 1.6 | 0.016 | 0.055 | 0.854 | 0.020 | 2190 | 78.5 |
| 1.8 | 0.014 | 0.059 | 1.012 | 0.022 | 2320 | 82.9 |
| 2.0 | 0.007 | 0.062 | 0.944 | 0.019 | 2220 | 79.3 |
| 2.2 | 0.006 | 0.054 | 0.725 | 0.014 | 1950 | 69.9 |
| 2.4 | 0.010 | 0.046 | 0.614 | 0.012 | 1810 | 65.2 |
| 2.6 | 0.018 | 0.070 | 0.775 | 0.015 | 1880 | 68.5 |
| 2.8 | 0.021 | 0.095 | 0.765 | 0.015 | 2030 | 74 |
| 3.0 | 0.018 | 0.087 | 0.817 | 0.013 | 2240 | 81.4 |
| 3.2 | 0.015 | 0.075 | 1.009 | 0.014 | 2600 | 93.6 |
| 3.4 | 0.018 | 0.075 | 1.243 | 0.016 | 2970 | 107 |
| 3.6 | 0.031 | 0.111 | 1.313 | 0.018 | 3140 | 114 |
| 3.8 | 0.043 | 0.126 | 1.192 | 0.018 | 3030 | 111 |
| 4.0 | 0.035 | 0.118 | 1.069 | 0.017 | 2780 | 102 |
| 4.2 | 0.028 | 0.096 | 0.974 | 0.015 | 2540 | 92.8 |
| 4.4 | 0.024 | 0.081 | 0.895 | 0.014 | 2370 | 86.3 |
| 4.6 | 0.022 | 0.082 | 0.912 | 0.016 | 2260 | 82 |
| 4.8 | 0.019 | 0.066 | 0.824 | 0.015 | 2160 | 78.1 |
| 5.0 | 0.015 | 0.067 | 0.811 | 0.014 | 2090 | 75.5 |
| 5.2 | 0.012 | 0.076 | 0.828 | 0.013 | 2020 | 73.3 |
| 5.4 | 0.011 | 0.074 | 0.724 | 0.010 | 1930 | 69.9 |
| 5.6 | 0.014 | 0.079 | 0.750 | 0.010 | 1790 | 65.2 |
| 5.8 | 0.010 | 0.057 | 0.596 | 0.007 | 1640 | 59.8 |
| 6.0 | 0.018 | 0.047 | 0.571 | 0.007 | 1600 | 58.5 |
| 6.2 | 0.043 | 0.057 | 0.689 | 0.008 | 1700 | 62.3 |
| 6.4 | 0.051 | 0.049 | 0.702 | 0.008 | 1820 | 66.9 |
| 6.6 | 0.072 | 0.049 | 0.731 | 0.008 | 1920 | 71.1 |
| 6.8 | 0.104 | 0.052 | 0.795 | 0.008 | 1990 | 74.5 |
| 7.0 | 0.116 | 0.046 | 0.770 | 0.007 | 1980 | 74.9 |
| 7.2 | 0.144 | 0.049 | 0.708 | 0.005 | 1860 | 71.5 |
| 7.4 | 0.175 | 0.051 | 0.625 | 0.004 | 1630 | 64.1 |
| 7.6 | 0.160 | 0.042 | 0.445 | 0.003 | 1320 | 53.3 |
| 7.8 | 0.149 | 0.032 | 0.339 | 0.002 | 1030 | 42.6 |
| 8.0 | 0.152 | 0.029 | 0.252 | 0.001 | 780 | 33.6 |
| 8.2 | 0.148 | 0.027 | 0.164 | 0.001 | 550 | 24.9 |
| 8.4 | 0.099 | 0.018 | 0.077 | 0.000 | 341 | 16.5 |
| 8.6 | 0.067 | 0.013 | 0.025 | 0.000 | 199 | 10.6 |
| 8.8 | 0.082 | 0.015 | 0.018 | 0.000 | 135 | 8.04 |
| 9.0 | 0.077 | 0.014 | 0.012 | 0.000 | 104 | 6.58 |
| 9.2 | 0.044 | 0.007 | 0.005 | 0.000 | 78.5 | 5.2 |
| 9.4 | 0.051 | 0.007 | 0.004 | 0.000 | 66.3 | 4.55 |
| 9.6 | 0.059 | 0.008 | 0.004 | 0.000 | 61.7 | 4.34 |
| 9.8 | 0.048 | 0.006 | 0.002 | 0.000 | 53.1 | 3.8 |
| 10.0 | 0.034 | 0.003 | 0.001 | 0.000 | 43.6 | 3.18 |
| 10.2 | 0.039 | 0.003 | 0.001 | 0.000 | 39 | 2.88 |
| 10.4 | 0.040 | 0.003 | 0.001 | 0.000 | 34.9 | 2.61 |
| 10.6 | 0.025 | 0.002 | 0.000 | 0.000 | 28.8 | 2.17 |
| 10.8 | 0.027 | 0.001 | 0.000 | 0.000 | 23.5 | 1.79 |
| 11.0 | 0.021 | 0.001 | 0.000 | 0.000 | 18.4 | 1.41 |
| 11.2 | 0.013 | 0.000 | 0.000 | 0.000 | 12.2 | 0.938 |
| 11.4 | 0.006 | 0.000 | 0.000 | 0.000 | 6.36 | 0.489 |

The peaks at 1.5 keV are below. A peak's place in LAK is the energy that has the same share of the electrons above it.

| Phase | Binding energy (eV) | In LAK (eV) | Height (b/eV per atom) | Made of |
| --- | --- | --- | --- | --- |
| Ir | 0.3 ± <0.1 | 0.3 | 1780 | Ir d 98% |
| Ir | 1.8 ± <0.1 | 1.8 | 2320 | Ir d 97% |
| Ir | 3.6 ± 0.1 | 3.7 | 3140 | Ir d 95% |
| Ir | 6.9 ± 0.1 | 7.0 | 2000 | Ir d 92% |

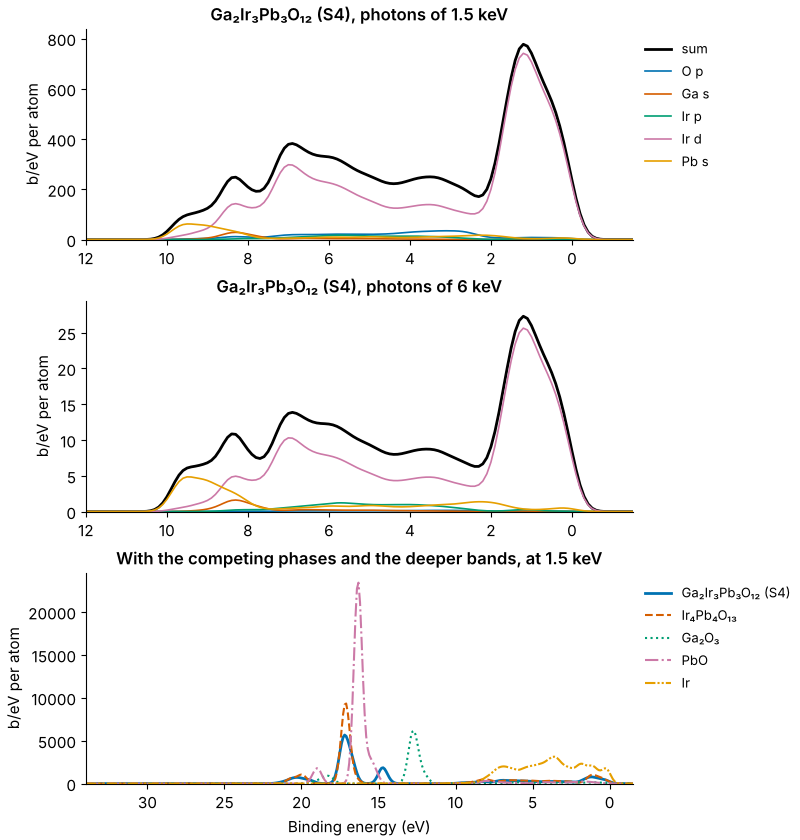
The valence photoemission of Ga2Ir3Pb3O12 (S4) in r²SCAN without spin–orbit coupling, by orbital at two photon energies, and beside its competing phases. Each crystal's energies are counted from its own valence top, or Fermi level if it has no gap, and lines are drawn 0.6 eV wide. The first two panels are scaled to the upper band, so a deeper peak may run off them.

### Wall times

Each is the whole time from the start to the converged result. Like runs can differ several times over from one machine to another.

```
VASP, r²SCAN, valence states, Ga2Ir3Pb3O12 (S4), 40 atoms, 500 eV, 6×6×4 k-points: 43.5 min on 60 virtual CPU cores (AMD EPYC)
VASP, LAK, valence states, Ga2Ir3Pb3O12 (S4), 40 atoms, 500 eV, 6×6×4 k-points: 54.9 min on 60 virtual CPU cores (AMD EPYC)
VASP, r²SCAN, valence states, Ir4Pb4O13, 21 atoms, 500 eV, 6×6×6 k-points: 2.6 min on 16 virtual CPU cores (AMD EPYC)
VASP, LAK, valence states, Ir4Pb4O13, 21 atoms, 500 eV, 6×6×6 k-points: 2.6 min on 16 virtual CPU cores (AMD EPYC)
VASP, r²SCAN, valence states, Ga2O3, 10 atoms, 500 eV, 9×5×5 k-points: 1.9 min on 16 virtual CPU cores (AMD EPYC)
VASP, LAK, valence states, Ga2O3, 10 atoms, 500 eV, 9×5×5 k-points: 1.5 min on 16 virtual CPU cores (AMD EPYC)
VASP, r²SCAN, valence states, PbO, 64 atoms, 500 eV, 6×5×1 k-points: 44.1 min on 16 virtual CPU cores (AMD EPYC)
VASP, LAK, valence states, PbO, 64 atoms, 500 eV, 6×5×1 k-points: 41.2 min on 16 virtual CPU cores (AMD EPYC)
VASP, r²SCAN, valence states, Ir, 1 atoms, 500 eV, 17×17×17 k-points: 0.15 min on 16 virtual CPU cores (AMD EPYC)
VASP, LAK, valence states, Ir, 1 atoms, 500 eV, 17×17×17 k-points: 0.12 min on 16 virtual CPU cores (AMD EPYC)
```

